# Simulated properties of NaZn2AsSe, polymorph F1 (part 3 of 3)

The nominal charges in NaZn2AsSe are Na +1, Zn +2, As -3 and Se -2. A structure search gave the polymorphs and their orderings their names. “The learned potential” is the interatomic potential of that search. PET-MAD and PET-OMat are open learned potentials, and are named wherever they're used. These logs supplement a report on the compound, whose other calculations supply the inputs that aren't derived here.

S4, an ordered state of polymorph F1, as relaxed in r²SCAN+rVV10 with no U, in fractional coordinates:
P-3m1; a 4.101, b 4.101, c 14.461, α 90.0, β 90.0, γ 120.0
Na 1a 0.000 0.000 0.000
Na 1b 0.000 0.000 0.500
Zn 2d 0.667 0.333 0.696
Zn 2d 0.333 0.667 0.841
As 2d 0.667 0.333 0.866
Se 2d 0.333 0.667 0.629
Na has 6 As/Se at 3.01–3.06 Å; Zn has 3 or 4 As/Se at 2.39–2.56 Å.
By those neighbours, the Na polyhedra share edges with one another and form sheets; the Zn polyhedra share corners with one another and form sheets. All the bonds between cations and anions together form a three-dimensional network.

A calculation below may use another cell or other axes, or relax the structure again.

## Native point defects in polymorph F1 of NaZn₂AsSe

### The set-up

The host is state S4, which belongs to polymorph F1. Its space group is P-3m1, with 10 atoms in its smallest cell. Only one of the polymorph's orderings was used, and it stands for orderings with 60% of the weight at 300 K.

Each defect is put in a supercell of 70 atoms, whose edges are 10.85, 10.85 and 14.46 Å and whose angles are 90.0°, 90.0° and 60.0°. A defect lies 10.85 Å from its nearest image. The supercell's vectors are the rows (−2, −3, 0), (1, −2, 0) and (0, 0, 1) in the small cell's. The cell is held at the perfect crystal's size and shape, as suits a dilute defect, and all the atoms move, with no symmetry imposed.

The energies are from VASP in r²SCAN+rVV10, with plane waves to 330 eV and lighter PAW datasets than the crystal's own relaxation had, as is usual for supercells. The supercell has one k-point, (0.188, −0.147, −0.333), chosen so that the waves of the shortest lattice vectors are small there, which is meant to average a defect level's dispersion. A second point, (0.230, 0.395, −0.250), is used to measure the error of that choice. VASP's output for the small cell, with these settings, ended as follows.

```
       N       E                     dE             d eps       ncg     rms          rms(c)
DAV:   1    -0.105163148394E+03   -0.10516E+03   -0.22227E+00  1824   0.120E+01    0.311E+00
DAV:   2    -0.105081346674E+03    0.81802E-01   -0.53228E-01  2024   0.927E+00    0.868E-01
DAV:   3    -0.105085652402E+03   -0.43057E-02   -0.67764E-02  2080   0.325E+00    0.589E-01
DAV:   4    -0.105085075696E+03    0.57671E-03   -0.10489E-02  2200   0.203E+00    0.301E-01
DAV:   5    -0.105085490135E+03   -0.41444E-03   -0.46328E-03  1976   0.417E-01    0.854E-02
DAV:   6    -0.105085337275E+03    0.15286E-03   -0.15660E-03  2200   0.872E-01    0.563E-02
DAV:   7    -0.105085288119E+03    0.49157E-04   -0.24056E-04  2120   0.360E-01    0.164E-02
DAV:   8    -0.105085286430E+03    0.16885E-05   -0.37519E-05  2040   0.481E-02
   1 F= -.10508529E+03 E0= -.10508529E+03  d E =-.121703E-32

  free  energy   TOTEN  =      -105.0852864301 eV
  energy  without entropy=     -105.0852864301  energy(sigma->0) =     -105.08528643
```

The perfect supercell's last run took 8 min of wall time on 16 CPU cores. VASP's last iterations for it, and its energy in eV, were these.

```
       N       E                     dE             d eps       ncg     rms          rms(c)
...
DAV:   2    -0.735698663579E+03    0.33011E-01   -0.23119E-01   776   0.240E+00    0.501E-01
DAV:   3    -0.735681963101E+03    0.16700E-01   -0.96694E-02   760   0.951E-01    0.265E-01
DAV:   4    -0.735686037299E+03   -0.40742E-02   -0.49913E-02   656   0.466E-01    0.188E-01
DAV:   5    -0.735685617615E+03    0.41968E-03   -0.18728E-03   648   0.461E-01    0.102E-01
DAV:   6    -0.735685432916E+03    0.18470E-03   -0.15642E-03   632   0.203E-01    0.511E-02
DAV:   7    -0.735685481151E+03   -0.48236E-04   -0.78140E-04   600   0.167E-01
   1 F= -.73568548E+03 E0= -.73568548E+03  d E =-.551931E-32

  free  energy   TOTEN  =      -735.6854811513 eV
  energy  without entropy=     -735.6854811513  energy(sigma->0) =     -735.68548115
```

With the second sampling of k, which measures the error of the first, it gave this.

```
   1 F= -.73581945E+03 E0= -.73581945E+03  d E =-.109592E-12
```

Its levels round the gap, in eV, were these.

```
 k-point     1 :       0.1880   -0.1470   -0.3330
  band No.  band energies     occupation
    289       1.2689      2.00000
    290       1.3477      2.00000
    291       1.4048      2.00000
    292       1.6378      2.00000
    293       2.1034      2.00000
    294       2.2470      2.00000
    295       4.1866      0.00000
    296       4.3711      0.00000
    297       4.4407      0.00000
    298       4.5897      0.00000
    299       4.5937      0.00000
    300       4.6598      0.00000
```

It printed this electrostatic potential at each atom, as an electron's energy in eV. Its atoms are Na 1 to 14, Zn 15 to 42, As 43 to 56 and Se 57 to 70.

```
       1 -51.9269       2 -52.1295       3 -51.9281       4 -52.1301       5 -51.9267
       6 -52.1299       7 -51.9267       8 -52.1299       9 -51.9281      10 -52.1300
      11 -51.9269      12 -52.1295      13 -51.9289      14 -52.1281      15 -42.5263
      16 -42.2741      17 -42.2820      18 -42.5281      19 -42.5271      20 -42.2814
      21 -42.2813      22 -42.5270      23 -42.5282      24 -42.2822      25 -42.2740
      26 -42.5262      27 -42.5261      28 -42.2797      29 -42.2799      30 -42.5277
      31 -42.5284      32 -42.2829      33 -42.2778      34 -42.5259      35 -42.5260
      36 -42.2778      37 -42.2827      38 -42.5283      39 -42.5278      40 -42.2800
      41 -42.2796      42 -42.5260      43 -55.7225      44 -55.7324      45 -55.7212
      46 -55.7211      47 -55.7325      48 -55.7224      49 -55.7225      50 -55.7227
      51 -55.7252      52 -55.7216      53 -55.7217      54 -55.7251      55 -55.7228
      56 -55.7225      57 -60.0920      58 -60.0965      59 -60.1012      60 -60.1011
      61 -60.0965      62 -60.0919      63 -60.1009      64 -60.0995      65 -60.1007
      66 -60.0988      67 -60.0989      68 -60.1006      69 -60.0997      70 -60.1008
```

With these settings the largest force in the small cell was 0.036 eV/Å, so its atoms were relaxed again, which left 0.021 eV/Å on a 7×7×2 mesh. All the work on the small cell took 3 min of wall time on 16 CPU cores. The perfect supercell's energy is −735.6855 eV, or −10.5098 eV per atom, against −105.0853/10 = −10.5085 from the small cell on that mesh. Defects are compared with the perfect supercell, and the second sampling shows how much of that difference cancels.

A defect's formation energy is

E_f = E_defect − E_perfect + E_corr − Σ n_i μ_i + q (E_v + E_F),

where n_i atoms of element i are added from a reservoir at the chemical potential μ_i, q is the defect's charge, E_v is the top of the valence band, E_F is the Fermi level above it, and E_corr removes what the charge owes to the cell's finite size. The sections that follow find each term.

### The band edges and the screening

These are the small cell's levels, in eV, at the k-points that hold the valence band's top and the conduction band's bottom.

```
 k-point     1 :       0.0000    0.0000    0.0000
  band No.  band energies     occupation
     38       1.5266      2.00000
     39       2.3205      2.00000
     40       2.3206      2.00000
     41       2.4845      2.00000
     42       2.4845      2.00000
     43       3.3540      0.00000
     44       3.7002      0.00000
     45       4.2593      0.00000
     46       4.5805      0.00000
```

In the small cell the valence band's top is at 2.485 eV and the conduction band's bottom at 3.354 eV, from the cell's mean electrostatic potential. That is a gap of 0.87 eV, against 0.87 eV with the fuller PAW datasets and cutoff of the crystal's own relaxation.

A semilocal gap is too narrow, and it's mostly the edges that are wrong, while a localised level stays nearly put against the mean potential. So the edges were also calculated in HSE06, at the same geometry, and both functionals were given the same 4×4×1 mesh. Together the two took 1 min of wall time on 60 CPU cores.

r²SCAN+rVV10 gave these levels at the two edges.

```
 k-point     1 :       0.0000    0.0000    0.0000
  band No.  band energies     occupation
     39       2.3370      2.00000
     40       2.3371      2.00000
     41       2.5018      2.00000
     42       2.5019      2.00000
     43       3.3627      0.00000
     44       3.7096      0.00000
     45       4.2727      0.00000
     46       4.5936      0.00000
```

HSE06 gave these levels at the two edges.

```
 k-point     1 :       0.0000    0.0000    0.0000
  band No.  band energies     occupation
     38       1.2743      2.00000
     39       2.0733      2.00000
     40       2.0733      2.00000
     41       2.2481      2.00000
     42       2.2481      2.00000
     43       3.5345      0.00000
     44       3.9834      0.00000
     45       4.5515      0.00000
     46       4.8559      0.00000
```

| Edge on that mesh | r²SCAN+rVV10 (eV) | HSE06 (eV) | Shift (eV) |
|---|---|---|---|
| Valence top | 2.502 | 2.248 | −0.254 |
| Conduction bottom | 3.363 | 3.534 | +0.172 |

With those shifts E_v = 2.485 + (−0.254) = 2.231 eV, and the gap is 3.354 + (0.172) − (2.231) = 1.30 eV. All Fermi levels and transition levels below are measured from this E_v. The defects' own energies stay those of r²SCAN+rVV10. Spin–orbit coupling is left out.

A charged defect is screened by both the electrons and the relaxed ions, so its correction needs the static permittivity.

The tensor is the one that DFT gave for this polymorph's dielectric response, and its principal values are 13.6, 13.6 and 14.0.

| Static permittivity | x | y | z |
|---|---|---|---|
| x | 13.63 | 0.00 | 0.00 |
| y | 0.00 | 13.63 | 0.00 |
| z | 0.00 | 0.00 | 14.00 |

### The chemical potentials

The potentials must add up to the crystal's energy, and mustn't be so high that another phase would grow instead. From the competing phases that the structure search had relaxed in its learned potential, those that bound this region were picked, with the pure elements, and calculated with the supercells' settings. Each takes the form that that potential puts lowest at 0 K, or a nearly equal one, so molecular elements are solids or lone molecules with no thermal energy. A phase whose cell had already been relaxed in DFT, for the crystal's stability, keeps that cell, and only its atoms move. A large or difficult phase's cell was relaxed in the machine-learned potential that the table names, and only its atoms in DFT.

VASP's last line for each phase is this, with the cell that it's for.

```
Zn48As32        1 F= -.89314804E+03 E0= -.89314804E+03  d E =-.295445E-20
Zn8As16         1 F= -.30665254E+03 E0= -.30665254E+03  d E =-.257422E-13
Na2Se1          1 F= -.24519793E+02 E0= -.24519793E+02  d E =-.507565E-55
Zn1Se1          1 F= -.24361534E+02 E0= -.24361534E+02  d E =-.294349E-12
Na1Zn4As3       1 F= -.83972977E+02 E0= -.83972977E+02  d E =-.156771E-38
Na2Zn2As2       1 F= -.56048086E+02 E0= -.56048086E+02  d E =-.145640E-30
Na8             1 F= -.26206601E+02 E0= -.26192075E+02  d E =-.290524E-01
Se3             1 F= -.42470223E+02 E0= -.42470223E+02  d E =-.333289E-14
As2             1 F= -.29188818E+02 E0= -.29188474E+02  d E =-.689391E-03
Na12Zn2Se8      1 F= -.19635131E+03 E0= -.19635131E+03  d E =-.108381E-15
Na16Zn12Se20    1 F= -.48970142E+03 E0= -.48970142E+03  d E =-.103621E-36
Zn2             1 F= -.17116649E+02 E0= -.17116188E+02  d E =-.922897E-03
```

A phase's energy is its E0 over its atoms, and its formation energy is that less the pure elements' in the same proportions. For the crystal that is −10.5085 − (0.2000 × (−3.2740) + 0.4000 × (−8.5581) + 0.2000 × (−14.5942) + 0.2000 × (−14.1567)) = −0.680 eV per atom.

| Phase | Space group | Energy (eV/atom) | Formation energy (eV/atom) | In the learned potential | Source | Wall time |
|---|---|---|---|---|---|---|
| Zn₃As₂ | I4_1cd | −11.1644 | −0.192 | −0.220 | DFT, in PET-MAD's cell | 33 min on 60 CPU cores, with the cell held |
| ZnAs₂ | P2_1/c | −12.7772 | −0.195 | −0.198 | DFT | 10 min on 60 CPU cores, with the cell's relaxation |
| Na₂Se | Fm-3m | −8.1733 | −1.272 | −1.264 | DFT | 3 min on 16 CPU cores, with the cell's relaxation |
| ZnSe | F-43m | −12.1808 | −0.823 | −0.908 | DFT | 20 s on 16 CPU cores, with the cell held |
| NaZn₄As₃ | R-3m | −10.4966 | −0.335 | −0.347 | DFT | 4 min on 16 CPU cores, with the cell held |
| NaZnAs | P4/nmm | −9.3413 | −0.533 | −0.521 | DFT | 5 min on 16 CPU cores, with the cell's relaxation |
| Na | I-43d | −3.2740 | 0.000 | 0.000 | DFT | 20 min on 16 CPU cores, with the cell's relaxation |
| Se | P3_221 | −14.1567 | 0.000 | 0.000 | DFT | 3 min on 16 CPU cores, with the cell's relaxation |
| As | R-3m | −14.5942 | 0.000 | 0.000 | DFT | 8 min on 16 CPU cores, with the cell's relaxation |
| Na₆ZnSe₄ | P6_3mc | −8.9251 | −1.213 | −1.213 | DFT | 14 min on 60 CPU cores, with the cell's relaxation |
| Na₄Zn₃Se₅ | Pnma | −10.2021 | −1.073 | −1.098 | DFT | 9 min on 60 CPU cores, with the cell held |
| Zn | P6_3/mmc | −8.5581 | 0.000 | 0.000 | DFT | 2 min on 16 CPU cores, with the cell's relaxation |
| NaZn₂AsSe | P-3m1 | −10.5085 | −0.680 |  | DFT |  |

With these settings the crystal lies 17 meV per atom below a mixture of ZnSe, NaZn₄As₃ and Na₄Zn₃Se₅, so it has a region of its own.

Writing Δμ for a potential less the pure element's, the crystal requires 0.2000 Δμ(Na) + 0.4000 Δμ(Zn) + 0.2000 Δμ(As) + 0.2000 Δμ(Se) = −0.680 eV. The region's corners are these, in eV.

| Δμ(Na) | Δμ(Zn) | Δμ(As) | Δμ(Se) | Phases that it touches |
|---|---|---|---|---|
| −1.37 | −0.19 | −0.20 | −1.46 | Zn₃As₂, ZnAs₂, ZnSe |
| −1.25 | −0.32 | −0.13 | −1.39 | ZnAs₂, Na₆ZnSe₄, Na₄Zn₃Se₅ |
| −1.09 | 0.00 | −0.61 | −1.70 | Na₆ZnSe₄, Na₄Zn₃Se₅, Zn |
| −1.05 | 0.00 | −0.54 | −1.80 | NaZn₄As₃, NaZnAs, Zn |
| −1.02 | 0.00 | −0.58 | −1.80 | NaZnAs, Na₆ZnSe₄, Zn |
| −1.31 | −0.30 | −0.14 | −1.34 | ZnAs₂, ZnSe, Na₄Zn₃Se₅ |
| −1.16 | −0.28 | −0.15 | −1.52 | ZnAs₂, NaZnAs, Na₆ZnSe₄ |
| −1.25 | 0.00 | −0.48 | −1.68 | Zn₃As₂, NaZn₄As₃, Zn |
| −1.16 | 0.00 | −0.60 | −1.65 | ZnSe, Na₄Zn₃Se₅, Zn |
| −1.18 | −0.25 | −0.17 | −1.55 | ZnAs₂, NaZn₄As₃, NaZnAs |

Two conditions are followed in full, each the mean of the corners at one extreme. Se-rich, where the crystal touches ZnAs₂, ZnSe and Na₄Zn₃Se₅, has Δμ = −1.31 eV for Na, −0.30 eV for Zn, −0.14 eV for As and −1.34 eV for Se. Se-poor, where the crystal touches NaZnAs and Zn, has Δμ = −1.04 eV for Na, 0.00 eV for Zn, −0.56 eV for As and −1.80 eV for Se.

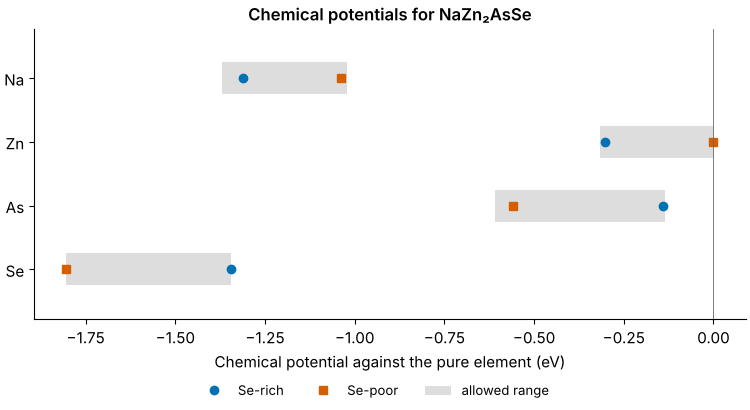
The range over which each element's chemical potential can vary, and its values under the two conditions that are used. The ranges aren't independent, since the potentials must add up to the crystal's own energy.

### Choosing each defect's site

The small cell has 6 distinct sites, and the widest corners of the atoms' Voronoi cells give 6 distinct voids. Its vectors are (4.101, 0.000, 0.000), (−2.050, 3.551, 0.000) and (0.000, 0.000, 14.461) Å.

| Site | Fractional coordinates | In the small cell | Nearest atom (Å) |
|---|---|---|---|
| Na1 | 0.000 0.000 0.000 | 1 |  |
| Na2 | 0.000 0.000 0.500 | 1 |  |
| Zn1 | 0.667 0.333 0.696 | 2 |  |
| Zn2 | 0.333 0.667 0.841 | 2 |  |
| As1 | 0.667 0.333 0.866 | 2 |  |
| Se1 | 0.333 0.667 0.629 | 2 |  |
| void 1 | 0.000 0.000 0.769 | 2 | 2.59 |
| void 2 | 0.000 0.000 0.334 | 2 | 2.41 |
| void 3 | 0.000 0.000 0.836 | 2 | 2.37 |
| void 4 | 0.352 0.704 0.466 | 2 | 2.36 |
| void 5 | 0.598 0.402 0.012 | 6 | 2.17 |
| void 6 | 0.121 0.879 0.735 | 6 | 2.15 |

Every vacancy, interstitial and antisite was first relaxed, shaken and neutral, in the potential PET-OMat, and the lowest site of each kind went on to DFT. Cations and anions were put on one another's sites only where their electronegativities are close. Such a potential knows no charge states, so a charged defect may prefer another site. The table gives the energy that it returned for each, in eV, with a star where the relaxation hadn't ended. The perfect supercell's was −202.012.

| Defect | Sites | Chosen |
|---|---|---|
| Na vacancy | Na1 −199.483; Na2 −199.451 | Na1 |
| Na interstitial | void 1 −202.963; void 2 −202.969; void 3 −202.962; void 4 −202.146; void 5 −202.213; void 6 −202.962 | void 2 |
| Na-on-Zn antisite | Zn1 −202.729; Zn2 −201.601 | Zn1 |
| Zn vacancy | Zn1 −200.103; Zn2 −199.786 | Zn1 |
| Zn interstitial | void 1 −201.034; void 2 −201.020; void 3 −201.034; void 4 −200.646; void 5 −201.236; void 6 −201.036 | void 5 |
| Zn-on-Na antisite | Na1 −199.810; Na2 −199.539 | Na1 |
| Zn-on-As antisite | As1 −196.045 | As1 |
| As vacancy | As1 −195.752 | As1 |
| As interstitial | void 1 −204.016*; void 2 −204.399*; void 3 −203.197; void 4 −204.053; void 5 −203.904; void 6 −204.531 | void 6 |
| As-on-Zn antisite | Zn1 −203.313; Zn2 −203.586 | Zn2 |
| As-on-Se antisite | Se1 −202.117 | Se1 |
| Se vacancy | Se1 −195.647 | Se1 |
| Se interstitial | void 1 −203.732; void 2 −203.701; void 3 −202.091; void 4 −204.095*; void 5 −204.115; void 6 −204.102 | void 5 |
| Se-on-As antisite | As1 −201.391 | As1 |

Together these 39 relaxations took 48 s of wall time on 60 CPU cores.

### How a charged supercell is read

A charged supercell has a neutralising background, and its charge meets its own images. The correction is that of Kumagai and Oba: the energy of a point charge's lattice in the permittivity above is taken away, and so is q times the constant by which the potential at the far atoms differs from that point charge's. The scatter about that constant, to which strain, shifted layers and any carrier held far from the defect also add, goes into the error bar. One thing is added to their method. A host atom whose potential misses the far atoms' median by over 1.5 V, and five times their median miss, has usually changed its charge or its bonds. So it and its nearest neighbours aren't counted among the far atoms.

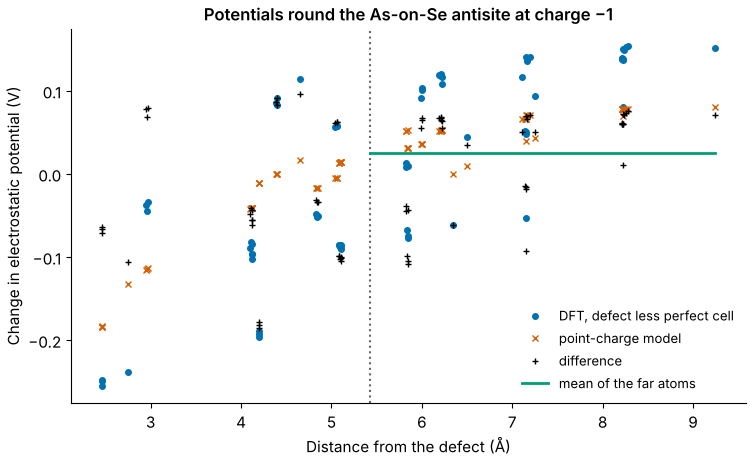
The change in potential at each atom round the As-on-Se antisite at charge −1, against that of a screened point charge. Beyond the dotted line, at 5.42 Å, the difference averages 0.026 V and scatters by 0.059 V.

Each defect's orbitals are measured from the perfect supercell's highest filled level, 2.247 eV, after aligning the two cells' mean potentials. Those well inside its gap, which ends at 1.94 eV on this scale, are listed, with the last filled and first empty ones. That highest level isn't E_v, since the supercell's one k-point misses the true band edges. In the same functional those lie at 0.24 and 1.11 eV on this scale. Atoms are numbered as in each supercell.

An orbital spans 1/Σw² atoms, where w are its shares in the atoms' spheres. The perfect supercell's highest filled and lowest empty orbitals span 29.1 and 35.6. A carrier counts as gone to a band if its orbital spans over 40% as many atoms as that band's, and lies no more than 0.35 eV into the gap from it. If the orbital closely resembles the band's own, twice that depth is allowed. An orbital that spans at most 12 atoms, and is centred within 3.2 Å of the defect, always counts as the defect's own. So does one that is mostly on a single ion, or whose band's edge is itself a level of single ions.

### The defects, one by one

Each energy's error bar adds these in quadrature, in this order: its change with the second sampling of k, the charge times the scatter of the far atoms' potentials, and the energy that the optimiser still expected to gain, or that of the last three steps where a large force was left. The sum goes up to the next 0.01 eV, unless it's within 0.003 eV of the one below, and is never under 0.01 eV. In VASP's lines F is the free energy and E0 the energy without smearing, which is the one used, and the count of steps starts again whenever the program did. Each defect's first charges were guessed from its ions' nominal charges or valence electrons, and go up to three steps towards neutral or just past it. The cheaper defects at least got a further charge where the last had a half-filled level or lost a carrier to a band, and some a second start where two charges had relaxed to different structures. A transition level's error bar is found in the same way, from the difference of its two states' changes with k and from their other parts, over the change of charge.

The nominal charges, +1 for Na, +2 for Zn, −3 for As and −2 for Se, balance the formula and choose the charges and dopants that are tried. They needn't be the ions' real ones.

#### The Na vacancy, on site Na1

##### Charge 0

VASP printed this energy after each step of the relaxation, in eV, and then these last iterations.

```
   1 F= -.73022031E+03 E0= -.73022031E+03  d E =-.897106E-06  mag=     1.0000
   1 F= -.73026085E+03 E0= -.73026085E+03  d E =-.730261E+03  mag=     1.0000
   1 F= -.73026503E+03 E0= -.73026503E+03  d E =-.691136E-06  mag=     1.0000
   1 F= -.73026509E+03 E0= -.73026509E+03  d E =-.686103E-06  mag=     1.0000
   1 F= -.73026650E+03 E0= -.73026650E+03  d E =-.730267E+03  mag=     1.0000
   2 F= -.73026805E+03 E0= -.73026805E+03  d E =-.730268E+03  mag=     1.0000
   3 F= -.73026907E+03 E0= -.73026907E+03  d E =-.730269E+03  mag=     1.0000
   4 F= -.73026315E+03 E0= -.73026315E+03  d E =-.730263E+03  mag=     1.0000
   5 F= -.73026945E+03 E0= -.73026945E+03  d E =-.730269E+03  mag=     1.0000
   6 F= -.73026960E+03 E0= -.73026960E+03  d E =-.730270E+03  mag=     1.0000
   1 F= -.73027025E+03 E0= -.73027025E+03  d E =-.692196E-06  mag=     1.0000

       N       E                     dE             d eps       ncg     rms          rms(c)
DAV:   1    -0.730276540669E+03   -0.73028E+03   -0.14856E+00  1280   0.271E+00    0.674E-01
DAV:   2    -0.730271470429E+03    0.50702E-02   -0.46691E-02  1248   0.134E+00    0.341E-01
DAV:   3    -0.730270114128E+03    0.13563E-02   -0.10400E-02  1280   0.470E-01    0.183E-01
DAV:   4    -0.730270142825E+03   -0.28697E-04   -0.63238E-03  1312   0.404E-01    0.852E-02
DAV:   5    -0.730270269970E+03   -0.12714E-03   -0.16681E-03  1232   0.153E-01    0.580E-02
DAV:   6    -0.730270248278E+03    0.21692E-04   -0.21179E-04   704   0.995E-02
   1 F= -.73027025E+03 E0= -.73027025E+03  d E =-.692196E-06  mag=     1.0000

  free  energy   TOTEN  =      -730.2702482776 eV
  energy  without entropy=     -730.2702475854  energy(sigma->0) =     -730.27024793
```

It started from PET-OMat's structure, slightly shaken. In 11 steps F fell by 0.05 eV, E0 ended at −730.2703 eV, and the largest force ended at 0.031 eV/Å. The cell's moment is 1.00 μB. The last 8 of those steps, a run of their own, and the second sampling of k took 17 min of wall time on 16 CPU cores.

Its atoms are Na 1 to 13, Zn 14 to 41, As 42 to 55 and Se 56 to 69. These are the relaxed atoms nearest to the defect, and any others that moved far or hold much spin, with the moments that VASP found in their spheres.

| Atom | From the defect (Å) | Offset x, y, z (Å) | Moved (Å) | Moment (μB) |
|---|---|---|---|---|
| As54 | 3.05 | 2.06 1.20 −1.90 | 0.04 | 0.03 |
| As49 | 3.05 | −2.06 −1.19 1.90 | 0.05 | 0.03 |
| As53 | 3.05 | 2.07 −1.19 1.90 | 0.05 | 0.03 |
| As48 | 3.05 | −0.01 −2.39 −1.90 | 0.05 | 0.03 |
| As55 | 3.05 | 0.01 2.39 1.90 | 0.05 | 0.03 |
| As50 | 3.06 | −2.08 1.20 −1.90 | 0.05 | 0.03 |
| Zn35 | 3.14 | 2.01 −1.17 −2.12 | 0.21 | 0.01 |
| Zn32 | 3.15 | −2.01 1.17 2.12 | 0.21 | 0.01 |
| Zn27 | 3.15 | −2.03 −1.17 −2.11 | 0.21 | 0.01 |
| Zn28 | 3.18 | 0.00 −2.32 2.17 | 0.17 | 0.01 |
| Zn39 | 3.18 | −0.01 2.32 −2.17 | 0.17 | 0.01 |
| Zn40 | 3.20 | 2.03 1.17 2.17 | 0.15 | 0.01 |
| Na5 | 4.13 | 2.06 3.58 0.00 | 0.04 | 0.00 |
| Na3 | 4.14 | 4.14 0.01 0.00 | 0.04 | 0.00 |

VASP's levels round the last filled one were these, in eV.

```
 spin component 1
 k-point     1 :       0.1880   -0.1470   -0.3330
  band No.  band energies     occupation
    286       1.1702      1.00000
    287       1.2227      1.00000
    288       1.2823      1.00000
    289       1.5169      1.00000
    290       1.9504      1.00000
    291       2.0932      0.99999
    292       4.1237      0.00000
    293       4.3017      0.00000
    294       4.3846      0.00000
    295       4.5157      0.00000
    296       4.5393      0.00000
    297       4.6028      0.00000
 spin component 2
 k-point     1 :       0.1880   -0.1470   -0.3330
  band No.  band energies     occupation
    285       1.1693      1.00000
    286       1.2034      1.00000
    287       1.2347      1.00000
    288       1.3324      1.00000
    289       1.5286      1.00000
    290       2.0703      1.00000
    291       2.2178      0.00001
    292       4.1259      0.00000
    293       4.3031      0.00000
    294       4.3897      0.00000
    295       4.5239      0.00000
    296       4.5452      0.00000
```

The mean potential at the atoms differs from the perfect cell's so that +0.110 eV is added to each, and the perfect cell's highest filled level, 2.247 eV, is taken away. The shares are from VASP's projections on the atoms.

| Spin | Band | Level (eV) | Filling | Atoms spanned | Largest shares |
|---|---|---|---|---|---|
| up | 291 | −0.04 | 1.00 | 29.2 | As53 5%, As55 5%, As47 4% |
| up | 292 | 1.99 | 0.00 | 35.9 | Zn17 4%, Zn22 4%, Zn25 4% |
| down | 290 | −0.07 | 1.00 | 29.9 | As53 4%, As49 4%, As55 4% |
| down | 291 | 0.08 | 0.00 | 29.1 | As48 5%, As54 5%, As53 4% |

The orbital that holds the hole, or part of it, spans 29.1 atoms and lies near the valence band's edge, so the hole has gone to the band. From this start the defect doesn't localise that carrier, so this isn't counted as a charge state of its own. The carrier is taken as free, which leaves out any weaker binding.

##### Charge −1

VASP printed this energy after each step of the relaxation, in eV, and then these last iterations.

```
   1 F= -.72789844E+03 E0= -.72789844E+03  d E =-.472921E-16
   1 F= -.72799971E+03 E0= -.72799971E+03  d E =-.728000E+03
   2 F= -.72802806E+03 E0= -.72802806E+03  d E =-.728028E+03
   3 F= -.72805743E+03 E0= -.72805743E+03  d E =-.728057E+03
   4 F= -.72807251E+03 E0= -.72807251E+03  d E =-.728073E+03
   1 F= -.72807913E+03 E0= -.72807913E+03  d E =-.932194E-29
   1 F= -.72807929E+03 E0= -.72807929E+03  d E =-.775709E-12
   1 F= -.72808429E+03 E0= -.72808429E+03  d E =-.728084E+03
   2 F= -.72807760E+03 E0= -.72807760E+03  d E =-.728078E+03
   3 F= -.72808869E+03 E0= -.72808869E+03  d E =-.728089E+03
   4 F= -.72809056E+03 E0= -.72809056E+03  d E =-.728091E+03
   5 F= -.72809396E+03 E0= -.72809396E+03  d E =-.728094E+03
   6 F= -.72807292E+03 E0= -.72807292E+03  d E =-.728073E+03
   7 F= -.72809216E+03 E0= -.72809216E+03  d E =-.728092E+03
   8 F= -.72809537E+03 E0= -.72809537E+03  d E =-.728095E+03
   9 F= -.72809374E+03 E0= -.72809374E+03  d E =-.728094E+03
  10 F= -.72809717E+03 E0= -.72809717E+03  d E =-.728097E+03
  11 F= -.72809751E+03 E0= -.72809751E+03  d E =-.728098E+03
  12 F= -.72809711E+03 E0= -.72809711E+03  d E =-.728097E+03
  13 F= -.72809809E+03 E0= -.72809809E+03  d E =-.728098E+03
   1 F= -.72809802E+03 E0= -.72809802E+03  d E =-.154315E-28

       N       E                     dE             d eps       ncg     rms          rms(c)
DAV:   1    -0.728104484026E+03   -0.72810E+03   -0.11643E+00   656   0.258E+00    0.587E-01
DAV:   2    -0.728098922943E+03    0.55611E-02   -0.52697E-02   624   0.135E+00    0.303E-01
DAV:   3    -0.728097586194E+03    0.13367E-02   -0.15005E-02   640   0.337E-01    0.162E-01
DAV:   4    -0.728097972444E+03   -0.38625E-03   -0.61689E-03   656   0.332E-01    0.899E-02
DAV:   5    -0.728098021391E+03   -0.48947E-04   -0.14217E-03   632   0.159E-01    0.607E-02
DAV:   6    -0.728098018425E+03    0.29660E-05   -0.18880E-04   368   0.143E-01
   1 F= -.72809802E+03 E0= -.72809802E+03  d E =-.154315E-28

  free  energy   TOTEN  =      -728.0980184248 eV
  energy  without entropy=     -728.0980184248  energy(sigma->0) =     -728.09801842
```

At this charge every ion could keep its nominal one. It started from the perfect crystal's positions, slightly shaken. In 21 steps F fell by 0.20 eV, E0 ended at −728.0980 eV, and the largest force ended at 0.017 eV/Å. Its electrons are even in number, and this run had no unpaired spins. The last 15 of those steps, a run of their own, and the second sampling of k took 19 min of wall time on 16 CPU cores.

Its atoms are Na 1 to 13, Zn 14 to 41, As 42 to 55 and Se 56 to 69. These are the relaxed atoms nearest to the defect, and any others that moved far.

| Atom | From the defect (Å) | Offset x, y, z (Å) | Moved (Å) |
|---|---|---|---|
| As55 | 3.05 | 0.00 2.38 1.91 | 0.04 |
| As48 | 3.05 | 0.00 −2.38 −1.91 | 0.04 |
| As54 | 3.06 | 2.07 1.20 −1.91 | 0.04 |
| As49 | 3.06 | −2.07 −1.20 1.91 | 0.04 |
| As50 | 3.06 | −2.07 1.20 −1.91 | 0.04 |
| As53 | 3.06 | 2.07 −1.20 1.91 | 0.04 |
| Zn40 | 3.12 | 2.01 1.15 2.09 | 0.24 |
| Zn27 | 3.12 | −2.01 −1.15 −2.10 | 0.23 |
| Zn32 | 3.13 | −2.02 1.15 2.10 | 0.23 |
| Zn35 | 3.14 | 2.03 −1.15 −2.11 | 0.22 |
| Zn39 | 3.15 | 0.01 2.34 −2.10 | 0.23 |
| Zn28 | 3.15 | −0.01 −2.34 2.10 | 0.23 |
| Na1 | 4.14 | −2.08 3.58 0.00 | 0.04 |
| Na7 | 4.14 | −2.06 −3.59 0.00 | 0.05 |

VASP's levels round the last filled one were these, in eV.

```
 k-point     1 :       0.1880   -0.1470   -0.3330
  band No.  band energies     occupation
    286       1.1799      2.00000
    287       1.2557      2.00000
    288       1.3167      2.00000
    289       1.5594      2.00000
    290       2.0136      2.00000
    291       2.1629      2.00000
    292       4.1104      0.00000
    293       4.3056      0.00000
    294       4.3572      0.00000
    295       4.5010      0.00000
    296       4.5330      0.00000
    297       4.5784      0.00000
```

The mean potential at the atoms differs from the perfect cell's so that +0.092 eV is added to each, and the perfect cell's highest filled level, 2.247 eV, is taken away. The shares are from VASP's projections on the atoms.

| Band | Level (eV) | Filling | Atoms spanned | Largest shares |
|---|---|---|---|---|
| 291 | 0.01 | 1.00 | 29.4 | As49 5%, As42 4%, As47 4% |
| 292 | 1.96 | 0.00 | 35.7 | Zn22 4%, Zn17 4%, Zn25 4% |

VASP's potentials at the atoms were these, in eV.

```
       1 -52.0591       2 -52.2633       3 -52.0665       4 -52.2635       5 -52.0632
       6 -52.2634       7 -52.0627       8 -52.2630       9 -52.0670      10 -52.2631
      11 -52.0576      12 -52.2634      13 -52.2104      14 -42.6299      15 -42.4232
      16 -42.3914      17 -42.6513      18 -42.6292      19 -42.3950      20 -42.3947
      21 -42.6260      22 -42.6516      23 -42.3925      24 -42.4229      25 -42.6261
      26 -42.5742      27 -42.3324      28 -42.3372      29 -42.5739      30 -42.5773
      31 -42.3936      32 -42.3330      33 -42.6268      34 -42.6292      35 -42.3317
      36 -42.3927      37 -42.5708      38 -42.5756      39 -42.3365      40 -42.3339
      41 -42.5717      42 -55.8395      43 -55.8377      44 -55.8381      45 -55.8351
      46 -55.8421      47 -55.8365      48 -55.7795      49 -55.7776      50 -55.7800
      51 -55.8351      52 -55.8371      53 -55.7782      54 -55.7802      55 -55.7770
      56 -60.1951      57 -60.1814      58 -60.1852      59 -60.1828      60 -60.1852
      61 -60.1888      62 -60.1500      63 -60.1467      64 -60.1839      65 -60.1465
      66 -60.1516      67 -60.1795      68 -60.1514      69 -60.1439
```

The point-charge model gives +0.126 eV for the images. Beyond 5.42 Å the 33 far atoms' potentials differ from the model's by +0.042 V, with a scatter of 0.036 V. So E_corr = 0.126 − (−1)(0.042) = +0.168 eV.

E_defect − E_perfect = −728.0980 − (−735.6855) = 7.587 eV.

With the second sampling of k the same atoms gave this.

```
   1 F= -.72823241E+03 E0= -.72823241E+03  d E =-.159086E-13
```

There the difference is −728.2324 − (−735.8194) = 7.587 eV. The error bar is √(0.000² + 0.036² + 0.000²), which is rounded to 0.04 eV.

Against the pure elements, with E_F = 0, E_f = 7.587 + (0.168) + (−3.274) + (−1)(2.231) = 2.25 ± 0.04 eV. It becomes 2.25 + (−1.31) = 0.94 eV when Se-rich and 2.25 + (−1.04) = 1.21 eV when Se-poor.

##### Its transition levels

Only charge −1 counts as a state of its own, so no level is found.

#### The Na interstitial, from void 2

##### Charge +1

VASP printed this energy after each step of the relaxation, in eV, and then these last iterations.

```
   1 F= -.74200574E+03 E0= -.74200574E+03  d E =-.235869E-15
   1 F= -.74205232E+03 E0= -.74205232E+03  d E =-.742052E+03
   2 F= -.74205729E+03 E0= -.74205729E+03  d E =-.742057E+03
   1 F= -.74206265E+03 E0= -.74206265E+03  d E =-.649430E-16
   1 F= -.74206287E+03 E0= -.74206287E+03  d E =-.875770E-28
   1 F= -.74206539E+03 E0= -.74206539E+03  d E =-.742065E+03
   2 F= -.74206428E+03 E0= -.74206428E+03  d E =-.742064E+03
   3 F= -.74206702E+03 E0= -.74206702E+03  d E =-.742067E+03
   1 F= -.74206740E+03 E0= -.74206740E+03  d E =-.527609E-17

       N       E                     dE             d eps       ncg     rms          rms(c)
...
DAV:   2    -0.742079351298E+03    0.49835E-01   -0.27385E-01   776   0.284E+00    0.484E-01
DAV:   3    -0.742063369592E+03    0.15982E-01   -0.17390E-01   992   0.126E+00    0.263E-01
DAV:   4    -0.742067870470E+03   -0.45009E-02   -0.46496E-02   648   0.521E-01    0.196E-01
DAV:   5    -0.742067660123E+03    0.21035E-03   -0.58310E-03   704   0.724E-01    0.888E-02
DAV:   6    -0.742067384524E+03    0.27560E-03   -0.17405E-03   640   0.125E-01    0.530E-02
DAV:   7    -0.742067399656E+03   -0.15131E-04   -0.53171E-04   464   0.136E-01
   1 F= -.74206740E+03 E0= -.74206740E+03  d E =-.527609E-17

  free  energy   TOTEN  =      -742.0673996556 eV
  energy  without entropy=     -742.0673996556  energy(sigma->0) =     -742.06739966
```

At this charge every ion could keep its nominal one. It started from PET-OMat's structure, slightly shaken. In 9 steps F fell by 0.06 eV, E0 ended at −742.0674 eV, and the largest force ended at 0.015 eV/Å. Its electrons are even in number, and this run had no unpaired spins. The last 5 of those steps, a run of their own, and the second sampling of k took 11 min of wall time on 16 CPU cores.

Its atoms are Na 1 to 15, Zn 16 to 43, As 44 to 57 and Se 58 to 71. These are the relaxed atoms nearest to the defect, and any others that moved far.

| Atom | From the defect (Å) | Offset x, y, z (Å) | Moved (Å) |
|---|---|---|---|
| Na15 (the defect's) | 0.00 | 0.00 0.00 0.00 |  |
| Zn23 | 2.73 | 2.25 −1.32 0.79 | 0.27 |
| Zn27 | 2.73 | 0.00 2.61 0.80 | 0.25 |
| Zn43 | 2.74 | −2.28 −1.29 0.80 | 0.25 |
| Zn26 | 2.90 | 2.09 1.21 −1.61 | 0.26 |
| Se63 | 2.91 | 2.03 1.18 1.71 | 0.02 |
| As47 | 2.91 | 2.05 −1.19 −1.69 | 0.04 |
| As49 | 2.91 | −0.01 2.38 −1.68 | 0.06 |
| Se71 | 2.91 | −0.01 −2.36 1.71 | 0.02 |
| Zn42 | 2.92 | −0.03 −2.44 −1.60 | 0.25 |
| Se59 | 2.92 | −2.05 1.17 1.72 | 0.03 |
| As57 | 2.92 | −2.07 −1.18 −1.68 | 0.05 |
| Zn18 | 2.93 | −2.13 1.21 −1.60 | 0.25 |
| Na6 | 3.63 | 0.01 0.00 3.63 | 0.09 |

These pairs are much closer than any of their kind in the perfect crystal: Zn–Na at 2.73 Å, Zn–Na at 2.73 Å and Zn–Na at 2.74 Å.

VASP's levels round the last filled one were these, in eV.

```
 k-point     1 :       0.1880   -0.1470   -0.3330
  band No.  band energies     occupation
    292       1.3356      2.00000
    293       1.3598      2.00000
    294       1.5352      2.00000
    295       1.7195      2.00000
    296       2.0180      2.00000
    297       2.3656      2.00000
    298       4.1861      0.00000
    299       4.4269      0.00000
    300       4.4610      0.00000
    301       4.6001      0.00000
    302       4.6329      0.00000
    303       4.6817      0.00000
```

The mean potential at the atoms differs from the perfect cell's so that −0.069 eV is added to each, and the perfect cell's highest filled level, 2.247 eV, is taken away. The shares are from VASP's projections on the atoms.

| Band | Level (eV) | Filling | Atoms spanned | Largest shares |
|---|---|---|---|---|
| 297 | 0.05 | 1.00 | 16.5 | As46 8%, As44 8%, As48 8% |
| 298 | 1.87 | 0.00 | 23.2 | Zn43 9%, Zn23 9%, Zn27 8% |

VASP's potentials at the atoms were these, in eV.

```
       1 -51.7829       2 -51.9926       3 -51.7819       4 -51.9941       5 -51.9423
       6 -51.9823       7 -51.8175       8 -51.9784       9 -51.8185      10 -51.9722
      11 -51.7786      12 -51.9901      13 -51.8194      14 -51.9765      15 -51.9671
      16 -42.3923      17 -42.0929      18 -42.4638      19 -42.4521      20 -42.3702
      21 -42.0920      22 -42.3882      23 -42.6599      24 -42.3845      25 -42.0972
      26 -42.4622      27 -42.6590      28 -42.3650      29 -42.0892      30 -42.3938
      31 -42.4905      32 -42.3719      33 -42.0938      34 -42.3849      35 -42.4434
      36 -42.3618      37 -42.0971      38 -42.2875      39 -42.4470      40 -42.3893
      41 -42.1016      42 -42.4674      43 -42.6553      44 -55.5614      45 -55.7771
      46 -55.5336      47 -55.9096      48 -55.5552      49 -55.9091      50 -55.5337
      51 -55.8210      52 -55.5414      53 -55.7725      54 -55.5288      55 -55.7801
      56 -55.5598      57 -55.9120      58 -59.9631      59 -59.9941      60 -59.9675
      61 -60.1550      62 -59.9682      63 -59.9758      64 -59.9457      65 -60.1484
      66 -59.9575      67 -60.1384      68 -59.9586      69 -60.0054      70 -59.9753
      71 -59.9746
```

The point-charge model gives +0.126 eV for the images. Beyond 5.42 Å the 44 far atoms' potentials differ from the model's by −0.090 V, with a scatter of 0.040 V. So E_corr = 0.126 − (+1)(−0.090) = +0.216 eV.

E_defect − E_perfect = −742.0674 − (−735.6855) = −6.382 eV.

With the second sampling of k the same atoms gave this.

```
   1 F= -.74220057E+03 E0= -.74220057E+03  d E =-.119021E-22
```

There the difference is −742.2006 − (−735.8194) = −6.381 eV. The error bar is √(0.001² + 0.040² + 0.000²), which is rounded to 0.04 eV.

Against the pure elements, with E_F = 0, E_f = −6.382 + (0.216) − (−3.274) + (+1)(2.231) = −0.66 ± 0.04 eV. It becomes −0.66 − (−1.31) = 0.65 eV when Se-rich and −0.66 − (−1.04) = 0.38 eV when Se-poor.

##### Charge 0

VASP printed this energy after each step of the relaxation, in eV, and then these last iterations.

```
   1 F= -.73780626E+03 E0= -.73780625E+03  d E =-.200088E-04  mag=     1.0003
   1 F= -.73790248E+03 E0= -.73790248E+03  d E =-.737902E+03  mag=     1.0000
   2 F= -.73791955E+03 E0= -.73791955E+03  d E =-.737920E+03  mag=     1.0000
   3 F= -.73792646E+03 E0= -.73792646E+03  d E =-.737926E+03  mag=     1.0000
   1 F= -.73792899E+03 E0= -.73792899E+03  d E =-.638263E-09  mag=     1.0000
   1 F= -.73792887E+03 E0= -.73792887E+03  d E =-.739620E-09  mag=     1.0006
   1 F= -.73793008E+03 E0= -.73793008E+03  d E =-.737930E+03  mag=     1.0000
   1 F= -.73793086E+03 E0= -.73793086E+03  d E =-.319775E-09  mag=     1.0000

       N       E                     dE             d eps       ncg     rms          rms(c)
...
DAV:   2    -0.737937255892E+03    0.83705E-02   -0.13746E-01  1480   0.189E+00    0.467E-01
DAV:   3    -0.737930917573E+03    0.63383E-02   -0.24009E-02  1448   0.628E-01    0.258E-01
DAV:   4    -0.737930659030E+03    0.25854E-03   -0.25215E-02  1312   0.471E-01    0.151E-01
DAV:   5    -0.737931096802E+03   -0.43777E-03   -0.80478E-03  1280   0.338E-01    0.122E-01
DAV:   6    -0.737930908780E+03    0.18802E-03   -0.61619E-04  1104   0.188E-01    0.690E-02
DAV:   7    -0.737930860099E+03    0.48680E-04   -0.81162E-04  1192   0.164E-01
   1 F= -.73793086E+03 E0= -.73793086E+03  d E =-.319775E-09  mag=     1.0000

  free  energy   TOTEN  =      -737.9308600995 eV
  energy  without entropy=     -737.9308600992  energy(sigma->0) =     -737.93086010
```

It started from PET-OMat's structure, slightly shaken. In 8 steps F fell by 0.12 eV, E0 ended at −737.9309 eV, and the largest force ended at 0.041 eV/Å. The cell's moment is 1.00 μB. The last 3 of those steps, a run of their own, and the second sampling of k took 10 min of wall time on 16 CPU cores.

Its atoms are Na 1 to 15, Zn 16 to 43, As 44 to 57 and Se 58 to 71. These are the relaxed atoms nearest to the defect, and any others that moved far or hold much spin, with the moments that VASP found in their spheres.

| Atom | From the defect (Å) | Offset x, y, z (Å) | Moved (Å) | Moment (μB) |
|---|---|---|---|---|
| Na15 (the defect's) | 0.00 | 0.00 0.00 0.00 |  | 0.00 |
| Zn27 | 2.76 | −0.02 2.65 0.78 | 0.28 | 0.05 |
| Zn43 | 2.77 | −2.28 −1.33 0.82 | 0.30 | 0.09 |
| Zn23 | 2.77 | 2.29 −1.32 0.81 | 0.32 | 0.08 |
| Se63 | 2.86 | 1.98 1.22 1.68 | 0.07 | 0.02 |
| Se71 | 2.88 | 0.04 −2.35 1.66 | 0.06 | 0.02 |
| Se59 | 2.90 | −2.05 1.17 1.68 | 0.04 | 0.01 |
| Zn42 | 2.90 | −0.02 −2.42 −1.60 | 0.21 | 0.01 |
| Zn26 | 2.91 | 2.08 1.22 −1.63 | 0.24 | 0.01 |
| As47 | 2.93 | 2.06 −1.18 −1.71 | 0.07 | 0.00 |
| Zn18 | 2.93 | −2.12 1.21 −1.62 | 0.22 | 0.01 |
| As57 | 2.94 | −2.07 −1.18 −1.71 | 0.07 | 0.00 |
| As49 | 2.95 | −0.02 2.39 −1.73 | 0.06 | 0.00 |
| Na6 | 3.56 | −0.02 −0.01 3.56 | 0.06 | 0.00 |

These pairs are much closer than any of their kind in the perfect crystal: Zn–Na at 2.76 Å, Zn–Na at 2.77 Å and Zn–Na at 2.77 Å.

VASP's levels round the last filled one were these, in eV.

```
 spin component 1
 k-point     1 :       0.1880   -0.1470   -0.3330
  band No.  band energies     occupation
    293       1.3559      1.00000
    294       1.4431      1.00000
    295       1.6660      1.00000
    296       2.0708      1.00000
    297       2.2748      1.00000
    298       4.0580      1.00000
    299       4.3411      0.00000
    300       4.4822      0.00000
    301       4.5925      0.00000
    302       4.6093      0.00000
    303       4.6656      0.00000
    304       4.9627      0.00000
 spin component 2
 k-point     1 :       0.1880   -0.1470   -0.3330
  band No.  band energies     occupation
    292       1.3088      1.00000
    293       1.3623      1.00000
    294       1.4454      1.00000
    295       1.6723      1.00000
    296       2.0749      1.00000
    297       2.2765      1.00000
    298       4.2247      0.00000
    299       4.3990      0.00000
    300       4.5150      0.00000
    301       4.6341      0.00000
    302       4.6524      0.00000
    303       4.6949      0.00000
```

The mean potential at the atoms differs from the perfect cell's so that −0.071 eV is added to each, and the perfect cell's highest filled level, 2.247 eV, is taken away. The shares are from VASP's projections on the atoms.

| Spin | Band | Level (eV) | Filling | Atoms spanned | Largest shares |
|---|---|---|---|---|---|
| up | 298 | 1.74 | 1.00 | 16.7 | Zn43 14%, Zn23 12%, Zn27 8% |
| up | 299 | 2.02 | 0.00 | 25.6 | Zn16 6%, Zn28 6%, Zn20 6% |
| down | 297 | −0.04 | 1.00 | 20.6 | As46 7%, As44 7%, As48 7% |
| down | 298 | 1.91 | 0.00 | 28.8 | Zn43 8%, Zn23 8%, Zn27 6% |

The orbital that holds the electron, or part of it, spans 16.7 atoms and lies near the conduction band's edge, so the electron has gone to the band. From this start the defect doesn't localise that carrier, so this isn't counted as a charge state of its own. The carrier is taken as free, which leaves out any weaker binding.

##### Its transition levels

Only charge +1 counts as a state of its own, so no level is found.

#### The Na-on-Zn antisite, on site Zn1

##### Charge 0

VASP printed this energy after each step of the relaxation, in eV, and then these last iterations.

```
   1 F= -.73073043E+03 E0= -.73073043E+03  d E =-.378831E-06  mag=     1.0000
   1 F= -.73077850E+03 E0= -.73077850E+03  d E =-.730778E+03  mag=     1.0000
   2 F= -.73078881E+03 E0= -.73078881E+03  d E =-.730789E+03  mag=     1.0000
   1 F= -.73079368E+03 E0= -.73079368E+03  d E =-.239753E-07  mag=     1.0000
   1 F= -.73079367E+03 E0= -.73079367E+03  d E =-.238090E-07  mag=     1.0000
   1 F= -.73079776E+03 E0= -.73079776E+03  d E =-.730798E+03  mag=     1.0000
   2 F= -.73080000E+03 E0= -.73080000E+03  d E =-.730800E+03  mag=     1.0000
   3 F= -.73079800E+03 E0= -.73079800E+03  d E =-.730798E+03  mag=     1.0000
   4 F= -.73080236E+03 E0= -.73080236E+03  d E =-.730802E+03  mag=     1.0000
   5 F= -.73080304E+03 E0= -.73080304E+03  d E =-.730803E+03  mag=     1.0000
   6 F= -.73080427E+03 E0= -.73080427E+03  d E =-.730804E+03  mag=     1.0000
   1 F= -.73080444E+03 E0= -.73080444E+03  d E =-.127578E-07  mag=     1.0000

       N       E                     dE             d eps       ncg     rms          rms(c)
DAV:   1    -0.730810807160E+03   -0.73081E+03   -0.14635E+00  1280   0.261E+00    0.708E-01
DAV:   2    -0.730806951429E+03    0.38557E-02   -0.58691E-02  1248   0.109E+00    0.363E-01
DAV:   3    -0.730804395803E+03    0.25556E-02   -0.13262E-02  1296   0.387E-01    0.188E-01
DAV:   4    -0.730804348086E+03    0.47717E-04   -0.92740E-03  1392   0.540E-01    0.873E-02
DAV:   5    -0.730804517242E+03   -0.16916E-03   -0.24505E-03  1200   0.132E-01    0.693E-02
DAV:   6    -0.730804442596E+03    0.74646E-04   -0.14197E-04   704   0.117E-01
   1 F= -.73080444E+03 E0= -.73080444E+03  d E =-.127578E-07  mag=     1.0000

  free  energy   TOTEN  =      -730.8044425956 eV
  energy  without entropy=     -730.8044425828  energy(sigma->0) =     -730.80444259
```

It started from PET-OMat's structure, slightly shaken. In 12 steps F fell by 0.07 eV, E0 ended at −730.8044 eV, and the largest force ended at 0.023 eV/Å. The cell's moment is 1.00 μB. The last 8 of those steps, a run of their own, and the second sampling of k took 22 min of wall time on 16 CPU cores.

Its atoms are Na 1 to 15, Zn 16 to 42, As 43 to 56 and Se 57 to 70. These are the relaxed atoms nearest to the defect, and any others that moved far or hold much spin, with the moments that VASP found in their spheres.

| Atom | From the defect (Å) | Offset x, y, z (Å) | Moved (Å) | Moment (μB) |
|---|---|---|---|---|
| Na15 (the defect's) | 0.00 | 0.00 0.00 0.00 | 0.14 | 0.00 |
| Se69 | 2.74 | −2.23 1.29 −0.92 | 0.24 | 0.00 |
| Se67 | 2.74 | 0.04 −2.58 −0.92 | 0.24 | 0.00 |
| Se59 | 2.75 | 2.26 1.29 −0.88 | 0.21 | 0.01 |
| As55 | 2.80 | 0.03 0.02 2.80 | 0.21 | 0.06 |
| Zn21 | 3.15 | 2.03 1.15 2.12 | 0.13 | 0.02 |
| Zn40 | 3.17 | −1.99 1.15 2.18 | 0.07 | 0.02 |
| Zn37 | 3.17 | 0.00 −2.31 2.18 | 0.07 | 0.02 |
| Na14 | 3.54 | −2.02 −1.18 −2.66 | 0.03 | 0.00 |
| Na6 | 3.55 | −0.01 2.35 −2.65 | 0.05 | 0.00 |
| Na4 | 3.55 | 2.05 −1.16 −2.65 | 0.05 | 0.00 |
| Zn32 | 4.09 | −4.09 0.04 0.12 | 0.04 | 0.00 |
| Zn28 | 4.10 | −1.96 −3.60 0.12 | 0.08 | 0.00 |
| Zn16 | 4.10 | −2.11 3.52 0.12 | 0.09 | 0.00 |

VASP's levels round the last filled one were these, in eV.

```
 spin component 1
 k-point     1 :       0.1880   -0.1470   -0.3330
  band No.  band energies     occupation
    287       1.2578      1.00000
    288       1.3531      1.00000
    289       1.4081      1.00000
    290       1.6032      1.00000
    291       2.0148      1.00000
    292       2.1628      1.00000
    293       4.2365      0.00000
    294       4.4761      0.00000
    295       4.5050      0.00000
    296       4.6566      0.00000
    297       4.6879      0.00000
    298       4.7684      0.00000
 spin component 2
 k-point     1 :       0.1880   -0.1470   -0.3330
  band No.  band energies     occupation
    286       1.2589      1.00000
    287       1.2743      1.00000
    288       1.4045      1.00000
    289       1.4343      1.00000
    290       1.6163      1.00000
    291       2.1163      1.00000
    292       2.3108      0.00000
    293       4.2381      0.00000
    294       4.4802      0.00000
    295       4.5076      0.00000
    296       4.6624      0.00000
    297       4.6950      0.00000
```

The mean potential at the atoms differs from the perfect cell's so that +0.010 eV is added to each, and the perfect cell's highest filled level, 2.247 eV, is taken away. The shares are from VASP's projections on the atoms.

| Spin | Band | Level (eV) | Filling | Atoms spanned | Largest shares |
|---|---|---|---|---|---|
| up | 292 | −0.07 | 1.00 | 27.3 | As44 6%, As46 6%, As48 6% |
| up | 293 | 2.00 | 0.00 | 23.1 | Zn35 7%, Zn19 7%, Zn31 6% |
| down | 291 | −0.12 | 1.00 | 20.7 | As44 7%, As46 7%, As48 7% |
| down | 292 | 0.07 | 0.00 | 20.6 | As47 8%, As55 8%, As45 7% |

The orbital that holds the hole, or part of it, spans 20.6 atoms and lies near the valence band's edge, so the hole has gone to the band. From this start the defect doesn't localise that carrier, so this isn't counted as a charge state of its own. The carrier is taken as free, which leaves out any weaker binding.

##### Charge −1

VASP printed this energy after each step of the relaxation, in eV, and then these last iterations.

```
   1 F= -.72780799E+03 E0= -.72780799E+03  d E =-.918289E-14
   1 F= -.72846500E+03 E0= -.72846500E+03  d E =-.728465E+03
   2 F= -.72849221E+03 E0= -.72849221E+03  d E =-.728492E+03
   3 F= -.72850113E+03 E0= -.72850113E+03  d E =-.728501E+03
   4 F= -.72850266E+03 E0= -.72850266E+03  d E =-.728503E+03
   1 F= -.72850973E+03 E0= -.72850973E+03  d E =-.157509E-34
   1 F= -.72850984E+03 E0= -.72850984E+03  d E =-.124428E-15
   1 F= -.72851163E+03 E0= -.72851163E+03  d E =-.728512E+03
   1 F= -.72851196E+03 E0= -.72851196E+03  d E =-.660100E-36

       N       E                     dE             d eps       ncg     rms          rms(c)
...
DAV:   2    -0.728522534561E+03    0.22037E-01   -0.26437E-01   632   0.221E+00    0.695E-01
DAV:   3    -0.728510013970E+03    0.12521E-01   -0.72528E-02   680   0.641E-01    0.356E-01
DAV:   4    -0.728511830200E+03   -0.18162E-02   -0.40734E-02   840   0.741E-01    0.190E-01
DAV:   5    -0.728512127686E+03   -0.29749E-03   -0.75826E-03   632   0.320E-01    0.145E-01
DAV:   6    -0.728511973326E+03    0.15436E-03   -0.15023E-03   616   0.269E-01    0.433E-02
DAV:   7    -0.728511964330E+03    0.89960E-05   -0.65244E-04   536   0.956E-02
   1 F= -.72851196E+03 E0= -.72851196E+03  d E =-.660100E-36

  free  energy   TOTEN  =      -728.5119643296 eV
  energy  without entropy=     -728.5119643296  energy(sigma->0) =     -728.51196433
```

At this charge every ion could keep its nominal one. It started from the perfect crystal's positions, slightly shaken. In 9 steps F fell by 0.70 eV, E0 ended at −728.5120 eV, and the largest force ended at 0.039 eV/Å. Its electrons are even in number, and this run had no unpaired spins. The last 3 of those steps, a run of their own, and the second sampling of k took 7 min of wall time on 16 CPU cores.

Its atoms are Na 1 to 15, Zn 16 to 42, As 43 to 56 and Se 57 to 70. These are the relaxed atoms nearest to the defect, and any others that moved far.

| Atom | From the defect (Å) | Offset x, y, z (Å) | Moved (Å) |
|---|---|---|---|
| Na15 (the defect's) | 0.00 | 0.00 0.00 0.00 | 0.10 |
| Se69 | 2.75 | −2.23 1.29 −0.98 | 0.24 |
| Se67 | 2.75 | 0.03 −2.58 −0.97 | 0.23 |
| Se59 | 2.76 | 2.25 1.28 −0.96 | 0.22 |
| As55 | 2.78 | 0.03 0.01 2.78 | 0.22 |
| Zn40 | 3.16 | −1.97 1.17 2.18 | 0.06 |
| Zn37 | 3.18 | 0.04 −2.30 2.19 | 0.06 |
| Zn21 | 3.20 | 2.04 1.17 2.17 | 0.05 |
| Na14 | 3.56 | −2.02 −1.18 −2.68 | 0.04 |
| Na6 | 3.57 | −0.01 2.35 −2.68 | 0.05 |
| Na4 | 3.57 | 2.06 −1.17 −2.67 | 0.06 |
| Zn32 | 4.09 | −4.08 0.03 0.08 | 0.04 |
| Zn16 | 4.10 | −2.10 3.52 0.09 | 0.07 |
| Zn24 | 4.10 | 2.10 3.52 0.08 | 0.06 |

VASP's levels round the last filled one were these, in eV.

```
 k-point     1 :       0.1880   -0.1470   -0.3330
  band No.  band energies     occupation
    287       1.2811      2.00000
    288       1.4163      2.00000
    289       1.4534      2.00000
    290       1.6852      2.00000
    291       2.0279      2.00000
    292       2.2864      2.00000
    293       4.1627      0.00000
    294       4.4006      0.00000
    295       4.5424      0.00000
    296       4.6232      0.00000
    297       4.6737      0.00000
    298       4.7678      0.00000
```

The mean potential at the atoms differs from the perfect cell's so that −0.006 eV is added to each, and the perfect cell's highest filled level, 2.247 eV, is taken away. The shares are from VASP's projections on the atoms.

| Band | Level (eV) | Filling | Atoms spanned | Largest shares |
|---|---|---|---|---|
| 292 | 0.03 | 1.00 | 17.5 | As55 8%, As43 8%, As47 8% |
| 293 | 1.91 | 0.00 | 21.2 | Zn35 7%, Zn19 7%, Zn31 7% |

VASP's potentials at the atoms were these, in eV.

```
       1 -52.0020       2 -52.0086       3 -51.9142       4 -52.1711       5 -51.9119
       6 -52.1915       7 -52.0114       8 -52.1831       9 -52.0039      10 -52.0241
      11 -51.9971      12 -52.0029      13 -51.9135      14 -52.1755      15 -51.3096
      16 -42.3988      17 -42.2398      18 -42.4260      19 -42.6647      20 -42.4085
      21 -42.1583      22 -42.4261      23 -42.6255      24 -42.4026      25 -42.2305
      26 -42.4163      27 -42.6544      28 -42.3977      29 -42.2355      30 -42.4188
      31 -42.6575      32 -42.4078      33 -42.2554      34 -42.4121      35 -42.6650
      36 -42.3970      37 -42.1564      38 -42.4163      39 -42.6245      40 -42.1691
      41 -42.3894      42 -42.6298      43 -55.6584      44 -55.8651      45 -55.6582
      46 -55.8268      47 -55.6535      48 -55.8526      49 -55.6525      50 -55.8534
      51 -55.6655      52 -55.8485      53 -55.6590      54 -55.8253      55 -55.3373
      56 -55.8283      57 -60.0057      58 -60.2057      59 -59.6443      60 -60.2075
      61 -59.9913      62 -60.2002      63 -59.9912      64 -60.2004      65 -59.9799
      66 -60.2038      67 -59.6288      68 -60.2050      69 -59.6394      70 -60.2050
```

The point-charge model gives +0.126 eV for the images. Beyond 5.42 Å the 37 far atoms' potentials differ from the model's by +0.027 V, with a scatter of 0.058 V. So E_corr = 0.126 − (−1)(0.027) = +0.153 eV.

E_defect − E_perfect = −728.5120 − (−735.6855) = 7.174 eV.

With the second sampling of k the same atoms gave this.

```
   1 F= -.72863565E+03 E0= -.72863565E+03  d E =-.676380E-22
```

There the difference is −728.6357 − (−735.8194) = 7.184 eV. The error bar is √(0.010² + 0.058² + 0.001²), which is rounded to 0.06 eV.

Against the pure elements, with E_F = 0, E_f = 7.174 + (0.153) − (−3.274) + (−8.558) + (−1)(2.231) = −0.19 ± 0.06 eV. It becomes −0.19 − (−1.31) + (−0.30) = 0.82 eV when Se-rich and −0.19 − (−1.04) + (0.00) = 0.85 eV when Se-poor.

##### Its transition levels

Only charge −1 counts as a state of its own, so no level is found.

#### The Zn vacancy, on site Zn1

##### Charge 0

VASP printed this energy after each step of the relaxation, in eV, and then these last iterations.

```
   1 F= -.72554343E+03 E0= -.72554343E+03  d E =-.568686E-07  mag=     0.0004
   1 F= -.72563937E+03 E0= -.72563937E+03  d E =-.725639E+03  mag=     0.0000
   2 F= -.72565968E+03 E0= -.72565968E+03  d E =-.725660E+03  mag=    -0.0000
   3 F= -.72566797E+03 E0= -.72566797E+03  d E =-.725668E+03  mag=     0.0000
   1 F= -.72567188E+03 E0= -.72567188E+03  d E =-.132324E-12  mag=     0.0000
   1 F= -.72567194E+03 E0= -.72567194E+03  d E =-.553446E-12  mag=     0.0004
   1 F= -.72567400E+03 E0= -.72567400E+03  d E =-.725674E+03  mag=    -0.0000
   2 F= -.72567532E+03 E0= -.72567532E+03  d E =-.725675E+03  mag=    -0.0000
   3 F= -.72567618E+03 E0= -.72567618E+03  d E =-.725676E+03  mag=     0.0000
   4 F= -.72567154E+03 E0= -.72567154E+03  d E =-.725672E+03  mag=     0.0000
   5 F= -.72567731E+03 E0= -.72567731E+03  d E =-.725677E+03  mag=     0.0000
   6 F= -.72567814E+03 E0= -.72567814E+03  d E =-.725678E+03  mag=    -0.0000
   7 F= -.72567894E+03 E0= -.72567894E+03  d E =-.725679E+03  mag=    -0.0000
   1 F= -.72567951E+03 E0= -.72567951E+03  d E =-.223743E-12  mag=     0.0000

       N       E                     dE             d eps       ncg     rms          rms(c)
...
DAV:   3    -0.725681255086E+03    0.21670E-01   -0.59943E-02  1328   0.597E-01    0.252E-01
DAV:   4    -0.725679034826E+03    0.22203E-02   -0.61442E-02  1664   0.839E-01    0.168E-01
DAV:   5    -0.725680263664E+03   -0.12288E-02   -0.18096E-02  1184   0.317E-01    0.165E-01
DAV:   6    -0.725679695938E+03    0.56773E-03   -0.15176E-03  1360   0.459E-01    0.777E-02
DAV:   7    -0.725679500008E+03    0.19593E-03   -0.13768E-03  1232   0.257E-01    0.535E-02
DAV:   8    -0.725679514905E+03   -0.14897E-04   -0.73821E-04  1056   0.220E-01
   1 F= -.72567951E+03 E0= -.72567951E+03  d E =-.223743E-12  mag=     0.0000

  free  energy   TOTEN  =      -725.6795149048 eV
  energy  without entropy=     -725.6795149048  energy(sigma->0) =     -725.67951490
```

It started from PET-OMat's structure, slightly shaken. In 14 steps F fell by 0.14 eV, E0 ended at −725.6795 eV, and the largest force ended at 0.022 eV/Å. The cell's moment is 0.00 μB. The last 9 of those steps, a run of their own, and the second sampling of k took 15 min of wall time on 16 CPU cores.

Its atoms are Na 1 to 14, Zn 15 to 41, As 42 to 55 and Se 56 to 69. These are the relaxed atoms nearest to the defect, and any others that moved far or hold much spin, with the moments that VASP found in their spheres.

| Atom | From the defect (Å) | Offset x, y, z (Å) | Moved (Å) | Moment (μB) |
|---|---|---|---|---|
| Se66 | 2.61 | 0.00 −2.45 −0.90 | 0.10 | 0.00 |
| Se58 | 2.63 | 2.14 1.23 −0.90 | 0.10 | 0.00 |
| Se68 | 2.63 | −2.14 1.23 −0.92 | 0.10 | 0.00 |
| As54 | 2.64 | 0.00 0.03 2.64 | 0.16 | 0.00 |
| Zn39 | 2.73 | −1.93 1.03 1.63 | 0.51 | 0.00 |
| Zn20 | 2.74 | 1.90 1.05 1.67 | 0.49 | 0.00 |
| Zn36 | 2.76 | −0.06 −2.20 1.67 | 0.47 | 0.00 |
| Na4 | 3.52 | 1.96 −1.12 −2.70 | 0.15 | 0.00 |
| Na6 | 3.54 | 0.01 2.29 −2.70 | 0.14 | 0.00 |
| Na14 | 3.55 | −1.98 −1.15 −2.71 | 0.12 | 0.00 |
| Zn35 | 4.11 | 2.02 −3.58 −0.02 | 0.06 | 0.00 |
| Zn23 | 4.12 | 2.08 3.55 −0.02 | 0.07 | 0.00 |
| Zn15 | 4.14 | −2.14 3.54 −0.02 | 0.10 | 0.00 |
| Zn31 | 4.15 | −4.15 0.01 −0.03 | 0.06 | 0.00 |

VASP's levels round the last filled one were these, in eV. The second spin's were the same.

```
 spin component 1
 k-point     1 :       0.1880   -0.1470   -0.3330
  band No.  band energies     occupation
    283       1.1835      1.00000
    284       1.2516      1.00000
    285       1.4129      1.00000
    286       1.4723      1.00000
    287       1.5865      1.00000
    288       2.0157      1.00000
    289       2.2285      0.00000
    290       4.1771      0.00000
    291       4.3862      0.00000
    292       4.4430      0.00000
    293       4.5838      0.00000
    294       4.6584      0.00000
```

The mean potential at the atoms differs from the perfect cell's so that +0.111 eV is added to each, and the perfect cell's highest filled level, 2.247 eV, is taken away. The shares are from VASP's projections on the atoms.

| Band | Level (eV) | Filling | Atoms spanned | Largest shares |
|---|---|---|---|---|
| 288 | −0.12 | 1.00 | 18.9 | As43 8%, As45 8%, As51 8% |
| 289 | 0.09 | 0.00 | 17.3 | As54 11%, As42 9%, As46 9% |

The orbital that holds the hole, or part of it, spans 17.3 atoms and lies near the valence band's edge, so the hole has gone to the band. From this start the defect doesn't localise that carrier, so this isn't counted as a charge state of its own. The carrier is taken as free, which leaves out any weaker binding.

##### Charge −1

VASP printed this energy after each step of the relaxation, in eV, and then these last iterations.

```
   1 F= -.72225085E+03 E0= -.72225085E+03  d E =-.185603E-08  mag=     1.0000
   1 F= -.72293899E+03 E0= -.72293899E+03  d E =-.722939E+03  mag=     1.0047
   2 F= -.72321366E+03 E0= -.72321366E+03  d E =-.723214E+03  mag=     1.0065
   3 F= -.72337215E+03 E0= -.72337215E+03  d E =-.723372E+03  mag=     0.9982
   4 F= -.72344630E+03 E0= -.72344630E+03  d E =-.723446E+03  mag=     1.0001
   5 F= -.72346215E+03 E0= -.72346215E+03  d E =-.723462E+03  mag=     0.9995
   6 F= -.72347103E+03 E0= -.72347103E+03  d E =-.723471E+03  mag=     1.0003
   1 F= -.72347343E+03 E0= -.72347343E+03  d E =-.148692E-18  mag=     1.0000
   1 F= -.72347342E+03 E0= -.72347342E+03  d E =-.118213E-11  mag=     1.0000
   1 F= -.72347533E+03 E0= -.72347533E+03  d E =-.723475E+03  mag=     1.0000
   1 F= -.72347602E+03 E0= -.72347602E+03  d E =-.496424E-11  mag=     1.0000

       N       E                     dE             d eps       ncg     rms          rms(c)
...
DAV:   3    -0.723476963610E+03    0.23304E-01   -0.64583E-02  1344   0.696E-01    0.281E-01
DAV:   4    -0.723475492059E+03    0.14716E-02   -0.64809E-02  1304   0.536E-01    0.173E-01
DAV:   5    -0.723476633642E+03   -0.11416E-02   -0.17140E-02  1184   0.388E-01    0.172E-01
DAV:   6    -0.723476170806E+03    0.46284E-03   -0.14930E-03  1272   0.306E-01    0.901E-02
DAV:   7    -0.723475971633E+03    0.19917E-03   -0.10714E-03  1232   0.204E-01    0.389E-02
DAV:   8    -0.723476023540E+03   -0.51907E-04   -0.85730E-04  1008   0.114E-01
   1 F= -.72347602E+03 E0= -.72347602E+03  d E =-.496424E-11  mag=     1.0000

  free  energy   TOTEN  =      -723.4760235403 eV
  energy  without entropy=     -723.4760235403  energy(sigma->0) =     -723.47602354
```

It started from the perfect crystal's positions, with the bonds round one or two ions bent to hold the extra charge, slightly shaken. In 11 steps F fell by 1.23 eV, E0 ended at −723.4760 eV, and the largest force ended at 0.034 eV/Å. The cell's moment is 1.00 μB. The last 3 of those steps, a run of their own, and the second sampling of k took 13 min of wall time on 16 CPU cores.

Its atoms are Na 1 to 14, Zn 15 to 41, As 42 to 55 and Se 56 to 69. These are the relaxed atoms nearest to the defect, and any others that moved far or hold much spin, with the moments that VASP found in their spheres.

| Atom | From the defect (Å) | Offset x, y, z (Å) | Moved (Å) | Moment (μB) |
|---|---|---|---|---|
| As54 | 2.62 | 0.00 0.01 2.62 | 0.15 | 0.09 |
| Se66 | 2.63 | 0.01 −2.46 −0.92 | 0.11 | 0.00 |
| Se68 | 2.64 | −2.15 1.23 −0.91 | 0.12 | 0.01 |
| Se58 | 2.64 | 2.15 1.23 −0.91 | 0.12 | 0.01 |
| Zn36 | 2.78 | −0.03 −2.20 1.70 | 0.43 | 0.02 |
| Zn20 | 2.78 | 1.91 1.09 1.71 | 0.43 | 0.01 |
| Zn39 | 2.79 | −1.94 1.07 1.70 | 0.43 | 0.02 |
| Na6 | 3.48 | 0.00 2.25 −2.65 | 0.20 | 0.00 |
| Na14 | 3.50 | −1.95 −1.13 −2.67 | 0.17 | 0.00 |
| Na4 | 3.51 | 1.96 −1.12 −2.69 | 0.16 | 0.00 |
| Zn23 | 4.12 | 2.08 3.56 −0.01 | 0.06 | 0.00 |
| Zn35 | 4.12 | 2.04 −3.59 −0.02 | 0.05 | 0.00 |
| Zn31 | 4.14 | −4.14 0.01 −0.02 | 0.05 | 0.00 |
| Zn15 | 4.15 | −2.13 3.55 −0.02 | 0.09 | 0.00 |

VASP's levels round the last filled one were these, in eV.

```
 spin component 1
 k-point     1 :       0.1880   -0.1470   -0.3330
  band No.  band energies     occupation
    284       1.2740      1.00000
    285       1.4426      1.00000
    286       1.5365      1.00000
    287       1.6679      1.00000
    288       1.9571      1.00000
    289       2.1939      1.00000
    290       4.1118      0.00000
    291       4.3601      0.00000
    292       4.4332      0.00000
    293       4.5444      0.00000
    294       4.6273      0.00000
    295       4.6876      0.00000
 spin component 2
 k-point     1 :       0.1880   -0.1470   -0.3330
  band No.  band energies     occupation
    283       1.2312      1.00000
    284       1.3368      1.00000
    285       1.5204      1.00000
    286       1.5841      1.00000
    287       1.7023      1.00000
    288       1.9739      1.00000
    289       2.4434      0.00000
    290       4.1130      0.00000
    291       4.3626      0.00000
    292       4.4363      0.00000
    293       4.5478      0.00000
    294       4.6309      0.00000
```

The mean potential at the atoms differs from the perfect cell's so that +0.094 eV is added to each, and the perfect cell's highest filled level, 2.247 eV, is taken away. The shares are from VASP's projections on the atoms.

| Spin | Band | Level (eV) | Filling | Atoms spanned | Largest shares |
|---|---|---|---|---|---|
| up | 289 | 0.04 | 1.00 | 16.9 | As54 10%, As42 9%, As46 8% |
| up | 290 | 1.96 | 0.00 | 21.7 | Zn34 7%, Zn18 7%, Zn30 7% |
| down | 288 | −0.18 | 1.00 | 15.6 | As43 9%, As45 8%, As47 8% |
| down | 289 | 0.29 | 0.00 | 14.3 | As54 12%, As42 10%, As46 9% |

The orbital that holds the hole, or part of it, spans 14.3 atoms and lies near the valence band's edge, so the hole has gone to the band. From this start the defect doesn't localise that carrier, so this isn't counted as a charge state of its own. The carrier is taken as free, which leaves out any weaker binding.

##### Charge −2

VASP printed this energy after each step of the relaxation, in eV, and then these last iterations.

```
   1 F= -.72022443E+03 E0= -.72022443E+03  d E =-.272523E-28
   1 F= -.72088959E+03 E0= -.72088959E+03  d E =-.720890E+03
   2 F= -.72097063E+03 E0= -.72097063E+03  d E =-.720971E+03
   3 F= -.72101022E+03 E0= -.72101022E+03  d E =-.721010E+03
   4 F= -.72103400E+03 E0= -.72103400E+03  d E =-.721034E+03
   5 F= -.72104469E+03 E0= -.72104469E+03  d E =-.721045E+03
   1 F= -.72104849E+03 E0= -.72104849E+03  d E =-.194236E-19
   1 F= -.72104865E+03 E0= -.72104865E+03  d E =-.560608E-26
   1 F= -.72105090E+03 E0= -.72105090E+03  d E =-.721051E+03
   2 F= -.72105188E+03 E0= -.72105188E+03  d E =-.721052E+03
   3 F= -.72105480E+03 E0= -.72105480E+03  d E =-.721055E+03
   4 F= -.72104818E+03 E0= -.72104818E+03  d E =-.721048E+03
   5 F= -.72105801E+03 E0= -.72105801E+03  d E =-.721058E+03
   6 F= -.72106046E+03 E0= -.72106046E+03  d E =-.721060E+03
   7 F= -.72106223E+03 E0= -.72106223E+03  d E =-.721062E+03
   8 F= -.72106383E+03 E0= -.72106383E+03  d E =-.721064E+03
   9 F= -.72106497E+03 E0= -.72106497E+03  d E =-.721065E+03
  10 F= -.72106566E+03 E0= -.72106566E+03  d E =-.721066E+03
   1 F= -.72106615E+03 E0= -.72106615E+03  d E =-.514142E-28

       N       E                     dE             d eps       ncg     rms          rms(c)
DAV:   1    -0.721073907168E+03   -0.72107E+03   -0.18819E+00   632   0.287E+00    0.817E-01
DAV:   2    -0.721067649064E+03    0.62581E-02   -0.51943E-02   624   0.118E+00    0.397E-01
DAV:   3    -0.721065711892E+03    0.19372E-02   -0.12877E-02   648   0.442E-01    0.194E-01
DAV:   4    -0.721066044366E+03   -0.33247E-03   -0.65300E-03   656   0.374E-01    0.877E-02
DAV:   5    -0.721066153393E+03   -0.10903E-03   -0.10767E-03   592   0.149E-01
   1 F= -.72106615E+03 E0= -.72106615E+03  d E =-.514142E-28

  free  energy   TOTEN  =      -721.0661533934 eV
  energy  without entropy=     -721.0661533934  energy(sigma->0) =     -721.06615339
```

At this charge every ion could keep its nominal one. It started from the perfect crystal's positions, slightly shaken. In 19 steps F fell by 0.84 eV, E0 ended at −721.0661 eV, and the largest force ended at 0.031 eV/Å. Its electrons are even in number, and this run had no unpaired spins. The last 12 of those steps, a run of their own, and the second sampling of k took 14 min of wall time on 16 CPU cores.

Its atoms are Na 1 to 14, Zn 15 to 41, As 42 to 55 and Se 56 to 69. These are the relaxed atoms nearest to the defect, and any others that moved far.

| Atom | From the defect (Å) | Offset x, y, z (Å) | Moved (Å) |
|---|---|---|---|
| Se66 | 2.62 | 0.01 −2.46 −0.89 | 0.13 |
| Se58 | 2.62 | 2.13 1.24 −0.89 | 0.13 |
| Se68 | 2.63 | −2.14 1.24 −0.90 | 0.12 |
| As54 | 2.69 | 0.00 −0.01 2.69 | 0.23 |
| Zn39 | 2.87 | −1.91 1.11 1.83 | 0.30 |
| Zn20 | 2.88 | 1.92 1.12 1.84 | 0.29 |
| Zn36 | 2.89 | 0.01 −2.22 1.84 | 0.28 |
| Na4 | 3.46 | 1.95 −1.12 −2.63 | 0.22 |
| Na14 | 3.47 | −1.96 −1.13 −2.64 | 0.22 |
| Na6 | 3.48 | 0.01 2.28 −2.64 | 0.21 |
| Zn31 | 4.12 | −4.12 0.03 0.00 | 0.04 |
| Zn23 | 4.13 | 2.08 3.56 0.00 | 0.05 |
| Zn27 | 4.13 | −2.00 −3.61 0.01 | 0.07 |
| Zn35 | 4.13 | 2.04 −3.59 −0.01 | 0.04 |
| Zn40 | 6.36 | −0.01 −0.02 6.36 | 0.37 |

VASP's levels round the last filled one were these, in eV.

```
 k-point     1 :       0.1880   -0.1470   -0.3330
  band No.  band energies     occupation
    284       1.3591      2.00000
    285       1.5609      2.00000
    286       1.6358      2.00000
    287       1.8065      2.00000
    288       1.8409      2.00000
    289       2.3890      2.00000
    290       4.0545      0.00000
    291       4.2911      0.00000
    292       4.4552      0.00000
    293       4.5060      0.00000
    294       4.5803      0.00000
    295       4.6804      0.00000
```

The mean potential at the atoms differs from the perfect cell's so that +0.080 eV is added to each, and the perfect cell's highest filled level, 2.247 eV, is taken away. The shares are from VASP's projections on the atoms.

| Band | Level (eV) | Filling | Atoms spanned | Largest shares |
|---|---|---|---|---|
| 289 | 0.22 | 1.00 | 14.8 | As54 11%, As42 9%, As46 9% |
| 290 | 1.89 | 0.00 | 21 | Zn34 7%, Zn18 7%, Zn30 7% |

VASP's potentials at the atoms were these, in eV.

```
       1 -52.1256       2 -52.2006       3 -51.9767       4 -52.2556       5 -51.9734
       6 -52.2740       7 -52.1532       8 -52.3205       9 -52.1183      10 -52.2064
      11 -52.1064      12 -52.1955      13 -51.9799      14 -52.2656      15 -42.4731
      16 -42.2441      17 -42.6344      18 -42.7925      19 -42.4853      20 -41.9414
      21 -42.6352      22 -42.7440      23 -42.4769      24 -42.2337      25 -42.6193
      26 -42.8006      27 -42.4732      28 -42.2329      29 -42.6276      30 -42.7961
      31 -42.4848      32 -42.2670      33 -42.6344      34 -42.7895      35 -42.4717
      36 -41.9440      37 -42.6325      38 -42.7446      39 -41.9418      40 -42.5836
      41 -42.7468      42 -55.6187      43 -56.0693      44 -55.6216      45 -56.0245
      46 -55.6146      47 -56.0563      48 -55.6150      49 -56.0613      50 -55.6241
      51 -56.0516      52 -55.6169      53 -56.0259      54 -55.0605      55 -56.0378
      56 -60.0936      57 -60.3127      58 -59.6718      59 -60.3100      60 -60.0838
      61 -60.2988      62 -60.0907      63 -60.3126      64 -60.1066      65 -60.3078
      66 -59.6703      67 -60.3096      68 -59.6550      69 -60.2979
```

The point-charge model gives +0.504 eV for the images. Beyond 5.42 Å the 37 far atoms' potentials differ from the model's by +0.126 V, with a scatter of 0.058 V. So E_corr = 0.504 − (−2)(0.126) = +0.756 eV.

E_defect − E_perfect = −721.0661 − (−735.6855) = 14.619 eV.

With the second sampling of k the same atoms gave this.

```
   1 F= -.72118455E+03 E0= -.72118455E+03  d E =-.549538E-23
```

There the difference is −721.1845 − (−735.8194) = 14.635 eV. The error bar is √(0.016² + 0.117² + 0.001²), which is rounded to 0.12 eV.

Against the pure elements, with E_F = 0, E_f = 14.619 + (0.756) + (−8.558) + (−2)(2.231) = 2.36 ± 0.12 eV. It becomes 2.36 + (−0.30) = 2.05 eV when Se-rich and 2.36 + (0.00) = 2.36 eV when Se-poor.

##### Its transition levels

Only charge −2 counts as a state of its own, so no level is found.

#### The Zn interstitial, from void 5

##### Charge +2

VASP printed this energy after each step of the relaxation, in eV, and then these last iterations.

```
   1 F= -.74861239E+03 E0= -.74861239E+03  d E =-.490198E-26
   1 F= -.74868424E+03 E0= -.74868424E+03  d E =-.748684E+03
   2 F= -.74869213E+03 E0= -.74869213E+03  d E =-.748692E+03
   1 F= -.74869492E+03 E0= -.74869492E+03  d E =-.509016E-27
   1 F= -.74869512E+03 E0= -.74869512E+03  d E =-.807328E-27

       N       E                     dE             d eps       ncg     rms          rms(c)
...
DAV:   3    -0.748691460874E+03   -0.38733E-01   -0.57758E-01   680   0.464E+00    0.162E+00
DAV:   4    -0.748692570454E+03   -0.11096E-02   -0.13313E-01   680   0.262E+00    0.904E-01
DAV:   5    -0.748695807604E+03   -0.32371E-02   -0.48993E-02   792   0.875E-01    0.245E-01
DAV:   6    -0.748695094818E+03    0.71279E-03   -0.21039E-02   704   0.986E-01    0.160E-01
DAV:   7    -0.748695177043E+03   -0.82225E-04   -0.31817E-03   640   0.230E-01    0.846E-02
DAV:   8    -0.748695123087E+03    0.53956E-04   -0.53779E-04   504   0.151E-01
   1 F= -.74869512E+03 E0= -.74869512E+03  d E =-.807328E-27

  free  energy   TOTEN  =      -748.6951230873 eV
  energy  without entropy=     -748.6951230873  energy(sigma->0) =     -748.69512309
```

At this charge every ion could keep its nominal one. It started from PET-OMat's structure, slightly shaken. In 5 steps F fell by 0.08 eV, E0 ended at −748.6951 eV, and the largest force ended at 0.034 eV/Å. Its electrons are even in number, and this run had no unpaired spins. The last 1 of those steps, a run of their own, and the second sampling of k took 5 min of wall time on 16 CPU cores.

Its atoms are Na 1 to 14, Zn 15 to 43, As 44 to 57 and Se 58 to 71. These are the relaxed atoms nearest to the defect, and any others that moved far.

| Atom | From the defect (Å) | Offset x, y, z (Å) | Moved (Å) |
|---|---|---|---|
| Zn43 (the defect's) | 0.00 | 0.00 0.00 0.00 |  |
| Zn41 | 2.44 | 0.00 −0.01 2.44 | 0.83 |
| As56 | 2.48 | 0.00 0.00 −2.48 | 0.17 |
| As57 | 2.57 | −1.95 1.13 1.24 | 0.11 |
| As55 | 2.58 | 0.00 −2.26 1.24 | 0.11 |
| As47 | 2.59 | 1.97 1.13 1.24 | 0.09 |
| Na13 | 2.83 | −2.35 −1.36 −0.81 | 0.37 |
| Na5 | 2.85 | 0.02 2.73 −0.81 | 0.38 |
| Na3 | 2.85 | 2.37 −1.37 −0.81 | 0.39 |
| Zn36 | 3.84 | 0.00 −2.37 −3.02 | 0.03 |
| Zn40 | 3.84 | −2.06 1.20 −3.02 | 0.02 |
| Zn20 | 3.86 | 2.07 1.20 −3.02 | 0.02 |
| Zn17 | 4.34 | −1.99 3.53 1.56 | 0.07 |
| Zn21 | 4.35 | 4.06 −0.04 1.56 | 0.07 |

These pairs are much closer than any of their kind in the perfect crystal: Zn–Zn at 2.44 Å.

VASP's levels round the last filled one were these, in eV.

```
 k-point     1 :       0.1880   -0.1470   -0.3330
  band No.  band energies     occupation
    294       1.3349      2.00000
    295       1.3860      2.00000
    296       1.5551      2.00000
    297       1.7311      2.00000
    298       2.0828      2.00000
    299       2.3707      2.00000
    300       3.8978      0.00000
    301       4.2691      0.00000
    302       4.4118      0.00000
    303       4.4757      0.00000
    304       4.5845      0.00000
    305       4.6574      0.00000
```

The mean potential at the atoms differs from the perfect cell's so that −0.060 eV is added to each, and the perfect cell's highest filled level, 2.247 eV, is taken away. The shares are from VASP's projections on the atoms.

| Band | Level (eV) | Filling | Atoms spanned | Largest shares |
|---|---|---|---|---|
| 299 | 0.06 | 1.00 | 18.9 | As52 8%, As50 8%, As48 8% |
| 300 | 1.59 | 0.00 | 12.3 | Zn43 19%, Zn39 16%, As56 7% |

VASP's potentials at the atoms were these, in eV.

```
       1 -51.7639       2 -52.0006       3 -51.8112       4 -51.9727       5 -51.8045
       6 -51.9731       7 -51.6760       8 -51.9849       9 -51.7519      10 -51.9972
      11 -51.7590      12 -52.0038      13 -51.8084      14 -51.9750      15 -42.3729
      16 -42.0765      17 -42.2787      18 -42.4207      19 -42.3739      20 -42.1096
      21 -42.2696      22 -42.6849      23 -42.3605      24 -42.0711      25 -42.2558
      26 -42.4137      27 -42.3806      28 -42.0699      29 -42.2701      30 -42.4076
      31 -42.3600      32 -42.0698      33 -42.2502      34 -42.4041      35 -42.3567
      36 -42.1161      37 -42.2621      38 -42.6943      39 -42.6907      40 -42.1162
      41 -42.8677      42 -42.6960      43 -42.9290      44 -55.5056      45 -55.6721
      46 -55.5017      47 -56.0681      48 -55.5129      49 -55.6681      50 -55.5017
      51 -55.6624      52 -55.5129      53 -55.6747      54 -55.5178      55 -56.0795
      56 -56.0081      57 -56.0843      58 -59.9874      59 -60.0869      60 -60.0730
      61 -60.0784      62 -59.9916      63 -60.0737      64 -59.9927      65 -60.0821
      66 -59.9724      67 -60.0798      68 -60.0797      69 -60.0897      70 -60.0828
      71 -60.4089
```

The point-charge model gives +0.504 eV for the images. Beyond 5.42 Å the 36 far atoms' potentials differ from the model's by −0.007 V, with a scatter of 0.086 V. So E_corr = 0.504 − (+2)(−0.007) = +0.519 eV.

E_defect − E_perfect = −748.6951 − (−735.6855) = −13.010 eV.

With the second sampling of k the same atoms gave this.

```
   1 F= -.74882564E+03 E0= -.74882564E+03  d E =-.420608E-34
```

There the difference is −748.8256 − (−735.8194) = −13.006 eV. The error bar is √(0.003² + 0.172² + 0.001²), which is rounded to 0.17 eV.

Against the pure elements, with E_F = 0, E_f = −13.010 + (0.519) − (−8.558) + (+2)(2.231) = 0.53 ± 0.17 eV. It becomes 0.53 − (−0.30) = 0.83 eV when Se-rich and 0.53 − (0.00) = 0.53 eV when Se-poor.

##### Charge +1

VASP printed this energy after each step of the relaxation, in eV, and then these last iterations.

```
   1 F= -.74446530E+03 E0= -.74446530E+03  d E =-.196521E-17  mag=     1.0000
   1 F= -.74488872E+03 E0= -.74488872E+03  d E =-.744889E+03  mag=     1.0000
   2 F= -.74494065E+03 E0= -.74494065E+03  d E =-.744941E+03  mag=     1.0000
   3 F= -.74494973E+03 E0= -.74494973E+03  d E =-.744950E+03  mag=     1.0000
   1 F= -.74495346E+03 E0= -.74495346E+03  d E =-.500863E-29  mag=     1.0000
   1 F= -.74495337E+03 E0= -.74495337E+03  d E =-.132449E-33  mag=     1.0000

       N       E                     dE             d eps       ncg     rms          rms(c)
...
DAV:  11    -0.744950229460E+03    0.13470E-01   -0.30082E-01  1400   0.374E+00    0.791E-01
DAV:  12    -0.744954102816E+03   -0.38734E-02   -0.14708E-01  1552   0.142E+00    0.500E-01
DAV:  13    -0.744952494591E+03    0.16082E-02   -0.50056E-02  1416   0.111E+00    0.200E-01
DAV:  14    -0.744953379843E+03   -0.88525E-03   -0.75588E-03  1296   0.495E-01    0.133E-01
DAV:  15    -0.744953455964E+03   -0.76122E-04   -0.25458E-03  1248   0.244E-01    0.878E-02
DAV:  16    -0.744953374876E+03    0.81088E-04   -0.65298E-04  1080   0.133E-01
   1 F= -.74495337E+03 E0= -.74495337E+03  d E =-.132449E-33  mag=     1.0000

  free  energy   TOTEN  =      -744.9533748764 eV
  energy  without entropy=     -744.9533748764  energy(sigma->0) =     -744.95337488
```

It has 1 electron more than the nominal charges would give. It started from PET-OMat's structure, with the bonds round one or two ions bent to hold the extra charge, slightly shaken. In 6 steps F fell by 0.49 eV, E0 ended at −744.9534 eV, and the largest force ended at 0.032 eV/Å. The cell's moment is 1.00 μB. The last 1 of those steps, a run of their own, and the second sampling of k took 8 min of wall time on 16 CPU cores.

Its atoms are Na 1 to 14, Zn 15 to 43, As 44 to 57 and Se 58 to 71. These are the relaxed atoms nearest to the defect, and any others that moved far or hold much spin, with the moments that VASP found in their spheres.

| Atom | From the defect (Å) | Offset x, y, z (Å) | Moved (Å) | Moment (μB) |
|---|---|---|---|---|
| Zn43 (the defect's) | 0.00 | 0.00 0.00 0.00 |  | 0.16 |
| Zn41 | 2.47 | 0.02 −0.01 2.47 | 0.83 | 0.03 |
| As57 | 2.61 | −1.94 1.13 1.32 | 0.13 | 0.01 |
| As56 | 2.61 | 0.00 0.00 −2.61 | 0.03 | 0.04 |
| As55 | 2.62 | 0.01 −2.27 1.32 | 0.11 | 0.01 |
| As47 | 2.64 | 1.99 1.14 1.32 | 0.11 | 0.01 |
| Na3 | 2.80 | 2.33 −1.33 −0.79 | 0.33 | 0.00 |
| Na13 | 2.80 | −2.33 −1.35 −0.79 | 0.36 | 0.00 |
| Na5 | 2.81 | 0.00 2.69 −0.79 | 0.34 | 0.00 |
| Zn40 | 3.85 | −2.04 1.21 −3.03 | 0.02 | 0.00 |
| Zn20 | 3.85 | 2.07 1.19 −3.02 | 0.01 | 0.00 |
| Zn36 | 3.86 | 0.02 −2.36 −3.05 | 0.04 | 0.00 |
| Zn17 | 4.36 | −2.00 3.53 1.59 | 0.06 | 0.00 |
| Zn29 | 4.37 | −2.06 −3.51 1.60 | 0.06 | 0.00 |

These pairs are much closer than any of their kind in the perfect crystal: Zn–Zn at 2.47 Å and Na–Zn at 2.80 Å.

VASP's levels round the last filled one were these, in eV.

```
 spin component 1
 k-point     1 :       0.1880   -0.1470   -0.3330
  band No.  band energies     occupation
    295       1.3643      1.00000
    296       1.5203      1.00000
    297       1.6986      1.00000
    298       2.0826      1.00000
    299       2.3411      1.00000
    300       3.5754      1.00000
    301       4.2715      0.00000
    302       4.4082      0.00000
    303       4.4359      0.00000
    304       4.5515      0.00000
    305       4.6435      0.00000
    306       4.7450      0.00000
 spin component 2
 k-point     1 :       0.1880   -0.1470   -0.3330
  band No.  band energies     occupation
    294       1.3119      1.00000
    295       1.3720      1.00000
    296       1.5268      1.00000
    297       1.7078      1.00000
    298       2.0933      1.00000
    299       2.3484      1.00000
    300       3.9199      0.00000
    301       4.2999      0.00000
    302       4.4306      0.00000
    303       4.4761      0.00000
    304       4.5945      0.00000
    305       4.6584      0.00000
```

The mean potential at the atoms differs from the perfect cell's so that −0.059 eV is added to each, and the perfect cell's highest filled level, 2.247 eV, is taken away. The shares are from VASP's projections on the atoms.

| Spin | Band | Level (eV) | Filling | Atoms spanned | Largest shares |
|---|---|---|---|---|---|
| up | 300 | 1.27 | 1.00 | 10.3 | Zn43 23%, Zn39 15%, As56 8% |
| up | 301 | 1.97 | 0.00 | 32.7 | Zn34 6%, Se71 5%, Zn18 5% |
| down | 299 | 0.04 | 1.00 | 18.7 | As48 8%, As50 8%, As46 8% |
| down | 300 | 1.61 | 0.00 | 12.5 | Zn43 21%, Zn39 13%, As56 6% |

VASP's potentials at the atoms were these, in eV.

```
       1 -51.8764       2 -51.9612       3 -51.8473       4 -51.9821       5 -51.8365
       6 -51.9914       7 -51.8106       8 -51.9729       9 -51.8595      10 -51.9574
      11 -51.8625      12 -51.9643      13 -51.8479      14 -51.9895      15 -42.4090
      16 -42.1321      17 -42.2968      18 -42.4493      19 -42.4171      20 -42.1227
      21 -42.2914      22 -42.5948      23 -42.3951      24 -42.1182      25 -42.2818
      26 -42.4463      27 -42.4186      28 -42.1323      29 -42.2950      30 -42.4497
      31 -42.4046      32 -42.1364      33 -42.2791      34 -42.4492      35 -42.3952
      36 -42.1240      37 -42.2834      38 -42.5965      39 -42.2570      40 -42.1316
      41 -42.6796      42 -42.5923      43 -42.3594      44 -55.5615      45 -55.7131
      46 -55.5683      47 -55.9876      48 -55.5637      49 -55.7142      50 -55.5541
      51 -55.7137      52 -55.5750      53 -55.7330      54 -55.5751      55 -56.0015
      56 -55.7941      57 -56.0052      58 -60.0062      59 -60.0718      60 -59.9812
      61 -60.0761      62 -60.0064      63 -60.0760      64 -60.0152      65 -60.0752
      66 -59.9864      67 -60.0678      68 -59.9800      69 -60.0756      70 -59.9679
      71 -60.2936
```

The point-charge model gives +0.126 eV for the images. Beyond 5.42 Å the 36 far atoms' potentials differ from the model's by −0.049 V, with a scatter of 0.048 V. So E_corr = 0.126 − (+1)(−0.049) = +0.175 eV.

E_defect − E_perfect = −744.9534 − (−735.6855) = −9.268 eV.

With the second sampling of k the same atoms gave this.

```
   1 F= -.74507718E+03 E0= -.74507718E+03  d E =-.138505E-16  mag=     1.0000
```

There the difference is −745.0772 − (−735.8194) = −9.258 eV. The error bar is √(0.010² + 0.048² + 0.001²), which is rounded to 0.05 eV.

Against the pure elements, with E_F = 0, E_f = −9.268 + (0.175) − (−8.558) + (+1)(2.231) = 1.70 ± 0.05 eV. It becomes 1.70 − (−0.30) = 2.00 eV when Se-rich and 1.70 − (0.00) = 1.70 eV when Se-poor.

##### Charge 0

VASP printed this energy after each step of the relaxation, in eV, and then these last iterations.

```
   1 F= -.74071982E+03 E0= -.74071982E+03  d E =-.458253E-15
   1 F= -.74105322E+03 E0= -.74105322E+03  d E =-.741053E+03
   2 F= -.74116320E+03 E0= -.74116320E+03  d E =-.741163E+03
   3 F= -.74119685E+03 E0= -.74119685E+03  d E =-.741197E+03
   4 F= -.74122286E+03 E0= -.74122286E+03  d E =-.741223E+03
   5 F= -.74123544E+03 E0= -.74123544E+03  d E =-.741235E+03
   6 F= -.74124974E+03 E0= -.74124974E+03  d E =-.741250E+03
   7 F= -.74125637E+03 E0= -.74125637E+03  d E =-.741256E+03
   1 F= -.74125979E+03 E0= -.74125979E+03  d E =-.492767E-11
   1 F= -.74120019E+03 E0= -.74120019E+03  d E =-.421217E-32
   1 F= -.74126308E+03 E0= -.74126308E+03  d E =-.148281E-15
   1 F= -.74126329E+03 E0= -.74126329E+03  d E =-.133725E-20
   1 F= -.74126929E+03 E0= -.74126929E+03  d E =-.741269E+03
   2 F= -.74127085E+03 E0= -.74127085E+03  d E =-.741271E+03
   3 F= -.74127200E+03 E0= -.74127200E+03  d E =-.741272E+03
   4 F= -.74127167E+03 E0= -.74127167E+03  d E =-.741272E+03
   5 F= -.74127464E+03 E0= -.74127464E+03  d E =-.741275E+03
   1 F= -.74127528E+03 E0= -.74127528E+03  d E =-.356197E-23

       N       E                     dE             d eps       ncg     rms          rms(c)
DAV:   1    -0.741281955645E+03   -0.74128E+03   -0.21526E+00   648   0.297E+00    0.853E-01
DAV:   2    -0.741276737494E+03    0.52182E-02   -0.64124E-02   648   0.134E+00    0.424E-01
DAV:   3    -0.741274923949E+03    0.18135E-02   -0.14159E-02   664   0.438E-01    0.217E-01
DAV:   4    -0.741275177218E+03   -0.25327E-03   -0.69825E-03   720   0.453E-01    0.101E-01
DAV:   5    -0.741275288263E+03   -0.11105E-03   -0.14264E-03   624   0.152E-01    0.672E-02
DAV:   6    -0.741275281605E+03    0.66586E-05   -0.20353E-04   344   0.574E-02
   1 F= -.74127528E+03 E0= -.74127528E+03  d E =-.356197E-23

  free  energy   TOTEN  =      -741.2752816047 eV
  energy  without entropy=     -741.2752816047  energy(sigma->0) =     -741.27528160
```

It has 2 electrons more than the nominal charges would give. It started from PET-OMat's structure, slightly shaken. In 18 steps F fell by 0.56 eV, E0 ended at −741.2753 eV, and the largest force ended at 0.023 eV/Å. Its electrons are even in number, and this run had no unpaired spins. The last 7 of those steps, a run of their own, and the second sampling of k took 11 min of wall time on 16 CPU cores.

Its atoms are Na 1 to 14, Zn 15 to 43, As 44 to 57 and Se 58 to 71. These are the relaxed atoms nearest to the defect, and any others that moved far.

| Atom | From the defect (Å) | Offset x, y, z (Å) | Moved (Å) |
|---|---|---|---|
| Zn43 (the defect's) | 0.00 | 0.00 0.00 0.00 |  |
| Zn41 | 2.55 | −0.01 −0.01 2.55 | 0.74 |
| Na3 | 2.72 | 2.30 −1.33 −0.59 | 0.34 |
| Na5 | 2.73 | −0.01 2.66 −0.60 | 0.30 |
| Na13 | 2.73 | −2.31 −1.32 −0.60 | 0.29 |
| As57 | 2.74 | −1.98 1.13 1.52 | 0.15 |
| As55 | 2.76 | −0.02 −2.28 1.54 | 0.13 |
| As47 | 2.76 | 1.98 1.15 1.55 | 0.14 |
| As56 | 2.88 | −0.04 0.02 −2.88 | 0.42 |
| Zn20 | 3.63 | 2.02 1.20 −2.77 | 0.07 |
| Zn36 | 3.66 | −0.02 −2.34 −2.82 | 0.01 |
| Zn40 | 3.71 | −2.07 1.22 −2.82 | 0.01 |
| Zn17 | 4.44 | −2.04 3.51 1.78 | 0.06 |
| Zn21 | 4.45 | 4.05 −0.02 1.84 | 0.04 |
| Zn39 | 5.25 | −0.04 0.02 −5.25 | 0.33 |

These pairs are much closer than any of their kind in the perfect crystal: Zn–Zn at 2.55 Å, Na–Zn at 2.72 Å, Na–Zn at 2.73 Å and Na–Zn at 2.73 Å.

VASP's levels round the last filled one were these, in eV.

```
 k-point     1 :       0.1880   -0.1470   -0.3330
  band No.  band energies     occupation
    295       1.3943      2.00000
    296       1.4718      2.00000
    297       1.6886      2.00000
    298       2.1387      2.00000
    299       2.2917      2.00000
    300       3.3710      2.00000
    301       4.2786      0.00000
    302       4.3991      0.00000
    303       4.4204      0.00000
    304       4.5516      0.00000
    305       4.6237      0.00000
    306       4.7289      0.00000
```

The mean potential at the atoms differs from the perfect cell's so that −0.058 eV is added to each, and the perfect cell's highest filled level, 2.247 eV, is taken away. The shares are from VASP's projections on the atoms.

| Band | Level (eV) | Filling | Atoms spanned | Largest shares |
|---|---|---|---|---|
| 300 | 1.07 | 1.00 | 9 | Zn43 27%, Zn39 11%, As56 10% |
| 301 | 1.97 | 0.00 | 37.5 | Zn34 5%, Zn18 4%, Zn31 4% |

E_defect − E_perfect = −741.2753 − (−735.6855) = −5.590 eV.

With the second sampling of k the same atoms gave this.

```
   1 F= -.74138510E+03 E0= -.74138510E+03  d E =-.593412E-12
```

There the difference is −741.3851 − (−735.8194) = −5.566 eV. The error bar is √(0.024² + 0.000²), which is rounded to 0.03 eV.

Against the pure elements, with E_F = 0, E_f = −5.590 − (−8.558) = 2.97 ± 0.03 eV. It becomes 2.97 − (−0.30) = 3.27 eV when Se-rich and 2.97 − (0.00) = 2.97 eV when Se-poor.

##### Its transition levels

Its lowest states cross where E_F = (1.70 − (0.53))/1 = 1.17 eV, from +2 to +1 and E_F = (2.97 − (1.70))/1 = 1.27 eV, from +1 to 0.

#### The Zn-on-Na antisite, on site Na1

##### Charge +1

VASP printed this energy after each step of the relaxation, in eV, and then these last iterations.

```
   1 F= -.74086456E+03 E0= -.74086456E+03  d E =-.177586E-30
   1 F= -.74109450E+03 E0= -.74109450E+03  d E =-.741094E+03
   2 F= -.74112582E+03 E0= -.74112582E+03  d E =-.741126E+03
   3 F= -.74113905E+03 E0= -.74113905E+03  d E =-.741139E+03
   4 F= -.74114600E+03 E0= -.74114600E+03  d E =-.741146E+03
   1 F= -.74115210E+03 E0= -.74115210E+03  d E =-.115291E-14
   1 F= -.74115236E+03 E0= -.74115236E+03  d E =-.103075E-18
   1 F= -.74115654E+03 E0= -.74115654E+03  d E =-.741157E+03
   2 F= -.74115706E+03 E0= -.74115706E+03  d E =-.741157E+03
   3 F= -.74115940E+03 E0= -.74115940E+03  d E =-.741159E+03
   1 F= -.74115994E+03 E0= -.74115994E+03  d E =-.105108E-12

       N       E                     dE             d eps       ncg     rms          rms(c)
DAV:   1    -0.741167842530E+03   -0.74117E+03   -0.14940E+00   656   0.323E+00    0.776E-01
DAV:   2    -0.741162760018E+03    0.50825E-02   -0.84850E-02   628   0.151E+00    0.380E-01
DAV:   3    -0.741159715072E+03    0.30449E-02   -0.19268E-02   680   0.365E-01    0.202E-01
DAV:   4    -0.741159680959E+03    0.34113E-04   -0.10592E-02   576   0.475E-01    0.104E-01
DAV:   5    -0.741159980105E+03   -0.29915E-03   -0.41372E-03   608   0.188E-01    0.889E-02
DAV:   6    -0.741159938091E+03    0.42014E-04   -0.32346E-04   408   0.191E-01
   1 F= -.74115994E+03 E0= -.74115994E+03  d E =-.105108E-12

  free  energy   TOTEN  =      -741.1599380906 eV
  energy  without entropy=     -741.1599380906  energy(sigma->0) =     -741.15993809
```

At this charge every ion could keep its nominal one. It started from the perfect crystal's positions, slightly shaken. In 11 steps F fell by 0.30 eV, E0 ended at −741.1599 eV, and the largest force ended at 0.018 eV/Å. Its electrons are even in number, and this run had no unpaired spins. The last 5 of those steps, a run of their own, and the second sampling of k took 10 min of wall time on 16 CPU cores.

Its atoms are Na 1 to 13, Zn 14 to 42, As 43 to 56 and Se 57 to 70. These are the relaxed atoms nearest to the defect, and any others that moved far.

| Atom | From the defect (Å) | Offset x, y, z (Å) | Moved (Å) |
|---|---|---|---|
| Zn38 (the defect's) | 0.00 | 0.00 0.00 0.00 | 0.01 |
| As56 | 2.92 | 0.02 2.28 1.82 | 0.15 |
| As54 | 2.92 | 1.97 −1.16 1.82 | 0.15 |
| As49 | 2.92 | −0.02 −2.28 −1.82 | 0.15 |
| As51 | 2.94 | −1.99 1.16 −1.82 | 0.14 |
| As55 | 2.94 | 1.99 1.15 −1.83 | 0.13 |
| As50 | 2.95 | −2.00 −1.15 1.83 | 0.13 |
| Zn32 | 3.35 | −2.08 1.19 2.34 | 0.03 |
| Zn35 | 3.35 | 2.07 −1.18 −2.36 | 0.04 |
| Zn27 | 3.36 | −2.09 −1.17 −2.35 | 0.05 |
| Zn41 | 3.37 | 2.09 1.17 2.37 | 0.07 |
| Zn40 | 3.37 | 0.02 2.42 −2.35 | 0.05 |
| Zn28 | 3.37 | −0.04 −2.41 2.35 | 0.05 |
| Na3 | 4.11 | 4.11 −0.02 −0.02 | 0.04 |

VASP's levels round the last filled one were these, in eV.

```
 k-point     1 :       0.1880   -0.1470   -0.3330
  band No.  band energies     occupation
    291       1.2546      2.00000
    292       1.3370      2.00000
    293       1.4322      2.00000
    294       1.6234      2.00000
    295       2.0729      2.00000
    296       2.2384      2.00000
    297       3.1437      0.00000
    298       4.2141      0.00000
    299       4.3636      0.00000
    300       4.4740      0.00000
    301       4.6007      0.00000
    302       4.6172      0.00000
```

The mean potential at the atoms differs from the perfect cell's so that +0.010 eV is added to each, and the perfect cell's highest filled level, 2.247 eV, is taken away. The shares are from VASP's projections on the atoms.

| Band | Level (eV) | Filling | Atoms spanned | Largest shares |
|---|---|---|---|---|
| 296 | 0.00 | 1.00 | 29.2 | As54 5%, As51 5%, As56 5% |
| 297 | 0.91 | 0.00 | 7.1 | Zn38 36%, As51 3%, As54 3% |

VASP's potentials at the atoms were these, in eV.

```
       1 -51.8389       2 -52.1473       3 -51.8243       4 -52.1464       5 -51.8221
       6 -52.1519       7 -51.8247       8 -52.1463       9 -51.8230      10 -52.1380
      11 -51.8334      12 -52.1508      13 -52.1333      14 -42.4872      15 -42.2628
      16 -42.3027      17 -42.4563      18 -42.4841      19 -42.2853      20 -42.2828
      21 -42.4851      22 -42.4545      23 -42.3031      24 -42.2636      25 -42.4875
      26 -42.5783      27 -42.3010      28 -42.3051      29 -42.5708      30 -42.5706
      31 -42.2959      32 -42.3101      33 -42.4852      34 -42.4835      35 -42.3087
      36 -42.2982      37 -42.5817      38 -42.8324      39 -42.5685      40 -42.3085
      41 -42.2986      42 -42.5815      43 -55.7268      44 -55.7064      45 -55.7188
      46 -55.7181      47 -55.7031      48 -55.7263      49 -55.8731      50 -55.8547
      51 -55.8772      52 -55.7309      53 -55.7220      54 -55.8813      55 -55.8551
      56 -55.8757      57 -60.0814      58 -60.1007      59 -60.0939      60 -60.1070
      61 -60.0952      62 -60.0880      63 -60.1340      64 -60.1449      65 -60.0918
      66 -60.1416      67 -60.1310      68 -60.0984      69 -60.1363      70 -60.1437
```

The point-charge model gives +0.126 eV for the images. Beyond 5.42 Å the 33 far atoms' potentials differ from the model's by +0.052 V, with a scatter of 0.041 V. So E_corr = 0.126 − (+1)(0.052) = +0.074 eV.

E_defect − E_perfect = −741.1599 − (−735.6855) = −5.474 eV.

With the second sampling of k the same atoms gave this.

```
   1 F= -.74127303E+03 E0= -.74127303E+03  d E =-.101352E-28
```

There the difference is −741.2730 − (−735.8194) = −5.454 eV. The error bar is √(0.021² + 0.041² + 0.001²), which is rounded to 0.05 eV.

Against the pure elements, with E_F = 0, E_f = −5.474 + (0.074) + (−3.274) − (−8.558) + (+1)(2.231) = 2.11 ± 0.05 eV. It becomes 2.11 + (−1.31) − (−0.30) = 1.11 eV when Se-rich and 2.11 + (−1.04) − (0.00) = 1.08 eV when Se-poor.

##### Charge 0

VASP printed this energy after each step of the relaxation, in eV, and then these last iterations.

```
   1 F= -.73804225E+03 E0= -.73804225E+03  d E =-.308095E-12  mag=     1.0000
   1 F= -.73810548E+03 E0= -.73810548E+03  d E =-.738105E+03  mag=     1.0000
   2 F= -.73812088E+03 E0= -.73812088E+03  d E =-.738121E+03  mag=     1.0000
   1 F= -.73812749E+03 E0= -.73812749E+03  d E =-.544550E-11  mag=     1.0000
   1 F= -.73812747E+03 E0= -.73812747E+03  d E =-.961008E-17  mag=     1.0000
   1 F= -.73813059E+03 E0= -.73813059E+03  d E =-.738131E+03  mag=     1.0000
   2 F= -.73813467E+03 E0= -.73813467E+03  d E =-.738135E+03  mag=     1.0000
   3 F= -.73813081E+03 E0= -.73813081E+03  d E =-.738131E+03  mag=     1.0000
   4 F= -.73814120E+03 E0= -.73814120E+03  d E =-.738141E+03  mag=     1.0000
   5 F= -.73813581E+03 E0= -.73813581E+03  d E =-.738136E+03  mag=     1.0000
   6 F= -.73814715E+03 E0= -.73814715E+03  d E =-.738147E+03  mag=     1.0000
   7 F= -.73814792E+03 E0= -.73814792E+03  d E =-.738148E+03  mag=     1.0000
   1 F= -.73814841E+03 E0= -.73814841E+03  d E =-.214518E-16  mag=     1.0000

       N       E                     dE             d eps       ncg     rms          rms(c)
DAV:   1    -0.738168300790E+03   -0.73817E+03   -0.41801E+00  1296   0.445E+00    0.122E+00
DAV:   2    -0.738152765676E+03    0.15535E-01   -0.13798E-01  1280   0.194E+00    0.581E-01
DAV:   3    -0.738147751489E+03    0.50142E-02   -0.30087E-02  1376   0.718E-01    0.301E-01
DAV:   4    -0.738148013308E+03   -0.26182E-03   -0.17848E-02  1360   0.599E-01    0.146E-01
DAV:   5    -0.738148411489E+03   -0.39818E-03   -0.41330E-03  1248   0.246E-01    0.106E-01
DAV:   6    -0.738148412517E+03   -0.10277E-05   -0.71162E-04  1168   0.120E-01
   1 F= -.73814841E+03 E0= -.73814841E+03  d E =-.214518E-16  mag=     1.0000

  free  energy   TOTEN  =      -738.1484125168 eV
  energy  without entropy=     -738.1484125168  energy(sigma->0) =     -738.14841252
```

It has 1 electron more than the nominal charges would give. It started from PET-OMat's structure, slightly shaken. In 13 steps F fell by 0.11 eV, E0 ended at −738.1484 eV, and the largest force ended at 0.022 eV/Å. The cell's moment is 1.00 μB. The last 9 of those steps, a run of their own, and the second sampling of k took 19 min of wall time on 16 CPU cores.

Its atoms are Na 1 to 13, Zn 14 to 42, As 43 to 56 and Se 57 to 70. These are the relaxed atoms nearest to the defect, and any others that moved far or hold much spin, with the moments that VASP found in their spheres.

| Atom | From the defect (Å) | Offset x, y, z (Å) | Moved (Å) | Moment (μB) |
|---|---|---|---|---|
| Zn38 (the defect's) | 0.00 | 0.00 0.00 0.00 | 0.00 | 0.27 |
| As55 | 3.00 | 2.02 1.17 −1.88 | 0.07 | 0.01 |
| As50 | 3.00 | −2.02 −1.17 1.88 | 0.07 | 0.01 |
| As56 | 3.00 | 0.01 2.34 1.88 | 0.07 | 0.01 |
| As54 | 3.01 | 2.03 −1.17 1.88 | 0.06 | 0.02 |
| As51 | 3.01 | −2.04 1.16 −1.89 | 0.06 | 0.02 |
| As49 | 3.01 | −0.01 −2.35 −1.89 | 0.06 | 0.01 |
| Zn40 | 3.31 | 0.00 2.38 −2.30 | 0.03 | 0.00 |
| Zn41 | 3.31 | 2.05 1.17 2.32 | 0.02 | 0.01 |
| Zn32 | 3.31 | −2.06 1.18 2.31 | 0.02 | 0.01 |
| Zn35 | 3.32 | 2.06 −1.19 −2.32 | 0.01 | 0.01 |
| Zn27 | 3.32 | −2.05 −1.19 −2.32 | 0.01 | 0.01 |
| Zn28 | 3.33 | 0.00 −2.39 2.32 | 0.01 | 0.00 |
| Na11 | 4.09 | 2.05 −3.55 0.00 | 0.01 | 0.00 |

VASP's levels round the last filled one were these, in eV.

```
 spin component 1
 k-point     1 :       0.1880   -0.1470   -0.3330
  band No.  band energies     occupation
    292       1.3101      1.00000
    293       1.3906      1.00000
    294       1.6099      1.00000
    295       2.0684      1.00000
    296       2.2224      1.00000
    297       2.8973      1.00000
    298       4.2042      0.00000
    299       4.3601      0.00000
    300       4.4588      0.00000
    301       4.5855      0.00000
    302       4.5943      0.00000
    303       4.6638      0.00000
 spin component 2
 k-point     1 :       0.1880   -0.1470   -0.3330
  band No.  band energies     occupation
    291       1.2382      1.00000
    292       1.3231      1.00000
    293       1.4032      1.00000
    294       1.6224      1.00000
    295       2.0819      1.00000
    296       2.2352      1.00000
    297       3.3227      0.00000
    298       4.2168      0.00000
    299       4.3689      0.00000
    300       4.4685      0.00000
    301       4.5965      0.00000
    302       4.6142      0.00000
```

The mean potential at the atoms differs from the perfect cell's so that +0.014 eV is added to each, and the perfect cell's highest filled level, 2.247 eV, is taken away. The shares are from VASP's projections on the atoms.

| Spin | Band | Level (eV) | Filling | Atoms spanned | Largest shares |
|---|---|---|---|---|---|
| up | 297 | 0.66 | 1.00 | 6.9 | Zn38 37%, As51 3%, As54 3% |
| up | 298 | 1.97 | 0.00 | 36.8 | Zn17 4%, Zn22 4%, Zn25 4% |
| down | 296 | 0.00 | 1.00 | 29.3 | As48 5%, As54 5%, As46 4% |
| down | 297 | 1.09 | 0.00 | 6.5 | Zn38 38%, As51 3%, As54 3% |

E_defect − E_perfect = −738.1484 − (−735.6855) = −2.463 eV.

With the second sampling of k the same atoms gave this.

```
   1 F= -.73828205E+03 E0= -.73828205E+03  d E =-.274691E-32  mag=     1.0000
```

There the difference is −738.2821 − (−735.8194) = −2.463 eV. The error bar is √(0.000² + 0.001²), which is rounded to 0.01 eV.

Against the pure elements, with E_F = 0, E_f = −2.463 + (−3.274) − (−8.558) = 2.82 ± 0.01 eV. It becomes 2.82 + (−1.31) − (−0.30) = 1.81 eV when Se-rich and 2.82 + (−1.04) − (0.00) = 1.78 eV when Se-poor.

##### Charge −1

VASP printed this energy after each step of the relaxation, in eV, and then these last iterations.

```
   1 F= -.73481837E+03 E0= -.73481837E+03  d E =-.297541E-33
   1 F= -.73493743E+03 E0= -.73493743E+03  d E =-.734937E+03
   2 F= -.73496446E+03 E0= -.73496446E+03  d E =-.734964E+03
   3 F= -.73497202E+03 E0= -.73497202E+03  d E =-.734972E+03
   4 F= -.73497767E+03 E0= -.73497767E+03  d E =-.734978E+03
   5 F= -.73498033E+03 E0= -.73498033E+03  d E =-.734980E+03
   6 F= -.73498269E+03 E0= -.73498269E+03  d E =-.734983E+03
   1 F= -.73498382E+03 E0= -.73498382E+03  d E =-.141543E-15

       N       E                     dE             d eps       ncg     rms          rms(c)
...
DAV:   3    -0.734977501105E+03    0.23108E-01   -0.19057E-01   720   0.116E+00    0.393E-01
DAV:   4    -0.734984236312E+03   -0.67352E-02   -0.80710E-02   675   0.806E-01    0.279E-01
DAV:   5    -0.734983881037E+03    0.35528E-03   -0.72209E-03   750   0.836E-01    0.139E-01
DAV:   6    -0.734983719921E+03    0.16112E-03   -0.29206E-03   705   0.389E-01    0.955E-02
DAV:   7    -0.734983814648E+03   -0.94727E-04   -0.19919E-03   660   0.340E-01    0.433E-02
DAV:   8    -0.734983820086E+03   -0.54382E-05   -0.26711E-04   405   0.505E-02
   1 F= -.73498382E+03 E0= -.73498382E+03  d E =-.141543E-15

  free  energy   TOTEN  =      -734.9838200863 eV
  energy  without entropy=     -734.9838200863  energy(sigma->0) =     -734.98382009
```

It has 2 electrons more than the nominal charges would give. It started from the perfect crystal's positions, slightly shaken. In 8 steps F fell by 0.17 eV, E0 ended at −734.9838 eV, and the largest force ended at 0.025 eV/Å. Its electrons are even in number, and this run had no unpaired spins. The relaxation and the second sampling of k took 3 min of wall time on 60 CPU cores.

Its atoms are Na 1 to 13, Zn 14 to 42, As 43 to 56 and Se 57 to 70. These are the relaxed atoms nearest to the defect, and any others that moved far.

| Atom | From the defect (Å) | Offset x, y, z (Å) | Moved (Å) |
|---|---|---|---|
| Zn38 (the defect's) | 0.00 | 0.00 0.00 0.00 | 0.00 |
| As50 | 3.06 | −2.06 −1.19 1.93 | 0.02 |
| As55 | 3.07 | 2.06 1.19 −1.94 | 0.01 |
| As56 | 3.10 | 0.00 2.38 1.97 | 0.04 |
| As49 | 3.10 | −0.01 −2.39 −1.98 | 0.04 |
| As54 | 3.12 | 2.09 −1.20 1.98 | 0.06 |
| As51 | 3.12 | −2.09 1.20 −1.98 | 0.06 |
| Zn41 | 3.23 | 2.02 1.15 2.24 | 0.09 |
| Zn27 | 3.23 | −2.03 −1.15 −2.24 | 0.09 |
| Zn35 | 3.24 | 2.02 −1.17 −2.25 | 0.08 |
| Zn40 | 3.25 | 0.00 2.34 −2.25 | 0.09 |
| Zn32 | 3.25 | −2.03 1.16 2.25 | 0.08 |
| Zn28 | 3.25 | 0.00 −2.34 2.25 | 0.08 |
| Na11 | 4.08 | 2.04 −3.54 0.00 | 0.01 |

VASP's levels round the last filled one were these, in eV.

```
 k-point     1 :       0.1880   -0.1470   -0.3330
  band No.  band energies     occupation
    292       1.3091      2.00000
    293       1.3744      2.00000
    294       1.6139      2.00000
    295       2.0737      2.00000
    296       2.2146      2.00000
    297       3.0628      2.00000
    298       4.1952      0.00000
    299       4.3535      0.00000
    300       4.4379      0.00000
    301       4.5736      0.00000
    302       4.5886      0.00000
    303       4.6495      0.00000
```

The mean potential at the atoms differs from the perfect cell's so that +0.024 eV is added to each, and the perfect cell's highest filled level, 2.247 eV, is taken away. The shares are from VASP's projections on the atoms.

| Band | Level (eV) | Filling | Atoms spanned | Largest shares |
|---|---|---|---|---|
| 297 | 0.84 | 1.00 | 6.1 | Zn38 39%, As51 3%, As54 3% |
| 298 | 1.97 | 0.00 | 37.2 | Zn17 4%, Zn22 4%, Zn25 4% |

VASP's potentials at the atoms were these, in eV.

```
       1 -52.0123       2 -52.1542       3 -52.0231       4 -52.1438       5 -52.0112
       6 -52.1501       7 -52.0086       8 -52.1527       9 -52.0239      10 -52.1403
      11 -52.0103      12 -52.1535      13 -52.1833      14 -42.5672      15 -42.3403
      16 -42.3102      17 -42.5674      18 -42.5628      19 -42.3047      20 -42.3058
      21 -42.5637      22 -42.5658      23 -42.3129      24 -42.3388      25 -42.5674
      26 -42.4876      27 -42.2700      28 -42.2839      29 -42.5053      30 -42.4881
      31 -42.3222      32 -42.2736      33 -42.5732      34 -42.5704      35 -42.2765
      36 -42.3244      37 -42.4964      38 -41.0036      39 -42.4987      40 -42.2873
      41 -42.2755      42 -42.4908      43 -55.7698      44 -55.7843      45 -55.7612
      46 -55.7663      47 -55.7834      48 -55.7690      49 -55.7363      50 -55.7534
      51 -55.7229      52 -55.7781      53 -55.7743      54 -55.7296      55 -55.7484
      56 -55.7410      57 -60.1248      58 -60.1048      59 -60.1015      60 -60.1064
      61 -60.0986      62 -60.1296      63 -60.0847      64 -60.0928      65 -60.0879
      66 -60.0949      67 -60.0910      68 -60.0985      69 -60.0909      70 -60.0928
```

The point-charge model gives +0.126 eV for the images. Beyond 5.42 Å the 33 far atoms' potentials differ from the model's by −0.034 V, with a scatter of 0.036 V. So E_corr = 0.126 − (−1)(−0.034) = +0.092 eV.

E_defect − E_perfect = −734.9838 − (−735.6855) = 0.702 eV.

With the second sampling of k the same atoms gave this.

```
   1 F= -.73510476E+03 E0= -.73510476E+03  d E =-.115113E-14
```

There the difference is −735.1048 − (−735.8194) = 0.715 eV. The error bar is √(0.013² + 0.036² + 0.001²), which is rounded to 0.04 eV.

Against the pure elements, with E_F = 0, E_f = 0.702 + (0.092) + (−3.274) − (−8.558) + (−1)(2.231) = 3.85 ± 0.04 eV. It becomes 3.85 + (−1.31) − (−0.30) = 2.84 eV when Se-rich and 3.85 + (−1.04) − (0.00) = 2.81 eV when Se-poor.

##### Its transition levels

Its lowest states cross where E_F = (2.82 − (2.11))/1 = 0.71 eV, from +1 to 0 and E_F = (3.85 − (2.82))/1 = 1.03 eV, from 0 to −1.

#### The Zn-on-As antisite, on site As1

##### Charge +1, from the atoms of charge 0

VASP printed this energy after each step of the relaxation, in eV, and then these last iterations.

```
   1 F= -.72885219E+03 E0= -.72885039E+03  d E =-.359533E-02
   1 F= -.72898579E+03 E0= -.72898579E+03  d E =-.728986E+03
   2 F= -.72906149E+03 E0= -.72906149E+03  d E =-.729061E+03
   3 F= -.72909548E+03 E0= -.72909548E+03  d E =-.729095E+03
   4 F= -.72911746E+03 E0= -.72911746E+03  d E =-.729117E+03
   5 F= -.72913122E+03 E0= -.72913122E+03  d E =-.729131E+03
   6 F= -.72914090E+03 E0= -.72914090E+03  d E =-.729141E+03
   7 F= -.72919520E+03 E0= -.72919520E+03  d E =-.729195E+03
   8 F= -.72926819E+03 E0= -.72926819E+03  d E =-.729268E+03
   9 F= -.72934467E+03 E0= -.72934467E+03  d E =-.729345E+03
  10 F= -.72940504E+03 E0= -.72940504E+03  d E =-.729405E+03
  11 F= -.72947162E+03 E0= -.72947162E+03  d E =-.729472E+03
  12 F= -.72950638E+03 E0= -.72950638E+03  d E =-.729506E+03
  13 F= -.72952699E+03 E0= -.72952699E+03  d E =-.729527E+03
  14 F= -.72954076E+03 E0= -.72954076E+03  d E =-.729541E+03
  15 F= -.72953060E+03 E0= -.72953060E+03  d E =-.729531E+03
  16 F= -.72955171E+03 E0= -.72955171E+03  d E =-.729552E+03
  17 F= -.72955699E+03 E0= -.72955699E+03  d E =-.729557E+03
  18 F= -.72955866E+03 E0= -.72955866E+03  d E =-.729559E+03
  19 F= -.72956200E+03 E0= -.72956200E+03  d E =-.729562E+03
  20 F= -.72956337E+03 E0= -.72956337E+03  d E =-.729563E+03
   1 F= -.72956467E+03 E0= -.72956467E+03  d E =-.867085E-13

       N       E                     dE             d eps       ncg     rms          rms(c)
DAV:   1    -0.729580080556E+03   -0.72958E+03   -0.23656E+00   656   0.369E+00    0.929E-01
DAV:   2    -0.729567796338E+03    0.12284E-01   -0.11928E-01   640   0.187E+00    0.462E-01
DAV:   3    -0.729563357284E+03    0.44391E-02   -0.36459E-02   672   0.487E-01    0.238E-01
DAV:   4    -0.729564613925E+03   -0.12566E-02   -0.16963E-02   680   0.458E-01    0.135E-01
DAV:   5    -0.729564678062E+03   -0.64137E-04   -0.25938E-03   648   0.251E-01    0.939E-02
DAV:   6    -0.729564666595E+03    0.11467E-04   -0.75015E-04   544   0.183E-01
   1 F= -.72956467E+03 E0= -.72956467E+03  d E =-.867085E-13

  free  energy   TOTEN  =      -729.56466660 eV
  energy  without entropy=     -729.56466660  energy(sigma->0) =     -729.56466660
```

It started from an earlier relaxed structure of charge 0, whose atoms had ended in other places. In 22 steps F fell by 0.71 eV, E0 ended at −729.5647 eV, and the largest force ended at 0.020 eV/Å. Its electrons are even in number, and this run had no unpaired spins. The relaxation and the second sampling of k took 25 min of wall time on 16 CPU cores.

Its atoms are Na 1 to 14, Zn 15 to 43, As 44 to 56 and Se 57 to 70. These are the relaxed atoms nearest to the defect, and any others that moved far.

| Atom | From the defect (Å) | Offset x, y, z (Å) | Moved (Å) |
|---|---|---|---|
| Zn43 (the defect's) | 0.00 | 0.00 0.00 0.00 | 0.29 |
| Zn20 | 2.33 | 2.00 1.11 0.43 | 0.70 |
| Zn39 | 2.50 | −0.54 −0.24 −2.43 | 0.35 |
| Zn40 | 2.54 | −2.23 0.97 −0.74 | 0.51 |
| Zn36 | 2.59 | −0.27 −2.47 −0.74 | 0.49 |
| Na3 | 3.18 | 1.91 −1.30 2.18 | 0.15 |
| Na5 | 3.19 | −0.19 2.33 2.17 | 0.14 |
| Na13 | 3.41 | −2.32 −1.30 2.14 | 0.07 |
| Se59 | 3.61 | 1.63 0.97 −3.07 | 0.31 |
| As54 | 3.90 | 1.80 −3.46 0.10 | 0.20 |
| As44 | 3.93 | −2.14 3.30 0.08 | 0.22 |
| As48 | 4.01 | 1.92 3.52 0.23 | 0.15 |
| As46 | 4.05 | 4.04 −0.16 0.22 | 0.21 |
| As50 | 4.21 | −2.22 −3.58 0.10 | 0.11 |

These pairs are much closer than any of their kind in the perfect crystal: Zn–Zn at 2.33 Å, Zn–Zn at 2.50 Å, Zn–Zn at 2.54 Å and Zn–Zn at 2.59 Å.

VASP's levels round the last filled one were these, in eV.

```
 k-point     1 :       0.1880   -0.1470   -0.3330
  band No.  band energies     occupation
    292       1.3492      2.00000
    293       1.3854      2.00000
    294       1.4810      2.00000
    295       1.5613      2.00000
    296       2.0167      2.00000
    297       2.2082      2.00000
    298       3.3391      0.00000
    299       3.5082      0.00000
    300       4.1079      0.00000
    301       4.3450      0.00000
    302       4.4114      0.00000
    303       4.5448      0.00000
```

The mean potential at the atoms differs from the perfect cell's so that +0.064 eV is added to each, and the perfect cell's highest filled level, 2.247 eV, is taken away. The shares are from VASP's projections on the atoms.

| Band | Level (eV) | Filling | Atoms spanned | Largest shares |
|---|---|---|---|---|
| 297 | 0.02 | 1.00 | 15 | As51 9%, As53 9%, As45 9% |
| 298 | 1.16 | 0.00 | 11.5 | Zn43 16%, Zn36 14%, Zn40 12% |
| 299 | 1.32 | 0.00 | 10.9 | Zn43 23%, Zn39 10%, Se59 9% |

VASP's potentials at the atoms were these, in eV.

```
       1 -51.9654       2 -52.0942       3 -51.8014       4 -52.1464       5 -51.8433
       6 -52.1367       7 -51.9241       8 -52.1344       9 -51.9413      10 -52.2116
      11 -51.8605      12 -52.0898      13 -52.1254      14 -52.1415      15 -42.6817
      16 -42.4903      17 -42.2410      18 -42.4708      19 -42.5472      20 -42.3799
      21 -42.2290      22 -42.4730      23 -42.5572      24 -42.5062      25 -42.2240
      26 -42.4790      27 -42.6942      28 -42.3770      29 -42.2281      30 -42.4847
      31 -42.6676      32 -42.5051      33 -42.2277      34 -42.4799      35 -42.7335
      36 -42.6781      37 -42.2313      38 -42.4899      39 -42.8471      40 -42.6309
      41 -42.2470      42 -42.4816      43 -42.5810      44 -56.0905      45 -55.6735
      46 -55.8785      47 -55.7199      48 -55.9330      49 -55.6767      50 -55.9842
      51 -55.6491      52 -55.9927      53 -55.6659      54 -56.0821      55 -55.7017
      56 -55.6966      57 -60.2319      58 -60.0693      59 -60.2170      60 -60.0767
      61 -60.2273      62 -60.0676      63 -60.2173      64 -60.0766      65 -60.2428
      66 -60.0770      67 -60.4075      68 -60.0772      69 -60.3655      70 -60.0744
```

The point-charge model gives +0.126 eV for the images. Beyond 5.42 Å the 37 far atoms' potentials differ from the model's by +0.049 V, with a scatter of 0.059 V. So E_corr = 0.126 − (+1)(0.049) = +0.077 eV.

E_defect − E_perfect = −729.5647 − (−735.6855) = 6.121 eV.

With the second sampling of k the same atoms gave this.

```
   1 F= -.72909101E+03 E0= -.72909101E+03  d E =-.835143E-30
```

There the difference is −729.0910 − (−735.8194) = 6.728 eV. The error bar is √(0.608² + 0.059² + 0.001²), which is rounded to 0.61 eV.

Against the pure elements, with E_F = 0, E_f = 6.121 + (0.077) − (−8.558) + (−14.594) + (+1)(2.231) = 2.39 ± 0.61 eV. It becomes 2.39 − (−0.30) + (−0.14) = 2.55 eV when Se-rich and 2.39 − (0.00) + (−0.56) = 1.83 eV when Se-poor.

##### Charge +1, another start

VASP printed this energy after each step of the relaxation, in eV, and then these last iterations.

```
   1 F= -.72845428E+03 E0= -.72845427E+03  d E =-.768147E-05
   1 F= -.72874287E+03 E0= -.72874287E+03  d E =-.728743E+03
   2 F= -.72887984E+03 E0= -.72887984E+03  d E =-.728880E+03
   3 F= -.72893865E+03 E0= -.72893865E+03  d E =-.728939E+03
   4 F= -.72900943E+03 E0= -.72900943E+03  d E =-.729009E+03
   5 F= -.72909745E+03 E0= -.72909745E+03  d E =-.729097E+03
   6 F= -.72926890E+03 E0= -.72926890E+03  d E =-.729269E+03
   7 F= -.72932402E+03 E0= -.72932402E+03  d E =-.729324E+03
   8 F= -.72935282E+03 E0= -.72935282E+03  d E =-.729353E+03
   9 F= -.72936158E+03 E0= -.72936158E+03  d E =-.729362E+03
  10 F= -.72936505E+03 E0= -.72936505E+03  d E =-.729365E+03
  11 F= -.72936994E+03 E0= -.72936994E+03  d E =-.729370E+03
  12 F= -.72937376E+03 E0= -.72937376E+03  d E =-.729374E+03
  13 F= -.72937634E+03 E0= -.72937634E+03  d E =-.729376E+03
  14 F= -.72937823E+03 E0= -.72937823E+03  d E =-.729378E+03
  15 F= -.72938388E+03 E0= -.72938388E+03  d E =-.729384E+03
  16 F= -.72938939E+03 E0= -.72938939E+03  d E =-.729389E+03
  17 F= -.72939246E+03 E0= -.72939246E+03  d E =-.729392E+03
  18 F= -.72939548E+03 E0= -.72939548E+03  d E =-.729395E+03
  19 F= -.72939876E+03 E0= -.72939876E+03  d E =-.729399E+03
  20 F= -.72939560E+03 E0= -.72939560E+03  d E =-.729396E+03
  21 F= -.72940341E+03 E0= -.72940341E+03  d E =-.729403E+03
  22 F= -.72940324E+03 E0= -.72940324E+03  d E =-.729403E+03
  23 F= -.72940723E+03 E0= -.72940723E+03  d E =-.729407E+03
  24 F= -.72940179E+03 E0= -.72940179E+03  d E =-.729402E+03
  25 F= -.72940792E+03 E0= -.72940792E+03  d E =-.729408E+03
  26 F= -.72940839E+03 E0= -.72940839E+03  d E =-.729408E+03
   1 F= -.72941087E+03 E0= -.72941087E+03  d E =-.144844E-14

       N       E                     dE             d eps       ncg     rms          rms(c)
...
DAV:   2    -0.729411982462E+03    0.35586E-01   -0.31692E-01   645   0.363E+00    0.822E-01
DAV:   3    -0.729408365033E+03    0.36174E-02   -0.69432E-02   660   0.946E-01    0.426E-01
DAV:   4    -0.729410383895E+03   -0.20189E-02   -0.30383E-02   705   0.765E-01    0.191E-01
DAV:   5    -0.729410884180E+03   -0.50029E-03   -0.76691E-03   660   0.417E-01    0.131E-01
DAV:   6    -0.729410887866E+03   -0.36859E-05   -0.16191E-03   705   0.264E-01    0.632E-02
DAV:   7    -0.729410869559E+03    0.18308E-04   -0.55156E-04   600   0.133E-01
   1 F= -.72941087E+03 E0= -.72941087E+03  d E =-.144844E-14

  free  energy   TOTEN  =      -729.4108695588 eV
  energy  without entropy=     -729.4108695588  energy(sigma->0) =     -729.41086956
```

It started from the perfect crystal's positions, slightly shaken. In 28 steps F fell by 0.96 eV, E0 ended at −729.4109 eV, and the largest force ended at 0.071 eV/Å. Its electrons are even in number, and this run had no unpaired spins. The relaxation and the second sampling of k took 8 min of wall time on 60 CPU cores.

Its atoms are Na 1 to 14, Zn 15 to 43, As 44 to 56 and Se 57 to 70. These are the relaxed atoms nearest to the defect, and any others that moved far.

| Atom | From the defect (Å) | Offset x, y, z (Å) | Moved (Å) |
|---|---|---|---|
| Zn43 (the defect's) | 0.00 | 0.00 0.00 0.00 | 0.26 |
| Zn40 | 2.38 | −2.08 1.09 0.37 | 0.57 |
| Zn20 | 2.46 | 2.11 1.03 −0.72 | 0.58 |
| Zn39 | 2.47 | 0.48 0.10 −2.43 | 0.39 |
| Zn36 | 2.57 | 0.04 −2.55 −0.32 | 0.26 |
| Na13 | 3.21 | −1.93 −1.31 2.21 | 0.11 |
| Na5 | 3.29 | 0.13 2.41 2.24 | 0.11 |
| Na3 | 3.36 | 2.20 −1.25 2.21 | 0.07 |
| Se69 | 3.72 | −1.77 1.09 −3.09 | 0.19 |
| Se67 | 3.87 | 0.20 −2.36 −3.06 | 0.17 |
| As48 | 3.95 | 2.06 3.37 0.12 | 0.23 |
| As44 | 4.00 | −1.96 3.48 0.28 | 0.09 |
| As46 | 4.11 | 4.11 −0.08 0.16 | 0.17 |
| As50 | 4.15 | −2.01 −3.62 0.26 | 0.13 |
| Se59 | 4.45 | 2.44 1.25 −3.51 | 0.39 |

These pairs are much closer than any of their kind in the perfect crystal: Zn–Zn at 2.38 Å, Zn–Zn at 2.46 Å, Zn–Zn at 2.47 Å and Zn–Zn at 2.54 Å.

VASP's levels round the last filled one were these, in eV.

```
 k-point     1 :       0.1880   -0.1470   -0.3330
  band No.  band energies     occupation
    292       1.2726      2.00000
    293       1.3818      2.00000
    294       1.4819      2.00000
    295       1.5677      2.00000
    296       2.0631      2.00000
    297       2.2240      2.00000
    298       3.2002      0.00000
    299       3.4442      0.00000
    300       4.1241      0.00000
    301       4.3697      0.00000
    302       4.4052      0.00000
    303       4.5190      0.00000
```

The mean potential at the atoms differs from the perfect cell's so that +0.063 eV is added to each, and the perfect cell's highest filled level, 2.247 eV, is taken away. The shares are from VASP's projections on the atoms.

| Band | Level (eV) | Filling | Atoms spanned | Largest shares |
|---|---|---|---|---|
| 297 | 0.04 | 1.00 | 15.9 | As45 8%, As47 8%, As49 8% |
| 298 | 1.02 | 0.00 | 10.6 | Zn43 18%, Zn36 17%, As54 7% |
| 299 | 1.26 | 0.00 | 11.1 | Zn43 23%, Zn39 9%, Zn40 9% |

VASP's potentials at the atoms were these, in eV.

```
       1 -51.9169       2 -52.1610       3 -52.0756       4 -52.1700       5 -51.9755
       6 -52.1313       7 -51.9406       8 -52.1373       9 -51.8803      10 -52.0110
      11 -51.9737      12 -52.2012      13 -51.8353      14 -52.1375      15 -42.6186
      16 -42.4916      17 -42.2179      18 -42.4608      19 -42.6681      20 -42.4928
      21 -42.2227      22 -42.4828      23 -42.6776      24 -42.4967      25 -42.2155
      26 -42.4623      27 -42.7131      28 -42.5081      29 -42.2211      30 -42.4720
      31 -42.5896      32 -42.5142      33 -42.2009      34 -42.4611      35 -42.6888
      36 -42.7005      37 -42.2244      38 -42.4610      39 -42.6744      40 -42.5224
      41 -42.2333      42 -42.4891      43 -42.6028      44 -56.0448      45 -55.6568
      46 -55.9698      47 -55.6837      48 -55.9854      49 -55.6462      50 -56.0808
      51 -55.6755      52 -55.9621      53 -55.6530      54 -56.1127      55 -55.6781
      56 -55.7074      57 -60.2426      58 -60.0643      59 -60.2682      60 -60.0570
      61 -60.2624      62 -60.0553      63 -60.2296      64 -60.0628      65 -60.2278
      66 -60.0667      67 -60.3900      68 -60.0561      69 -60.2241      70 -60.0740
```

The point-charge model gives +0.126 eV for the images. Beyond 5.42 Å the 37 far atoms' potentials differ from the model's by +0.044 V, with a scatter of 0.067 V. So E_corr = 0.126 − (+1)(0.044) = +0.082 eV.

E_defect − E_perfect = −729.4109 − (−735.6855) = 6.275 eV.

With the second sampling of k the same atoms gave this.

```
   1 F= -.72915461E+03 E0= -.72915461E+03  d E =-.185279E-19
```

There the difference is −729.1546 − (−735.8194) = 6.665 eV. The error bar is √(0.390² + 0.067² + 0.002²), which is rounded to 0.40 eV.

Against the pure elements, with E_F = 0, E_f = 6.275 + (0.082) − (−8.558) + (−14.594) + (+1)(2.231) = 2.55 ± 0.40 eV. It becomes 2.55 − (−0.30) + (−0.14) = 2.71 eV when Se-rich and 2.55 − (0.00) + (−0.56) = 1.99 eV when Se-poor. The first start shown for this charge has a formation energy lower by 0.159 eV, and that one counts.

##### Charge 0

VASP printed this energy after each step of the relaxation, in eV, and then these last iterations.

```
   1 F= -.72639733E+03 E0= -.72639733E+03  d E =-.523880E-29  mag=     1.0000
   1 F= -.72649396E+03 E0= -.72649396E+03  d E =-.726494E+03  mag=     1.0000
   2 F= -.72652048E+03 E0= -.72652048E+03  d E =-.726520E+03  mag=     1.0000
   3 F= -.72652983E+03 E0= -.72652983E+03  d E =-.726530E+03  mag=     1.0000
   1 F= -.72653436E+03 E0= -.72653436E+03  d E =-.468972E-23  mag=     1.0000
   1 F= -.72653432E+03 E0= -.72653432E+03  d E =-.267307E-28  mag=     1.0000
   1 F= -.72653583E+03 E0= -.72653583E+03  d E =-.726536E+03  mag=     1.0000
   2 F= -.72653769E+03 E0= -.72653769E+03  d E =-.726538E+03  mag=     1.0000
   3 F= -.72644587E+03 E0= -.72644587E+03  d E =-.726446E+03  mag=     1.0000
   4 F= -.72653820E+03 E0= -.72653820E+03  d E =-.726538E+03  mag=     1.0000
   5 F= -.72653983E+03 E0= -.72653983E+03  d E =-.726540E+03  mag=     1.0000
   6 F= -.72653981E+03 E0= -.72653981E+03  d E =-.726540E+03  mag=     1.0000
   7 F= -.72654046E+03 E0= -.72654046E+03  d E =-.726540E+03  mag=     1.0000
   8 F= -.72653943E+03 E0= -.72653943E+03  d E =-.726539E+03  mag=     1.0000
   9 F= -.72653778E+03 E0= -.72653778E+03  d E =-.726538E+03  mag=     1.0000
  10 F= -.72654236E+03 E0= -.72654236E+03  d E =-.726542E+03  mag=     1.0000
  11 F= -.72654322E+03 E0= -.72654322E+03  d E =-.726543E+03  mag=     1.0000
  12 F= -.72654535E+03 E0= -.72654535E+03  d E =-.726545E+03  mag=     1.0000
  13 F= -.72654588E+03 E0= -.72654588E+03  d E =-.726546E+03  mag=     1.0000
  14 F= -.72654787E+03 E0= -.72654787E+03  d E =-.726548E+03  mag=     1.0000
   1 F= -.72654824E+03 E0= -.72654824E+03  d E =-.823077E-22  mag=     1.0000

       N       E                     dE             d eps       ncg     rms          rms(c)
...
DAV:   2    -0.726558760642E+03    0.27943E-01   -0.27698E-01  1280   0.309E+00    0.705E-01
DAV:   3    -0.726548420395E+03    0.10340E-01   -0.69666E-02  1304   0.735E-01    0.367E-01
DAV:   4    -0.726547831979E+03    0.58842E-03   -0.38209E-02  1504   0.982E-01    0.180E-01
DAV:   5    -0.726548537803E+03   -0.70582E-03   -0.11617E-02  1272   0.341E-01    0.149E-01
DAV:   6    -0.726548330268E+03    0.20753E-03   -0.13364E-03  1288   0.254E-01    0.713E-02
DAV:   7    -0.726548235665E+03    0.94603E-04   -0.66576E-04  1144   0.146E-01
   1 F= -.72654824E+03 E0= -.72654824E+03  d E =-.823077E-22  mag=     1.0000

  free  energy   TOTEN  =      -726.5482356648 eV
  energy  without entropy=     -726.5482356648  energy(sigma->0) =     -726.54823566
```

It started from PET-OMat's structure, slightly shaken. In 21 steps F fell by 0.15 eV, E0 ended at −726.5482 eV, and the largest force ended at 0.053 eV/Å. The cell's moment is 1.00 μB. The last 16 of those steps, a run of their own, and the second sampling of k took 33 min of wall time on 16 CPU cores.

Its atoms are Na 1 to 14, Zn 15 to 43, As 44 to 56 and Se 57 to 70. These are the relaxed atoms nearest to the defect, and any others that moved far or hold much spin, with the moments that VASP found in their spheres.

| Atom | From the defect (Å) | Offset x, y, z (Å) | Moved (Å) | Moment (μB) |
|---|---|---|---|---|
| Zn43 (the defect's) | 0.00 | 0.00 0.00 0.00 | 0.53 | 0.11 |
| Zn20 | 2.43 | 2.05 1.12 −0.69 | 0.23 | 0.11 |
| Zn40 | 2.55 | −2.01 1.02 −1.18 | 0.33 | 0.03 |
| Zn36 | 2.61 | −0.11 −2.29 −1.24 | 0.35 | 0.01 |
| Zn41 | 2.61 | 0.00 0.01 2.61 | 1.13 | 0.01 |
| Zn39 | 2.63 | −0.01 0.02 −2.63 | 0.36 | 0.01 |
| Na3 | 3.00 | 2.30 −1.26 1.46 | 0.29 | 0.00 |
| Na13 | 3.01 | −2.29 −1.31 1.44 | 0.27 | 0.01 |
| Na5 | 3.01 | 0.01 2.64 1.46 | 0.27 | 0.00 |
| As54 | 3.97 | 1.96 −3.41 −0.54 | 0.15 | 0.01 |
| As44 | 3.99 | −1.99 3.41 −0.55 | 0.17 | 0.01 |
| As55 | 4.07 | 0.01 −2.30 3.36 | 0.06 | 0.01 |
| As56 | 4.08 | −2.00 1.17 3.35 | 0.07 | 0.01 |
| As50 | 4.12 | −2.08 −3.51 −0.54 | 0.03 | 0.02 |

These pairs are much closer than any of their kind in the perfect crystal: Zn–Zn at 2.43 Å, Zn–Zn at 2.55 Å, Zn–Zn at 2.61 Å and Zn–Zn at 2.61 Å.

VASP's levels round the last filled one were these, in eV.

```
 spin component 1
 k-point     1 :       0.1880   -0.1470   -0.3330
  band No.  band energies     occupation
    293       1.3899      1.00000
    294       1.4893      1.00000
    295       1.6129      1.00000
    296       1.9540      1.00000
    297       2.2579      1.00000
    298       2.3320      1.00000
    299       3.2404      0.00000
    300       4.0636      0.00000
    301       4.2990      0.00000
    302       4.4113      0.00000
    303       4.4956      0.00000
    304       4.5350      0.00000
 spin component 2
 k-point     1 :       0.1880   -0.1470   -0.3330
  band No.  band energies     occupation
    292       1.3123      1.00000
    293       1.4102      1.00000
    294       1.5001      1.00000
    295       1.6307      1.00000
    296       2.0250      1.00000
    297       2.2643      1.00000
    298       2.9003      0.00000
    299       3.3135      0.00000
    300       4.0781      0.00000
    301       4.3244      0.00000
    302       4.4168      0.00000
    303       4.5154      0.00000
```

The mean potential at the atoms differs from the perfect cell's so that +0.072 eV is added to each, and the perfect cell's highest filled level, 2.247 eV, is taken away. The shares are from VASP's projections on the atoms.

| Spin | Band | Level (eV) | Filling | Atoms spanned | Largest shares |
|---|---|---|---|---|---|
| up | 298 | 0.16 | 1.00 | 13.2 | Zn43 17%, Zn20 16%, As46 6% |
| up | 299 | 1.06 | 0.00 | 12.7 | Zn43 15%, Zn36 14%, Zn40 12% |
| down | 297 | 0.09 | 1.00 | 14.8 | As55 10%, As56 10%, As53 9% |
| down | 298 | 0.72 | 0.00 | 11.4 | Zn20 19%, Zn43 18%, Zn40 6% |
| down | 299 | 1.14 | 0.00 | 12.6 | Zn43 14%, Zn36 14%, Zn40 12% |

E_defect − E_perfect = −726.5482 − (−735.6855) = 9.137 eV.

With the second sampling of k the same atoms gave this.

```
   1 F= -.72627495E+03 E0= -.72627495E+03  d E =-.279124E-26  mag=     1.0000
```

There the difference is −726.2749 − (−735.8194) = 9.544 eV. The error bar is √(0.407² + 0.001²), which is rounded to 0.41 eV.

Against the pure elements, with E_F = 0, E_f = 9.137 − (−8.558) + (−14.594) = 3.10 ± 0.41 eV. It becomes 3.10 − (−0.30) + (−0.14) = 3.26 eV when Se-rich and 3.10 − (0.00) + (−0.56) = 2.54 eV when Se-poor.

Another start, from the atoms of charge +1, ended at nearly the same energy, in 32 min of wall time on 16 CPU cores.

```
1 F= -.72652892E+03 E0= -.72652892E+03  d E =-.638957E-14  mag=     1.0000
```

##### Charge −1

VASP printed this energy after each step of the relaxation, in eV, and then these last iterations.

```
   1 F= -.72271871E+03 E0= -.72271869E+03  d E =-.459690E-04
   1 F= -.72327620E+03 E0= -.72327620E+03  d E =-.723276E+03
   2 F= -.72346275E+03 E0= -.72346275E+03  d E =-.723463E+03
   3 F= -.72351875E+03 E0= -.72351875E+03  d E =-.723519E+03
   4 F= -.72356522E+03 E0= -.72356522E+03  d E =-.723565E+03
   5 F= -.72359135E+03 E0= -.72359135E+03  d E =-.723591E+03
   6 F= -.72362424E+03 E0= -.72362424E+03  d E =-.723624E+03
   7 F= -.72366379E+03 E0= -.72366379E+03  d E =-.723664E+03
   8 F= -.72369630E+03 E0= -.72369630E+03  d E =-.723696E+03
   9 F= -.72375332E+03 E0= -.72375332E+03  d E =-.723753E+03
  10 F= -.72378505E+03 E0= -.72378505E+03  d E =-.723785E+03
  11 F= -.72381466E+03 E0= -.72381466E+03  d E =-.723815E+03
  12 F= -.72377906E+03 E0= -.72377906E+03  d E =-.723779E+03
  13 F= -.72384088E+03 E0= -.72384088E+03  d E =-.723841E+03
  14 F= -.72385254E+03 E0= -.72385254E+03  d E =-.723853E+03
  15 F= -.72386696E+03 E0= -.72386696E+03  d E =-.723867E+03
  16 F= -.72379341E+03 E0= -.72379341E+03  d E =-.723793E+03
  17 F= -.72387529E+03 E0= -.72387529E+03  d E =-.723875E+03
  18 F= -.72388153E+03 E0= -.72388153E+03  d E =-.723882E+03
   1 F= -.72388449E+03 E0= -.72388449E+03  d E =-.546655E-33
   1 F= -.72388464E+03 E0= -.72388464E+03  d E =-.220015E-12
   1 F= -.72388588E+03 E0= -.72388588E+03  d E =-.723886E+03
   1 F= -.72388666E+03 E0= -.72388666E+03  d E =-.446680E-33

       N       E                     dE             d eps       ncg     rms          rms(c)
...
DAV:   3    -0.723880398165E+03    0.28012E-01   -0.15375E-01   696   0.116E+00    0.416E-01
DAV:   4    -0.723887666525E+03   -0.72684E-02   -0.10078E-01   688   0.815E-01    0.308E-01
DAV:   5    -0.723886853132E+03    0.81339E-03   -0.61907E-03   656   0.862E-01    0.160E-01
DAV:   6    -0.723886601374E+03    0.25176E-03   -0.33326E-03   696   0.316E-01    0.878E-02
DAV:   7    -0.723886655486E+03   -0.54113E-04   -0.15639E-03   616   0.269E-01    0.394E-02
DAV:   8    -0.723886662298E+03   -0.68116E-05   -0.20132E-04   344   0.594E-02
   1 F= -.72388666E+03 E0= -.72388666E+03  d E =-.446680E-33

  free  energy   TOTEN  =      -723.8866622981 eV
  energy  without entropy=     -723.8866622981  energy(sigma->0) =     -723.88666230
```

It started from the perfect crystal's positions, slightly shaken. In 23 steps F fell by 1.17 eV, E0 ended at −723.8867 eV, and the largest force ended at 0.029 eV/Å. Its electrons are even in number, and this run had no unpaired spins. The last 3 of those steps, a run of their own, and the second sampling of k took 7 min of wall time on 16 CPU cores.

Its atoms are Na 1 to 14, Zn 15 to 43, As 44 to 56 and Se 57 to 70. These are the relaxed atoms nearest to the defect, and any others that moved far.

| Atom | From the defect (Å) | Offset x, y, z (Å) | Moved (Å) |
|---|---|---|---|
| Zn43 (the defect's) | 0.00 | 0.00 0.00 0.00 | 0.55 |
| Zn20 | 2.37 | 1.97 1.05 −0.79 | 0.22 |
| Zn40 | 2.42 | −2.09 0.91 −0.81 | 0.33 |
| Zn39 | 2.53 | 0.08 0.24 −2.52 | 0.56 |
| Zn36 | 2.54 | −0.21 −2.16 −1.31 | 0.47 |
| Zn41 | 2.57 | −0.02 0.01 2.57 | 1.15 |
| Na5 | 2.96 | 0.05 2.60 1.41 | 0.23 |
| Na3 | 2.97 | 2.29 −1.24 1.42 | 0.27 |
| Na13 | 2.97 | −2.29 −1.32 1.36 | 0.28 |
| As54 | 3.88 | 1.88 −3.34 −0.57 | 0.25 |
| As44 | 3.99 | −2.04 3.38 −0.56 | 0.20 |
| As55 | 4.05 | −0.01 −2.30 3.33 | 0.05 |
| As56 | 4.08 | −2.02 1.17 3.34 | 0.05 |
| As47 | 4.10 | 1.99 1.17 3.39 | 0.08 |

These pairs are much closer than any of their kind in the perfect crystal: Zn–Zn at 2.37 Å, Zn–Zn at 2.42 Å, Zn–Zn at 2.53 Å and Zn–Zn at 2.54 Å.

VASP's levels round the last filled one were these, in eV.

```
 k-point     1 :       0.1880   -0.1470   -0.3330
  band No.  band energies     occupation
    293       1.4028      2.00000
    294       1.5098      2.00000
    295       1.5719      2.00000
    296       2.0110      2.00000
    297       2.1636      2.00000
    298       2.4533      2.00000
    299       3.3894      0.00000
    300       4.1412      0.00000
    301       4.2924      0.00000
    302       4.3652      0.00000
    303       4.5011      0.00000
    304       4.5183      0.00000
```

The mean potential at the atoms differs from the perfect cell's so that +0.071 eV is added to each, and the perfect cell's highest filled level, 2.247 eV, is taken away. The shares are from VASP's projections on the atoms.

| Band | Level (eV) | Filling | Atoms spanned | Largest shares |
|---|---|---|---|---|
| 298 | 0.28 | 1.00 | 12.7 | Zn20 16%, Zn43 16%, Zn40 10% |
| 299 | 1.21 | 0.00 | 12.7 | Zn43 15%, Zn36 13%, Zn40 12% |

VASP's potentials at the atoms were these, in eV.

```
       1 -52.0787       2 -52.2639       3 -51.8643       4 -52.2301       5 -51.9133
       6 -52.2058       7 -52.1266       8 -52.2593       9 -52.0083      10 -52.2051
      11 -52.0048      12 -52.2332      13 -51.8609      14 -52.1847      15 -42.6605
      16 -42.5066      17 -42.3532      18 -42.5811      19 -42.6197      20 -42.0975
      21 -42.3500      22 -42.4432      23 -42.6290      24 -42.4777      25 -42.3286
      26 -42.5837      27 -42.7096      28 -42.4159      29 -42.3593      30 -42.5822
      31 -42.6626      32 -42.4956      33 -42.3382      34 -42.5749      35 -42.7026
      36 -42.4711      37 -42.3570      38 -42.4606      39 -42.4464      40 -42.3220
      41 -42.0735      42 -42.4387      43 -42.0668      44 -56.0594      45 -55.8118
      46 -55.8298      47 -55.6437      48 -55.8816      49 -55.8024      50 -55.9318
      51 -55.8034      52 -55.9025      53 -55.7966      54 -56.0396      55 -55.7123
      56 -55.6814      57 -60.2333      58 -60.0941      59 -60.0899      60 -60.0978
      61 -60.2336      62 -60.0905      63 -60.2173      64 -60.1115      65 -60.2513
      66 -60.0850      67 -60.1615      68 -60.0994      69 -60.1476      70 -60.0796
```

The point-charge model gives +0.126 eV for the images. Beyond 5.42 Å the 37 far atoms' potentials differ from the model's by +0.009 V, with a scatter of 0.082 V. So E_corr = 0.126 − (−1)(0.009) = +0.135 eV.

E_defect − E_perfect = −723.8867 − (−735.6855) = 11.799 eV.

With the second sampling of k the same atoms gave this.

```
   1 F= -.72334391E+03 E0= -.72334391E+03  d E =-.940771E-22
```

There the difference is −723.3439 − (−735.8194) = 12.476 eV. The error bar is √(0.677² + 0.082² + 0.001²), which is rounded to 0.68 eV.

Against the pure elements, with E_F = 0, E_f = 11.799 + (0.135) − (−8.558) + (−14.594) + (−1)(2.231) = 3.67 ± 0.68 eV. It becomes 3.67 − (−0.30) + (−0.14) = 3.83 eV when Se-rich and 3.67 − (0.00) + (−0.56) = 3.11 eV when Se-poor.

##### Charge −2

VASP printed this energy after each step of the relaxation, in eV, and then these last iterations.

```
   1 F= -.71931376E+03 E0= -.71931376E+03  d E =-.524118E-11  mag=     1.0000
   1 F= -.71993910E+03 E0= -.71993910E+03  d E =-.719939E+03  mag=     1.0000
   2 F= -.72016566E+03 E0= -.72016566E+03  d E =-.720166E+03  mag=     1.0000
   3 F= -.72022586E+03 E0= -.72022586E+03  d E =-.720226E+03  mag=     1.0000
   4 F= -.72028159E+03 E0= -.72028159E+03  d E =-.720282E+03  mag=     1.0000
   5 F= -.72034279E+03 E0= -.72034279E+03  d E =-.720343E+03  mag=     1.0000
   6 F= -.72043023E+03 E0= -.72043023E+03  d E =-.720430E+03  mag=     1.0000
   7 F= -.72043762E+03 E0= -.72043762E+03  d E =-.720438E+03  mag=     1.0000
   8 F= -.72056957E+03 E0= -.72056957E+03  d E =-.720570E+03  mag=     1.0000
   9 F= -.72064382E+03 E0= -.72064382E+03  d E =-.720644E+03  mag=     1.0000
  10 F= -.72068111E+03 E0= -.72068111E+03  d E =-.720681E+03  mag=     1.0000
  11 F= -.72068998E+03 E0= -.72068998E+03  d E =-.720690E+03  mag=     1.0000
   1 F= -.72069378E+03 E0= -.72069378E+03  d E =-.142836E-31  mag=     1.0000
   1 F= -.72069378E+03 E0= -.72069378E+03  d E =-.173832E-12  mag=     1.0000
   1 F= -.72069623E+03 E0= -.72069623E+03  d E =-.720696E+03  mag=     1.0000
   2 F= -.72069837E+03 E0= -.72069837E+03  d E =-.720698E+03  mag=     1.0000
   3 F= -.72070104E+03 E0= -.72070104E+03  d E =-.720701E+03  mag=     1.0000
   4 F= -.72070407E+03 E0= -.72070407E+03  d E =-.720704E+03  mag=     1.0000
   5 F= -.72070387E+03 E0= -.72070387E+03  d E =-.720704E+03  mag=     1.0000
   6 F= -.72070524E+03 E0= -.72070524E+03  d E =-.720705E+03  mag=     1.0000
   1 F= -.72070538E+03 E0= -.72070538E+03  d E =-.317664E-27  mag=     1.0000

       N       E                     dE             d eps       ncg     rms          rms(c)
DAV:   1    -0.720715519876E+03   -0.72072E+03   -0.16656E+00  1296   0.298E+00    0.773E-01
DAV:   2    -0.720708984910E+03    0.65350E-02   -0.72475E-02  1280   0.135E+00    0.377E-01
DAV:   3    -0.720705290398E+03    0.36945E-02   -0.18081E-02  1296   0.428E-01    0.199E-01
DAV:   4    -0.720705174861E+03    0.11554E-03   -0.12266E-02  1344   0.520E-01    0.101E-01
DAV:   5    -0.720705438370E+03   -0.26351E-03   -0.32571E-03  1232   0.208E-01    0.799E-02
DAV:   6    -0.720705384479E+03    0.53891E-04   -0.27871E-04   760   0.124E-01
   1 F= -.72070538E+03 E0= -.72070538E+03  d E =-.317664E-27  mag=     1.0000

  free  energy   TOTEN  =      -720.7053844790 eV
  energy  without entropy=     -720.7053844790  energy(sigma->0) =     -720.70538448
```

It started from the perfect crystal's positions, slightly shaken. In 21 steps F fell by 1.39 eV, E0 ended at −720.7054 eV, and the largest force ended at 0.019 eV/Å. The cell's moment is 1.00 μB. The last 8 of those steps, a run of their own, and the second sampling of k took 18 min of wall time on 16 CPU cores.

Its atoms are Na 1 to 14, Zn 15 to 43, As 44 to 56 and Se 57 to 70. These are the relaxed atoms nearest to the defect, and any others that moved far or hold much spin, with the moments that VASP found in their spheres.

| Atom | From the defect (Å) | Offset x, y, z (Å) | Moved (Å) | Moment (μB) |
|---|---|---|---|---|
| Zn43 (the defect's) | 0.00 | 0.00 0.00 0.00 | 0.56 | 0.09 |
| Zn20 | 2.37 | 1.95 1.08 −0.81 | 0.20 | 0.01 |
| Zn40 | 2.40 | −1.99 1.01 −0.88 | 0.20 | 0.07 |
| Zn36 | 2.42 | −0.06 −2.23 −0.95 | 0.15 | 0.09 |
| Zn39 | 2.43 | 0.05 0.06 −2.43 | 0.60 | 0.02 |
| Zn41 | 2.51 | 0.00 0.00 2.51 | 1.21 | 0.00 |
| Na3 | 2.92 | 2.25 −1.29 1.33 | 0.23 | 0.00 |
| Na13 | 2.92 | −2.26 −1.31 1.31 | 0.26 | 0.00 |
| Na5 | 2.93 | 0.02 2.61 1.33 | 0.26 | 0.00 |
| As55 | 4.06 | 0.02 −2.30 3.35 | 0.07 | 0.00 |
| As44 | 4.07 | −2.06 3.46 −0.58 | 0.10 | 0.05 |
| As56 | 4.08 | −1.99 1.14 3.37 | 0.08 | 0.00 |
| As54 | 4.09 | 2.02 −3.50 −0.58 | 0.07 | 0.05 |
| As47 | 4.10 | 2.00 1.14 3.39 | 0.09 | 0.00 |

These pairs are much closer than any of their kind in the perfect crystal: Zn–Zn at 2.37 Å, Zn–Zn at 2.40 Å, Zn–Zn at 2.42 Å and Zn–Zn at 2.43 Å.

VASP's levels round the last filled one were these, in eV.

```
 spin component 1
 k-point     1 :       0.1880   -0.1470   -0.3330
  band No.  band energies     occupation
    294       1.5189      1.00000
    295       1.6005      1.00000
    296       1.9897      1.00000
    297       2.0694      1.00000
    298       2.6165      1.00000
    299       3.0417      1.00000
    300       4.1273      0.00000
    301       4.2955      0.00000
    302       4.3581      0.00000
    303       4.4658      0.00000
    304       4.4832      0.00000
    305       4.5755      0.00000
 spin component 2
 k-point     1 :       0.1880   -0.1470   -0.3330
  band No.  band energies     occupation
    293       1.4001      1.00000
    294       1.5564      1.00000
    295       1.6771      1.00000
    296       2.0481      1.00000
    297       2.0788      1.00000
    298       2.6926      1.00000
    299       3.4904      0.00000
    300       4.1318      0.00000
    301       4.3082      0.00000
    302       4.3637      0.00000
    303       4.4773      0.00000
    304       4.4955      0.00000
```

The mean potential at the atoms differs from the perfect cell's so that +0.067 eV is added to each, and the perfect cell's highest filled level, 2.247 eV, is taken away. The shares are from VASP's projections on the atoms.

| Spin | Band | Level (eV) | Filling | Atoms spanned | Largest shares |
|---|---|---|---|---|---|
| up | 298 | 0.44 | 1.00 | 12.1 | Zn20 17%, Zn43 16%, Zn40 9% |
| up | 299 | 0.86 | 1.00 | 13.5 | Zn43 14%, Zn36 13%, Zn40 10% |
| up | 300 | 1.95 | 0.00 | 35 | Zn18 5%, Zn30 5%, Zn34 4% |
| down | 298 | 0.51 | 1.00 | 12.2 | Zn20 17%, Zn43 16%, Zn40 9% |
| down | 299 | 1.31 | 0.00 | 12.6 | Zn36 14%, Zn43 14%, Zn40 11% |

VASP's potentials at the atoms were these, in eV.

```
       1 -52.1073       2 -52.2920       3 -51.8670       4 -52.2708       5 -51.8936
       6 -52.2722       7 -52.1587       8 -52.3211       9 -52.0885      10 -52.2571
      11 -52.0900      12 -52.2848      13 -51.8572      14 -52.2615      15 -42.6358
      16 -42.3742      17 -42.4665      18 -42.6810      19 -42.6031      20 -41.8762
      21 -42.4594      22 -42.5345      23 -42.6055      24 -42.3482      25 -42.4539
      26 -42.6791      27 -42.6398      28 -42.3398      29 -42.4714      30 -42.6858
      31 -42.6220      32 -42.3586      33 -42.4573      34 -42.6805      35 -42.6290
      36 -42.0547      37 -42.4672      38 -42.5442      39 -42.2053      40 -41.9804
      41 -42.0710      42 -42.5373      43 -41.7075      44 -55.8097      45 -55.9274
      46 -55.7250      47 -55.7393      48 -55.7339      49 -55.9220      50 -55.7700
      51 -55.9257      52 -55.7547      53 -55.9249      54 -55.8125      55 -55.7755
      56 -55.7546      57 -60.1927      58 -60.1797      59 -59.9985      60 -60.1761
      61 -60.1903      62 -60.1692      63 -60.1908      64 -60.1864      65 -60.1981
      66 -60.1810      67 -60.0371      68 -60.1771      69 -60.0377      70 -60.1546
```

The point-charge model gives +0.504 eV for the images. Beyond 5.42 Å the 37 far atoms' potentials differ from the model's by +0.025 V, with a scatter of 0.087 V. So E_corr = 0.504 − (−2)(0.025) = +0.554 eV.

E_defect − E_perfect = −720.7054 − (−735.6855) = 14.980 eV.

With the second sampling of k the same atoms gave this.

```
   1 F= -.72063482E+03 E0= -.72063482E+03  d E =-.187238E-11  mag=     1.0000
```

There the difference is −720.6348 − (−735.8194) = 15.185 eV. The error bar is √(0.205² + 0.175² + 0.000²), which is rounded to 0.27 eV.

Against the pure elements, with E_F = 0, E_f = 14.980 + (0.554) − (−8.558) + (−14.594) + (−2)(2.231) = 5.04 ± 0.27 eV. It becomes 5.04 − (−0.30) + (−0.14) = 5.20 eV when Se-rich and 5.04 − (0.00) + (−0.56) = 4.48 eV when Se-poor.

##### Charge −3

VASP printed this energy after each step of the relaxation, in eV, and then these last iterations.

```
   1 F= -.71529814E+03 E0= -.71529160E+03  d E =-.130845E-01
   1 F= -.71619453E+03 E0= -.71619353E+03  d E =-.716195E+03
   2 F= -.71657587E+03 E0= -.71657587E+03  d E =-.716576E+03
   3 F= -.71672040E+03 E0= -.71672040E+03  d E =-.716720E+03
   4 F= -.71684604E+03 E0= -.71684604E+03  d E =-.716846E+03
   5 F= -.71695611E+03 E0= -.71695611E+03  d E =-.716956E+03
   6 F= -.71701947E+03 E0= -.71701947E+03  d E =-.717019E+03
   7 F= -.71719601E+03 E0= -.71719601E+03  d E =-.717196E+03
   8 F= -.71728134E+03 E0= -.71728134E+03  d E =-.717281E+03
   9 F= -.71732918E+03 E0= -.71732918E+03  d E =-.717329E+03
  10 F= -.71735062E+03 E0= -.71735062E+03  d E =-.717351E+03
  11 F= -.71736086E+03 E0= -.71736086E+03  d E =-.717361E+03
  12 F= -.71736469E+03 E0= -.71736469E+03  d E =-.717365E+03
   1 F= -.71737020E+03 E0= -.71737020E+03  d E =-.181126E-26
   1 F= -.71737040E+03 E0= -.71737040E+03  d E =-.304055E-37
   1 F= -.71737378E+03 E0= -.71737378E+03  d E =-.717374E+03
   2 F= -.71737378E+03 E0= -.71737378E+03  d E =-.717374E+03
   3 F= -.71738049E+03 E0= -.71738049E+03  d E =-.717380E+03
   4 F= -.71738269E+03 E0= -.71738269E+03  d E =-.717383E+03
   5 F= -.71737714E+03 E0= -.71737714E+03  d E =-.717377E+03
   6 F= -.71738411E+03 E0= -.71738411E+03  d E =-.717384E+03
   1 F= -.71738277E+03 E0= -.71738277E+03  d E =-.629852E-29

       N       E                     dE             d eps       ncg     rms          rms(c)
...
DAV:   2    -0.717386375802E+03    0.88262E-01   -0.63796E-01   648   0.472E+00    0.111E+00
DAV:   3    -0.717377659174E+03    0.87166E-02   -0.16188E-01   680   0.136E+00    0.599E-01
DAV:   4    -0.717381862797E+03   -0.42036E-02   -0.56541E-02   744   0.111E+00    0.310E-01
DAV:   5    -0.717382703766E+03   -0.84097E-03   -0.11064E-02   680   0.583E-01    0.177E-01
DAV:   6    -0.717382751323E+03   -0.47557E-04   -0.24748E-03   672   0.321E-01    0.774E-02
DAV:   7    -0.717382765777E+03   -0.14454E-04   -0.11252E-03   616   0.168E-01
   1 F= -.71738277E+03 E0= -.71738277E+03  d E =-.629852E-29

  free  energy   TOTEN  =      -717.3827657773 eV
  energy  without entropy=     -717.3827657773  energy(sigma->0) =     -717.38276578
```

It started from the perfect crystal's positions, slightly shaken. In 22 steps F fell by 2.08 eV, E0 ended at −717.3828 eV, and the largest force ended at 0.036 eV/Å. Its electrons are even in number, and this run had no unpaired spins. The last 8 of those steps, a run of their own, and the second sampling of k took 12 min of wall time on 16 CPU cores.

Its atoms are Na 1 to 14, Zn 15 to 43, As 44 to 56 and Se 57 to 70. These are the relaxed atoms nearest to the defect, and any others that moved far.

| Atom | From the defect (Å) | Offset x, y, z (Å) | Moved (Å) |
|---|---|---|---|
| Zn43 (the defect's) | 0.00 | 0.00 0.00 0.00 | 0.57 |
| Zn39 | 2.34 | −0.02 0.00 −2.34 | 0.70 |
| Zn36 | 2.37 | 0.05 −2.21 −0.85 | 0.19 |
| Zn40 | 2.37 | −1.91 1.13 −0.83 | 0.18 |
| Zn20 | 2.38 | 1.90 1.14 −0.85 | 0.19 |
| Zn41 | 2.46 | 0.00 −0.02 2.46 | 1.24 |
| Na13 | 2.85 | −2.21 −1.31 1.22 | 0.25 |
| Na5 | 2.85 | 0.00 2.57 1.23 | 0.26 |
| Na3 | 2.87 | 2.25 −1.28 1.23 | 0.27 |
| As56 | 4.05 | −1.97 1.13 3.35 | 0.09 |
| As47 | 4.07 | 1.99 1.14 3.36 | 0.08 |
| As55 | 4.07 | 0.01 −2.30 3.36 | 0.09 |
| As52 | 4.15 | −4.11 −0.01 −0.60 | 0.04 |
| As46 | 4.16 | 4.11 0.09 −0.61 | 0.10 |

These pairs are much closer than any of their kind in the perfect crystal: Zn–Zn at 2.34 Å, Zn–Zn at 2.37 Å, Zn–Zn at 2.37 Å and Zn–Zn at 2.38 Å.

VASP's levels round the last filled one were these, in eV.

```
 k-point     1 :       0.1880   -0.1470   -0.3330
  band No.  band energies     occupation
    294       1.6179      2.00000
    295       1.7632      2.00000
    296       1.9615      2.00000
    297       2.0007      2.00000
    298       2.8132      2.00000
    299       3.2075      2.00000
    300       4.0790      0.00000
    301       4.2583      0.00000
    302       4.3829      0.00000
    303       4.4410      0.00000
    304       4.4574      0.00000
    305       4.5548      0.00000
```

The mean potential at the atoms differs from the perfect cell's so that +0.061 eV is added to each, and the perfect cell's highest filled level, 2.247 eV, is taken away. The shares are from VASP's projections on the atoms.

| Band | Level (eV) | Filling | Atoms spanned | Largest shares |
|---|---|---|---|---|
| 298 | 0.63 | 1.00 | 11.9 | Zn20 18%, Zn43 16%, Zn40 9% |
| 299 | 1.02 | 1.00 | 13.5 | Zn43 13%, Zn36 13%, Zn40 10% |
| 300 | 1.89 | 0.00 | 25.3 | Zn18 7%, Zn34 7%, Zn30 6% |

VASP's potentials at the atoms were these, in eV.

```
       1 -52.1249       2 -52.3164       3 -51.8372       4 -52.3175       5 -51.8282
       6 -52.3228       7 -52.1825       8 -52.3828       9 -52.1277      10 -52.3106
      11 -52.1216      12 -52.2937      13 -51.8402      14 -52.3255      15 -42.5703
      16 -42.2477      17 -42.6011      18 -42.8016      19 -42.5756      20 -41.6692
      21 -42.5971      22 -42.6464      23 -42.5483      24 -42.2134      25 -42.5873
      26 -42.7913      27 -42.5596      28 -42.2320      29 -42.5950      30 -42.8004
      31 -42.5680      32 -42.2184      33 -42.5900      34 -42.7966      35 -42.5555
      36 -41.6494      37 -42.5862      38 -42.6376      39 -41.9482      40 -41.6412
      41 -42.1013      42 -42.6480      43 -41.4336      44 -55.5877      45 -56.0575
      46 -55.5952      47 -55.8540      48 -55.5634      49 -56.0486      50 -55.5693
      51 -56.0543      52 -55.5954      53 -56.0555      54 -55.5778      55 -55.8440
      56 -55.8534      57 -60.1503      58 -60.2831      59 -59.8927      60 -60.2884
      61 -60.1179      62 -60.2689      63 -60.1396      64 -60.2706      65 -60.1286
      66 -60.2743      67 -59.8969      68 -60.2745      69 -59.9248      70 -60.2515
```

The point-charge model gives +1.134 eV for the images. Beyond 5.42 Å the 31 far atoms' potentials differ from the model's by +0.012 V, with a scatter of 0.110 V. So E_corr = 1.134 − (−3)(0.012) = +1.169 eV.

E_defect − E_perfect = −717.3828 − (−735.6855) = 18.303 eV.

With the second sampling of k the same atoms gave this.

```
   1 F= -.71747593E+03 E0= -.71747593E+03  d E =-.216772E-26
```

There the difference is −717.4759 − (−735.8194) = 18.344 eV. The error bar is √(0.041² + 0.331² + 0.001²), which is rounded to 0.34 eV.

Against the pure elements, with E_F = 0, E_f = 18.303 + (1.169) − (−8.558) + (−14.594) + (−3)(2.231) = 6.74 ± 0.34 eV. It becomes 6.74 − (−0.30) + (−0.14) = 6.90 eV when Se-rich and 6.74 − (0.00) + (−0.56) = 6.18 eV when Se-poor.

##### Its transition levels

Its lowest states cross where E_F = (3.67 − (2.39))/2 = 0.64 eV, from +1 to −1.

#### The As vacancy, on site As1

##### Charge +3

VASP printed this energy after each step of the relaxation, in eV, and then these last iterations.

```
   1 F= -.72450432E+03 E0= -.72449556E+03  d E =-.175207E-01
   1 F= -.72503962E+03 E0= -.72503241E+03  d E =-.725040E+03
   2 F= -.72531272E+03 E0= -.72530699E+03  d E =-.725313E+03
   3 F= -.72539971E+03 E0= -.72539971E+03  d E =-.725400E+03
   4 F= -.72551906E+03 E0= -.72551906E+03  d E =-.725519E+03
   5 F= -.72554350E+03 E0= -.72554349E+03  d E =-.725543E+03
   6 F= -.72555280E+03 E0= -.72555280E+03  d E =-.725553E+03
   7 F= -.72556625E+03 E0= -.72556625E+03  d E =-.725566E+03
   1 F= -.72557021E+03 E0= -.72557021E+03  d E =-.134592E-06
   1 F= -.72557043E+03 E0= -.72557043E+03  d E =-.110872E-06
   1 F= -.72557256E+03 E0= -.72557256E+03  d E =-.725573E+03
   2 F= -.72557272E+03 E0= -.72557272E+03  d E =-.725573E+03
   3 F= -.72557464E+03 E0= -.72557464E+03  d E =-.725575E+03
   1 F= -.72557498E+03 E0= -.72557498E+03  d E =-.386427E-08

       N       E                     dE             d eps       ncg     rms          rms(c)
...
DAV:   3    -0.725543585713E+03    0.85551E-01   -0.21186E+00   832   0.390E+00    0.840E-01
DAV:   4    -0.725577239487E+03   -0.33654E-01   -0.43934E-01   632   0.255E+00    0.621E-01
DAV:   5    -0.725575736482E+03    0.15030E-02   -0.61166E-02   632   0.216E+00    0.315E-01
DAV:   6    -0.725575138951E+03    0.59753E-03   -0.22265E-02   640   0.508E-01    0.213E-01
DAV:   7    -0.725575056216E+03    0.82735E-04   -0.64616E-03   664   0.593E-01    0.113E-01
DAV:   8    -0.725574978518E+03    0.77698E-04   -0.88420E-04   592   0.105E-01
   1 F= -.72557498E+03 E0= -.72557498E+03  d E =-.386427E-08

  free  energy   TOTEN  =      -725.5749785185 eV
  energy  without entropy=     -725.5749785146  energy(sigma->0) =     -725.57497852
```

It started from the perfect crystal's positions, slightly shaken. In 14 steps F fell by 1.07 eV, E0 ended at −725.5750 eV, and the largest force ended at 0.034 eV/Å. Its electrons are even in number, and this run had no unpaired spins. The last 5 of those steps, a run of their own, and the second sampling of k took 10 min of wall time on 16 CPU cores.

Its atoms are Na 1 to 14, Zn 15 to 42, As 43 to 55 and Se 56 to 69. These are the relaxed atoms nearest to the defect, and any others that moved far.

| Atom | From the defect (Å) | Offset x, y, z (Å) | Moved (Å) |
|---|---|---|---|
| Zn39 | 2.05 | −0.01 −0.02 −2.05 | 0.39 |
| Zn36 | 2.32 | −0.03 −2.22 −0.69 | 0.37 |
| Zn40 | 2.34 | −1.94 1.09 −0.70 | 0.37 |
| Zn20 | 2.51 | 2.10 1.17 −0.71 | 0.36 |
| Na5 | 3.04 | 0.02 2.37 1.90 | 0.07 |
| Na3 | 3.07 | 2.08 −1.22 1.90 | 0.08 |
| Na13 | 3.09 | −2.11 −1.21 1.91 | 0.10 |
| As43 | 3.97 | −1.96 3.45 −0.02 | 0.14 |
| As53 | 3.99 | 1.97 −3.47 −0.02 | 0.13 |
| As49 | 4.01 | −2.03 −3.46 −0.02 | 0.10 |
| Se58 | 4.04 | 2.00 1.14 −3.32 | 0.11 |
| As47 | 4.04 | 2.01 3.51 0.00 | 0.08 |
| As51 | 4.05 | −4.05 0.05 −0.01 | 0.07 |
| As45 | 4.07 | 4.06 −0.11 −0.01 | 0.12 |

These pairs are much closer than any of their kind in the perfect crystal: Zn–Zn at 2.58 Å and Zn–Zn at 2.61 Å.

VASP's levels round the last filled one were these, in eV.

```
 k-point     1 :       0.1880   -0.1470   -0.3330
  band No.  band energies     occupation
    285       1.1113      2.00000
    286       1.1609      2.00000
    287       1.2411      2.00000
    288       1.3461      2.00000
    289       1.7765      2.00000
    290       1.8063      2.00000
    291       1.9641      0.00000
    292       3.7700      0.00000
    293       3.9949      0.00000
    294       4.1262      0.00000
    295       4.2571      0.00000
    296       4.3557      0.00000
```

The mean potential at the atoms differs from the perfect cell's so that +0.154 eV is added to each, and the perfect cell's highest filled level, 2.247 eV, is taken away. The shares are from VASP's projections on the atoms.

| Band | Level (eV) | Filling | Atoms spanned | Largest shares |
|---|---|---|---|---|
| 290 | −0.29 | 1.00 | 17.5 | As51 10%, Zn39 9%, As53 8% |
| 291 | −0.13 | 0.00 | 15.9 | As52 9%, As50 9%, As44 9% |
| 292 | 1.68 | 0.00 | 13.8 | Zn20 19%, Zn39 8%, Zn40 8% |

The defect, or an ion beside it, has taken one or more electrons from the host, each of which leaves a hole. The orbital that holds the hole, or part of it, spans 15.9 atoms and lies near the valence band's edge, so the hole has gone to the band. From this start the defect doesn't localise that carrier, so this isn't counted as a charge state of its own. The carrier is taken as free, which leaves out any weaker binding.

##### Charge +2

VASP printed this energy after each step of the relaxation, in eV, and then these last iterations.

```
   1 F= -.72270950E+03 E0= -.72270821E+03  d E =-.257546E-02  mag=     1.0008
   1 F= -.72324553E+03 E0= -.72324553E+03  d E =-.723246E+03  mag=     1.0000
   2 F= -.72347599E+03 E0= -.72347599E+03  d E =-.723476E+03  mag=     1.0000
   3 F= -.72356266E+03 E0= -.72356266E+03  d E =-.723563E+03  mag=     1.0000
   4 F= -.72360548E+03 E0= -.72360548E+03  d E =-.723605E+03  mag=     1.0000
   5 F= -.72361957E+03 E0= -.72361957E+03  d E =-.723620E+03  mag=     1.0000
   1 F= -.72362617E+03 E0= -.72362617E+03  d E =-.905870E-13  mag=     1.0000
   1 F= -.72362617E+03 E0= -.72362617E+03  d E =-.634687E-18  mag=     1.0048
   1 F= -.72362897E+03 E0= -.72362897E+03  d E =-.723629E+03  mag=     1.0000
   2 F= -.72363010E+03 E0= -.72363010E+03  d E =-.723630E+03  mag=     1.0000
   3 F= -.72363050E+03 E0= -.72363050E+03  d E =-.723630E+03  mag=     1.0000
   4 F= -.72363174E+03 E0= -.72363174E+03  d E =-.723632E+03  mag=     1.0000
   5 F= -.72363248E+03 E0= -.72363248E+03  d E =-.723632E+03  mag=     1.0000
   6 F= -.72363252E+03 E0= -.72363252E+03  d E =-.723633E+03  mag=     1.0000
   7 F= -.72363366E+03 E0= -.72363366E+03  d E =-.723634E+03  mag=     1.0000
   1 F= -.72363410E+03 E0= -.72363410E+03  d E =-.397533E-16  mag=     1.0000

       N       E                     dE             d eps       ncg     rms          rms(c)
DAV:   1    -0.723643306095E+03   -0.72364E+03   -0.21781E+00  1264   0.345E+00    0.820E-01
DAV:   2    -0.723638340268E+03    0.49658E-02   -0.93037E-02  1264   0.158E+00    0.440E-01
DAV:   3    -0.723634089086E+03    0.42512E-02   -0.17729E-02  1360   0.467E-01    0.236E-01
DAV:   4    -0.723633782287E+03    0.30680E-03   -0.17799E-02  1360   0.699E-01    0.113E-01
DAV:   5    -0.723634195751E+03   -0.41346E-03   -0.50960E-03  1216   0.195E-01    0.930E-02
DAV:   6    -0.723634098891E+03    0.96860E-04   -0.37674E-04   904   0.122E-01
   1 F= -.72363410E+03 E0= -.72363410E+03  d E =-.397533E-16  mag=     1.0000

  free  energy   TOTEN  =      -723.6340988905 eV
  energy  without entropy=     -723.6340988905  energy(sigma->0) =     -723.63409889
```

It started from the perfect crystal's positions, slightly shaken. In 16 steps F fell by 0.92 eV, E0 ended at −723.6341 eV, and the largest force ended at 0.029 eV/Å. The cell's moment is 1.00 μB. The last 9 of those steps, a run of their own, and the second sampling of k took 21 min of wall time on 16 CPU cores.

Its atoms are Na 1 to 14, Zn 15 to 42, As 43 to 55 and Se 56 to 69. These are the relaxed atoms nearest to the defect, and any others that moved far or hold much spin, with the moments that VASP found in their spheres.

| Atom | From the defect (Å) | Offset x, y, z (Å) | Moved (Å) | Moment (μB) |
|---|---|---|---|---|
| Zn39 | 2.05 | −0.01 −0.01 −2.05 | 0.40 | 0.00 |
| Zn36 | 2.32 | −0.02 −2.21 −0.70 | 0.37 | 0.00 |
| Zn40 | 2.33 | −1.94 1.09 −0.70 | 0.37 | 0.00 |
| Zn20 | 2.51 | 2.11 1.18 −0.71 | 0.35 | 0.00 |
| Na3 | 3.08 | 2.07 −1.21 1.92 | 0.06 | 0.00 |
| Na5 | 3.08 | 0.01 2.39 1.94 | 0.04 | 0.00 |
| Na13 | 3.13 | −2.11 −1.21 1.97 | 0.07 | 0.00 |
| As43 | 3.96 | −1.95 3.45 −0.02 | 0.14 | 0.00 |
| As53 | 3.99 | 1.97 −3.47 −0.02 | 0.13 | 0.00 |
| As49 | 4.00 | −2.02 −3.45 −0.01 | 0.10 | 0.00 |
| Se58 | 4.03 | 2.01 1.14 −3.31 | 0.12 | 0.00 |
| As47 | 4.04 | 2.01 3.51 0.01 | 0.06 | 0.00 |
| As51 | 4.05 | −4.05 0.05 −0.01 | 0.08 | 0.00 |
| As45 | 4.07 | 4.07 −0.10 −0.01 | 0.11 | 0.00 |

These pairs are much closer than any of their kind in the perfect crystal: Zn–Zn at 2.58 Å and Zn–Zn at 2.60 Å.

VASP's levels round the last filled one were these, in eV.

```
 spin component 1
 k-point     1 :       0.1880   -0.1470   -0.3330
  band No.  band energies     occupation
    286       1.1441      1.00000
    287       1.1804      1.00000
    288       1.3759      1.00000
    289       1.6684      1.00000
    290       1.6924      1.00000
    291       1.9387      1.00000
    292       3.6705      0.00000
    293       4.0158      0.00000
    294       4.0563      0.00000
    295       4.2040      0.00000
    296       4.3982      0.00000
    297       4.4165      0.00000
 spin component 2
 k-point     1 :       0.1880   -0.1470   -0.3330
  band No.  band energies     occupation
    285       1.0971      1.00000
    286       1.1588      1.00000
    287       1.2764      1.00000
    288       1.3917      1.00000
    289       1.6733      1.00000
    290       1.6942      1.00000
    291       2.1845      0.00000
    292       3.6713      0.00000
    293       4.0184      0.00000
    294       4.0593      0.00000
    295       4.2050      0.00000
    296       4.4019      0.00000
```

The mean potential at the atoms differs from the perfect cell's so that +0.138 eV is added to each, and the perfect cell's highest filled level, 2.247 eV, is taken away. The shares are from VASP's projections on the atoms.

| Spin | Band | Level (eV) | Filling | Atoms spanned | Largest shares |
|---|---|---|---|---|---|
| up | 291 | −0.17 | 1.00 | 15.7 | As44 9%, As48 9%, As52 9% |
| up | 292 | 1.56 | 0.00 | 12.5 | Zn20 21%, Zn40 9%, Zn39 8% |
| down | 290 | −0.42 | 1.00 | 17.1 | As51 11%, Zn39 9%, As53 8% |
| down | 291 | 0.07 | 0.00 | 14.7 | As52 9%, As44 9%, As50 9% |
| down | 292 | 1.56 | 0.00 | 12.5 | Zn20 21%, Zn40 9%, Zn39 8% |

The defect, or an ion beside it, has taken one or more electrons from the host, each of which leaves a hole. The orbital that holds the hole, or part of it, spans 14.7 atoms and lies near the valence band's edge, so the hole has gone to the band. From this start the defect doesn't localise that carrier, so this isn't counted as a charge state of its own. The carrier is taken as free, which leaves out any weaker binding.

##### Charge +1

VASP printed this energy after each step of the relaxation, in eV, and then these last iterations.

```
   1 F= -.72063277E+03 E0= -.72063277E+03  d E =-.300816E-29
   1 F= -.72111156E+03 E0= -.72111156E+03  d E =-.721112E+03
   2 F= -.72132485E+03 E0= -.72132485E+03  d E =-.721325E+03
   3 F= -.72140090E+03 E0= -.72140090E+03  d E =-.721401E+03
   4 F= -.72143751E+03 E0= -.72143751E+03  d E =-.721438E+03
   5 F= -.72144860E+03 E0= -.72144860E+03  d E =-.721449E+03
   1 F= -.72145593E+03 E0= -.72145593E+03  d E =-.368822E-21
   1 F= -.72145616E+03 E0= -.72145616E+03  d E =-.132758E-27
   1 F= -.72145864E+03 E0= -.72145864E+03  d E =-.721459E+03
   2 F= -.72146060E+03 E0= -.72146060E+03  d E =-.721461E+03
   3 F= -.72145971E+03 E0= -.72145971E+03  d E =-.721460E+03
   4 F= -.72146364E+03 E0= -.72146364E+03  d E =-.721464E+03
   5 F= -.72146563E+03 E0= -.72146563E+03  d E =-.721466E+03
   6 F= -.72146650E+03 E0= -.72146650E+03  d E =-.721467E+03
   7 F= -.72146664E+03 E0= -.72146664E+03  d E =-.721467E+03
   1 F= -.72146705E+03 E0= -.72146705E+03  d E =-.247813E-23

       N       E                     dE             d eps       ncg     rms          rms(c)
DAV:   1    -0.721472785454E+03   -0.72147E+03   -0.15738E+00   632   0.266E+00    0.691E-01
DAV:   2    -0.721467800677E+03    0.49848E-02   -0.48193E-02   624   0.138E+00    0.360E-01
DAV:   3    -0.721466567485E+03    0.12332E-02   -0.12247E-02   664   0.449E-01    0.180E-01
DAV:   4    -0.721466943881E+03   -0.37640E-03   -0.56692E-03   640   0.324E-01    0.853E-02
DAV:   5    -0.721467050782E+03   -0.10690E-03   -0.12102E-03   592   0.133E-01
   1 F= -.72146705E+03 E0= -.72146705E+03  d E =-.247813E-23

  free  energy   TOTEN  =      -721.4670507824 eV
  energy  without entropy=     -721.4670507824  energy(sigma->0) =     -721.46705078
```

It has 2 electrons more than the nominal charges would give. It started from the perfect crystal's positions, slightly shaken. In 16 steps F fell by 0.83 eV, E0 ended at −721.4670 eV, and the largest force ended at 0.028 eV/Å. Its electrons are even in number, and this run had no unpaired spins. The last 9 of those steps, a run of their own, and the second sampling of k took 12 min of wall time on 16 CPU cores.

Its atoms are Na 1 to 14, Zn 15 to 42, As 43 to 55 and Se 56 to 69. These are the relaxed atoms nearest to the defect, and any others that moved far.

| Atom | From the defect (Å) | Offset x, y, z (Å) | Moved (Å) |
|---|---|---|---|
| Zn39 | 2.05 | −0.02 −0.01 −2.05 | 0.42 |
| Zn36 | 2.30 | −0.02 −2.20 −0.69 | 0.36 |
| Zn40 | 2.32 | −1.93 1.09 −0.69 | 0.35 |
| Zn20 | 2.54 | 2.14 1.18 −0.70 | 0.34 |
| Na5 | 3.14 | 0.02 2.42 2.01 | 0.09 |
| Na13 | 3.15 | −2.11 −1.21 2.00 | 0.08 |
| Na3 | 3.17 | 2.11 −1.22 2.02 | 0.10 |
| As43 | 3.96 | −1.95 3.44 −0.01 | 0.15 |
| As53 | 3.98 | 1.97 −3.45 −0.01 | 0.13 |
| As49 | 4.00 | −2.02 −3.45 −0.01 | 0.11 |
| Se58 | 4.02 | 2.00 1.14 −3.29 | 0.15 |
| As47 | 4.05 | 2.01 3.51 0.01 | 0.05 |
| As51 | 4.05 | −4.05 0.06 0.00 | 0.08 |
| As45 | 4.08 | 4.08 −0.11 0.00 | 0.11 |

These pairs are much closer than any of their kind in the perfect crystal: Zn–Zn at 2.58 Å and Zn–Zn at 2.59 Å.

VASP's levels round the last filled one were these, in eV.

```
 k-point     1 :       0.1880   -0.1470   -0.3330
  band No.  band energies     occupation
    286       1.1474      2.00000
    287       1.3298      2.00000
    288       1.4868      2.00000
    289       1.5442      2.00000
    290       1.5789      2.00000
    291       2.1706      2.00000
    292       3.5730      0.00000
    293       3.9033      0.00000
    294       4.0318      0.00000
    295       4.1745      0.00000
    296       4.3605      0.00000
    297       4.4468      0.00000
```

The mean potential at the atoms differs from the perfect cell's so that +0.120 eV is added to each, and the perfect cell's highest filled level, 2.247 eV, is taken away. The shares are from VASP's projections on the atoms.

| Band | Level (eV) | Filling | Atoms spanned | Largest shares |
|---|---|---|---|---|
| 291 | 0.04 | 1.00 | 14.9 | As52 9%, As50 9%, As44 9% |
| 292 | 1.45 | 0.00 | 12.2 | Zn20 21%, Zn40 9%, Zn39 8% |
| 293 | 1.78 | 0.00 | 11.1 | Zn36 18%, Zn40 17%, Zn39 10% |

VASP's potentials at the atoms were these, in eV.

```
       1 -51.9798       2 -52.1958       3 -52.1164       4 -52.1979       5 -52.1123
       6 -52.2053       7 -52.0390       8 -52.1616       9 -52.0295      10 -52.2386
      11 -51.9656      12 -52.1838      13 -52.1490      14 -52.1615      15 -42.6894
      16 -42.4979      17 -42.2700      18 -42.5161      19 -42.7228      20 -42.7840
      21 -42.2753      22 -42.5469      23 -42.7334      24 -42.5292      25 -42.2649
      26 -42.5190      27 -42.6749      28 -42.4828      29 -42.2734      30 -42.5272
      31 -42.6732      32 -42.5574      33 -42.2649      34 -42.5213      35 -42.6773
      36 -42.5874      37 -42.2672      38 -42.5393      39 -42.8062      40 -42.6330
      41 -42.3032      42 -42.5434      43 -56.0438      44 -55.7141      45 -56.0593
      46 -55.7651      47 -56.0538      48 -55.7141      49 -55.9908      50 -55.7203
      51 -55.9990      52 -55.7160      53 -56.0317      54 -55.7464      55 -55.7490
      56 -60.2829      57 -60.1151      58 -60.4657      59 -60.1220      60 -60.2901
      61 -60.1169      62 -60.2668      63 -60.1133      64 -60.3014      65 -60.1209
      66 -60.2997      67 -60.1140      68 -60.3339      69 -60.1331
```

The point-charge model gives +0.126 eV for the images. Beyond 5.42 Å the 37 far atoms' potentials differ from the model's by +0.100 V, with a scatter of 0.063 V. So E_corr = 0.126 − (+1)(0.100) = +0.026 eV.

E_defect − E_perfect = −721.4670 − (−735.6855) = 14.218 eV.

With the second sampling of k the same atoms gave this.

```
   1 F= -.72140174E+03 E0= -.72140174E+03  d E =-.657102E-34
```

There the difference is −721.4017 − (−735.8194) = 14.418 eV. The error bar is √(0.199² + 0.063² + 0.000²), which is rounded to 0.21 eV.

Against the pure elements, with E_F = 0, E_f = 14.218 + (0.026) + (−14.594) + (+1)(2.231) = 1.88 ± 0.21 eV. It becomes 1.88 + (−0.14) = 1.74 eV when Se-rich and 1.88 + (−0.56) = 1.32 eV when Se-poor.

##### Charge 0

VASP printed this energy after each step of the relaxation, in eV, and then these last iterations.

```
   1 F= -.71801180E+03 E0= -.71801180E+03  d E =-.964056E-30  mag=     1.0000
   1 F= -.71814206E+03 E0= -.71814206E+03  d E =-.718142E+03  mag=     1.0000
   2 F= -.71818883E+03 E0= -.71818883E+03  d E =-.718189E+03  mag=     1.0000
   3 F= -.71820907E+03 E0= -.71820907E+03  d E =-.718209E+03  mag=     1.0000
   4 F= -.71821912E+03 E0= -.71821912E+03  d E =-.718219E+03  mag=     1.0000
   1 F= -.71822569E+03 E0= -.71822569E+03  d E =-.565442E-13  mag=     1.0000
   1 F= -.71822566E+03 E0= -.71822566E+03  d E =-.359233E-16  mag=     1.0000
   1 F= -.71822808E+03 E0= -.71822808E+03  d E =-.718228E+03  mag=     1.0000
   2 F= -.71823071E+03 E0= -.71823071E+03  d E =-.718231E+03  mag=     1.0000
   3 F= -.71823168E+03 E0= -.71823168E+03  d E =-.718232E+03  mag=     1.0000
   4 F= -.71823478E+03 E0= -.71823478E+03  d E =-.718235E+03  mag=     1.0000
   5 F= -.71823596E+03 E0= -.71823596E+03  d E =-.718236E+03  mag=     1.0000
   6 F= -.71823685E+03 E0= -.71823685E+03  d E =-.718237E+03  mag=     1.0000
   1 F= -.71823756E+03 E0= -.71823756E+03  d E =-.364851E-14  mag=     1.0000

       N       E                     dE             d eps       ncg     rms          rms(c)
DAV:   1    -0.718245367923E+03   -0.71825E+03   -0.22732E+00  1248   0.319E+00    0.887E-01
DAV:   2    -0.718239278088E+03    0.60898E-02   -0.70574E-02  1248   0.155E+00    0.442E-01
DAV:   3    -0.718237077244E+03    0.22008E-02   -0.17407E-02  1288   0.448E-01    0.223E-01
DAV:   4    -0.718237418240E+03   -0.34100E-03   -0.76012E-03  1376   0.473E-01    0.105E-01
DAV:   5    -0.718237564623E+03   -0.14638E-03   -0.14766E-03  1200   0.174E-01    0.694E-02
DAV:   6    -0.718237561871E+03    0.27513E-05   -0.18534E-04   664   0.844E-02
   1 F= -.71823756E+03 E0= -.71823756E+03  d E =-.364851E-14  mag=     1.0000

  free  energy   TOTEN  =      -718.2375618714 eV
  energy  without entropy=     -718.2375618714  energy(sigma->0) =     -718.23756187
```

It has 3 electrons more than the nominal charges would give. It started from PET-OMat's structure, slightly shaken. In 14 steps F fell by 0.23 eV, E0 ended at −718.2376 eV, and the largest force ended at 0.037 eV/Å. The cell's moment is 1.00 μB. The last 8 of those steps, a run of their own, and the second sampling of k took 15 min of wall time on 16 CPU cores.

Its atoms are Na 1 to 14, Zn 15 to 42, As 43 to 55 and Se 56 to 69. These are the relaxed atoms nearest to the defect, and any others that moved far or hold much spin, with the moments that VASP found in their spheres.

| Atom | From the defect (Å) | Offset x, y, z (Å) | Moved (Å) | Moment (μB) |
|---|---|---|---|---|
| Zn39 | 1.97 | 0.03 0.02 −1.97 | 0.50 | 0.07 |
| Zn40 | 2.17 | −1.90 0.90 −0.51 | 0.36 | 0.06 |
| Zn36 | 2.17 | −0.15 −2.10 −0.53 | 0.35 | 0.04 |
| Zn20 | 2.33 | 1.94 1.06 −0.72 | 0.39 | 0.11 |
| Na5 | 3.08 | 0.03 2.37 1.97 | 0.04 | 0.00 |
| Na3 | 3.10 | 2.09 −1.18 1.95 | 0.04 | 0.00 |
| Na13 | 3.14 | −2.12 −1.22 1.97 | 0.09 | 0.00 |
| As43 | 3.90 | −1.98 3.36 −0.01 | 0.21 | 0.01 |
| As53 | 3.91 | 1.90 −3.42 0.01 | 0.20 | 0.01 |
| As47 | 3.99 | 2.01 3.45 −0.02 | 0.13 | 0.02 |
| Se68 | 4.03 | −1.97 1.14 −3.33 | 0.13 | 0.00 |
| As45 | 4.03 | 4.03 −0.10 −0.03 | 0.14 | 0.02 |
| Se66 | 4.04 | 0.01 −2.29 −3.33 | 0.13 | 0.00 |
| As49 | 4.08 | −2.08 −3.51 0.02 | 0.06 | 0.02 |

These pairs are much closer than any of their kind in the perfect crystal: Zn–Zn at 2.50 Å, Zn–Zn at 2.57 Å and Zn–Zn at 2.58 Å.

VASP's levels round the last filled one were these, in eV.

```
 spin component 1
 k-point     1 :       0.1880   -0.1470   -0.3330
  band No.  band energies     occupation
    287       1.1928      1.00000
    288       1.3788      1.00000
    289       1.5789      1.00000
    290       1.6411      1.00000
    291       2.0316      1.00000
    292       2.8995      1.00000
    293       3.8999      0.00000
    294       4.0087      0.00000
    295       4.1680      0.00000
    296       4.3615      0.00000
    297       4.4003      0.00000
    298       4.5527      0.00000
 spin component 2
 k-point     1 :       0.1880   -0.1470   -0.3330
  band No.  band energies     occupation
    286       1.1392      1.00000
    287       1.1982      1.00000
    288       1.3919      1.00000
    289       1.6124      1.00000
    290       1.6669      1.00000
    291       2.0328      1.00000
    292       3.4057      0.00000
    293       3.9667      0.00000
    294       4.0807      0.00000
    295       4.1997      0.00000
    296       4.3789      0.00000
    297       4.4118      0.00000
```

The mean potential at the atoms differs from the perfect cell's so that +0.120 eV is added to each, and the perfect cell's highest filled level, 2.247 eV, is taken away. The shares are from VASP's projections on the atoms.

| Spin | Band | Level (eV) | Filling | Atoms spanned | Largest shares |
|---|---|---|---|---|---|
| up | 292 | 0.77 | 1.00 | 10.7 | Zn20 17%, Se58 13%, Zn39 13% |
| up | 293 | 1.77 | 0.00 | 32.1 | Zn39 10%, Zn22 5%, Zn38 4% |
| down | 291 | −0.09 | 1.00 | 15.3 | As44 9%, As46 9%, As48 9% |
| down | 292 | 1.28 | 0.00 | 11.5 | Zn20 17%, Zn39 13%, Se58 12% |

E_defect − E_perfect = −718.2376 − (−735.6855) = 17.448 eV.

With the second sampling of k the same atoms gave this.

```
   1 F= -.71797007E+03 E0= -.71797007E+03  d E =-.390632E-12  mag=     1.0000
```

There the difference is −717.9701 − (−735.8194) = 17.849 eV. The error bar is √(0.401² + 0.002²), which is rounded to 0.40 eV.

Against the pure elements, with E_F = 0, E_f = 17.448 + (−14.594) = 2.85 ± 0.40 eV. It becomes 2.85 + (−0.14) = 2.71 eV when Se-rich and 2.85 + (−0.56) = 2.29 eV when Se-poor.

##### Charge −1

VASP printed this energy after each step of the relaxation, in eV, and then these last iterations.

```
   1 F= -.71325098E+03 E0= -.71325098E+03  d E =-.258355E-05
   1 F= -.71427001E+03 E0= -.71427001E+03  d E =-.714270E+03
   2 F= -.71470423E+03 E0= -.71470423E+03  d E =-.714704E+03
   3 F= -.71492052E+03 E0= -.71492052E+03  d E =-.714921E+03
   4 F= -.71508440E+03 E0= -.71508440E+03  d E =-.715084E+03
   5 F= -.71516768E+03 E0= -.71516768E+03  d E =-.715168E+03
   6 F= -.71522141E+03 E0= -.71522141E+03  d E =-.715221E+03
   7 F= -.71524468E+03 E0= -.71524468E+03  d E =-.715245E+03
   8 F= -.71525789E+03 E0= -.71525789E+03  d E =-.715258E+03
   9 F= -.71526509E+03 E0= -.71526509E+03  d E =-.715265E+03
  10 F= -.71527024E+03 E0= -.71527024E+03  d E =-.715270E+03
  11 F= -.71527474E+03 E0= -.71527474E+03  d E =-.715275E+03
  12 F= -.71527814E+03 E0= -.71527814E+03  d E =-.715278E+03
  13 F= -.71528018E+03 E0= -.71528018E+03  d E =-.715280E+03
   1 F= -.71528087E+03 E0= -.71528087E+03  d E =-.278829E-26

       N       E                     dE             d eps       ncg     rms          rms(c)
DAV:   1    -0.715303651514E+03   -0.71530E+03   -0.42082E+00   675   0.443E+00    0.121E+00
DAV:   2    -0.715284684689E+03    0.18967E-01   -0.15059E-01   660   0.191E+00    0.585E-01
DAV:   3    -0.715279329028E+03    0.53557E-02   -0.42569E-02   720   0.584E-01    0.281E-01
DAV:   4    -0.715280735851E+03   -0.14068E-02   -0.17848E-02   720   0.541E-01    0.148E-01
DAV:   5    -0.715280883403E+03   -0.14755E-03   -0.29611E-03   690   0.240E-01    0.104E-01
DAV:   6    -0.715280865193E+03    0.18211E-04   -0.76871E-04   645   0.196E-01
   1 F= -.71528087E+03 E0= -.71528087E+03  d E =-.278829E-26

  free  energy   TOTEN  =      -715.2808651925 eV
  energy  without entropy=     -715.2808651925  energy(sigma->0) =     -715.28086519
```

It has 4 electrons more than the nominal charges would give. It started from the perfect crystal's positions, slightly shaken. In 15 steps F fell by 2.03 eV, E0 ended at −715.2809 eV, and the largest force ended at 0.040 eV/Å. Its electrons are even in number, and this run had no unpaired spins. The relaxation and the second sampling of k took 5 min of wall time on 60 CPU cores.

Its atoms are Na 1 to 14, Zn 15 to 42, As 43 to 55 and Se 56 to 69. These are the relaxed atoms nearest to the defect, and any others that moved far.

| Atom | From the defect (Å) | Offset x, y, z (Å) | Moved (Å) |
|---|---|---|---|
| Zn36 | 1.76 | −0.33 −1.71 −0.23 | 0.75 |
| Zn40 | 1.84 | −1.72 0.61 −0.20 | 0.69 |
| Zn39 | 2.19 | 0.12 0.09 −2.18 | 0.30 |
| Zn20 | 2.29 | 1.87 1.01 −0.85 | 0.56 |
| Na5 | 3.04 | 0.03 2.36 1.92 | 0.04 |
| Na3 | 3.06 | 2.06 −1.16 1.95 | 0.02 |
| Na13 | 3.27 | −2.21 −1.28 2.04 | 0.23 |
| As53 | 3.80 | 1.79 −3.35 0.01 | 0.35 |
| As43 | 3.81 | −2.02 3.23 0.01 | 0.34 |
| As47 | 3.95 | 1.98 3.41 −0.09 | 0.21 |
| As45 | 3.98 | 3.98 −0.12 −0.09 | 0.22 |
| Se68 | 4.05 | −1.95 1.13 −3.37 | 0.12 |
| Se66 | 4.06 | 0.02 −2.28 −3.36 | 0.11 |
| As49 | 4.12 | −2.11 −3.54 0.03 | 0.09 |
| Se58 | 4.63 | 2.35 1.32 −3.76 | 0.45 |

These pairs are much closer than any of their kind in the perfect crystal: Zn–Zn at 2.39 Å.

VASP's levels round the last filled one were these, in eV.

```
 k-point     1 :       0.1880   -0.1470   -0.3330
  band No.  band energies     occupation
    287       1.2937      2.00000
    288       1.3335      2.00000
    289       1.7199      2.00000
    290       1.8065      2.00000
    291       1.9018      2.00000
    292       2.6498      2.00000
    293       3.7864      0.00000
    294       4.0874      0.00000
    295       4.2767      0.00000
    296       4.3235      0.00000
    297       4.4105      0.00000
    298       4.4842      0.00000
```

The mean potential at the atoms differs from the perfect cell's so that +0.115 eV is added to each, and the perfect cell's highest filled level, 2.247 eV, is taken away. The shares are from VASP's projections on the atoms.

| Band | Level (eV) | Filling | Atoms spanned | Largest shares |
|---|---|---|---|---|
| 292 | 0.52 | 1.00 | 11 | Zn39 16%, Zn20 14%, Se58 14% |
| 293 | 1.65 | 0.00 | 31.1 | Zn36 7%, Zn40 6%, Zn39 6% |

VASP's potentials at the atoms were these, in eV.

```
       1 -52.0390       2 -52.3120       3 -52.2316       4 -52.2548       5 -52.2363
       6 -52.2616       7 -52.1311       8 -52.3002       9 -52.0519      10 -52.0094
      11 -52.0616      12 -52.3460      13 -51.9976      14 -52.2409      15 -42.4897
      16 -42.3024      17 -42.5926      18 -42.7857      19 -42.4437      20 -41.9684
      21 -42.5808      22 -42.8146      23 -42.4335      24 -42.2191      25 -42.5752
      26 -42.7958      27 -42.4494      28 -42.2142      29 -42.5809      30 -42.8028
      31 -42.4760      32 -42.3003      33 -42.5760      34 -42.8036      35 -42.4629
      36 -42.2079      37 -42.5812      38 -42.7894      39 -42.1302      40 -42.1529
      41 -42.5932      42 -42.7995      43 -55.8392      44 -56.0172      45 -55.7450
      46 -56.0279      47 -55.7169      48 -56.0078      49 -55.6981      50 -55.9940
      51 -55.6819      52 -56.0138      53 -55.7961      54 -56.0130      55 -56.0263
      56 -60.0598      57 -60.3569      58 -59.6660      59 -60.3349      60 -60.0486
      61 -60.3376      62 -60.0307      63 -60.3599      64 -60.0760      65 -60.3683
      66 -60.0362      67 -60.3485      68 -60.0702      69 -60.3587
```

The point-charge model gives +0.126 eV for the images. Beyond 5.42 Å the 37 far atoms' potentials differ from the model's by +0.148 V, with a scatter of 0.114 V. So E_corr = 0.126 − (−1)(0.148) = +0.274 eV.

E_defect − E_perfect = −715.2809 − (−735.6855) = 20.405 eV.

With the second sampling of k the same atoms gave this.

```
   1 F= -.71475650E+03 E0= -.71475650E+03  d E =-.677202E-30
```

There the difference is −714.7565 − (−735.8194) = 21.063 eV. The error bar is √(0.658² + 0.114² + 0.001²), which is rounded to 0.67 eV.

Against the pure elements, with E_F = 0, E_f = 20.405 + (0.274) + (−14.594) + (−1)(2.231) = 3.85 ± 0.67 eV. It becomes 3.85 + (−0.14) = 3.71 eV when Se-rich and 3.85 + (−0.56) = 3.29 eV when Se-poor.

##### Its transition levels

Its lowest states cross where E_F = (2.85 − (1.88))/1 = 0.97 eV, from +1 to 0 and E_F = (3.85 − (2.85))/1 = 1.00 eV, from 0 to −1.

#### The As interstitial, from void 6

##### Charge +1

VASP printed this energy after each step of the relaxation, in eV, and then these last iterations.

```
   1 F= -.74955177E+03 E0= -.74955177E+03  d E =-.198636E-06  mag=     2.0004
   1 F= -.75011072E+03 E0= -.75010848E+03  d E =-.750111E+03  mag=     0.2462
   2 F= -.75019988E+03 E0= -.75019988E+03  d E =-.750200E+03  mag=     0.4679
   3 F= -.75027809E+03 E0= -.75027809E+03  d E =-.750278E+03  mag=     0.0319
   4 F= -.75029561E+03 E0= -.75029561E+03  d E =-.750296E+03  mag=    -0.0277
   5 F= -.75033117E+03 E0= -.75033116E+03  d E =-.750331E+03  mag=     0.0055
   6 F= -.75033971E+03 E0= -.75033971E+03  d E =-.750340E+03  mag=     0.0013
   7 F= -.75034468E+03 E0= -.75034468E+03  d E =-.750345E+03  mag=    -0.0004
   8 F= -.75034769E+03 E0= -.75034769E+03  d E =-.750348E+03  mag=    -0.0020
   9 F= -.75034956E+03 E0= -.75034956E+03  d E =-.750350E+03  mag=     0.0011
   1 F= -.75035067E+03 E0= -.75035067E+03  d E =-.720798E-06  mag=    -0.0000
   1 F= -.75034902E+03 E0= -.75034902E+03  d E =-.695078E-06  mag=    -0.0000
   1 F= -.75035219E+03 E0= -.75035219E+03  d E =-.745103E-06  mag=    -0.0000

       N       E                     dE             d eps       ncg     rms          rms(c)
DAV:   1    -0.750383082219E+03   -0.75038E+03   -0.66890E+00  1305   0.550E+00    0.169E+00
DAV:   2    -0.750359550552E+03    0.23532E-01   -0.22341E-01  1290   0.259E+00    0.810E-01
DAV:   3    -0.750350780451E+03    0.87701E-02   -0.56222E-02  1425   0.847E-01    0.389E-01
DAV:   4    -0.750351810945E+03   -0.10305E-02   -0.24596E-02  1530   0.793E-01    0.190E-01
DAV:   5    -0.750352157990E+03   -0.34704E-03   -0.41518E-03  1320   0.257E-01    0.126E-01
DAV:   6    -0.750352190105E+03   -0.32115E-04   -0.75538E-04  1320   0.127E-01
   1 F= -.75035219E+03 E0= -.75035219E+03  d E =-.745103E-06  mag=    -0.0000

  free  energy   TOTEN  =      -750.3521901046 eV
  energy  without entropy=     -750.3521893595  energy(sigma->0) =     -750.35218973
```

It started from PET-OMat's structure, with the bonds round one or two ions bent to hold the extra charge, slightly shaken. In 13 steps F fell by 0.80 eV, E0 ended at −750.3522 eV, and the largest force ended at 0.053 eV/Å. The cell's moment is 0.00 μB. The relaxation and the second sampling of k took 13 min of wall time on 60 CPU cores.

Its atoms are Na 1 to 14, Zn 15 to 42, As 43 to 57 and Se 58 to 71. These are the relaxed atoms nearest to the defect, and any others that moved far or hold much spin, with the moments that VASP found in their spheres.

| Atom | From the defect (Å) | Offset x, y, z (Å) | Moved (Å) | Moment (μB) |
|---|---|---|---|---|
| As57 (the defect's) | 0.00 | 0.00 0.00 0.00 |  | −0.22 |
| Se70 | 2.31 | 1.55 −0.82 −1.51 | 1.22 | −0.05 |
| Zn31 | 2.44 | −1.69 −1.71 0.37 | 0.49 | −0.01 |
| Zn15 | 2.49 | 0.71 2.30 0.61 | 0.43 | −0.01 |
| Zn40 | 2.52 | 0.81 −0.21 2.37 | 0.13 | −0.02 |
| Na2 | 2.95 | −1.32 0.81 −2.51 | 0.08 | 0.00 |
| As51 | 3.44 | −1.27 −1.50 2.83 | 0.07 | −0.07 |
| Zn39 | 3.51 | 3.08 −1.67 0.20 | 0.27 | −0.01 |
| Se58 | 3.55 | −1.33 3.24 −0.56 | 0.14 | −0.04 |
| Se66 | 3.64 | −3.55 −0.41 −0.64 | 0.27 | 0.00 |
| As43 | 3.83 | 0.78 2.13 3.09 | 0.33 | 0.04 |
| Zn35 | 3.87 | −3.34 1.92 0.36 | 0.11 | 0.00 |
| Na14 | 4.13 | 0.68 −3.12 −2.61 | 0.44 | 0.00 |
| As55 | 4.15 | 2.83 −1.47 2.64 | 0.15 | 0.02 |
| Na6 | 4.17 | 3.10 1.15 −2.55 | 0.39 | 0.00 |

These pairs are much closer than any of their kind in the perfect crystal: Se–As at 2.31 Å.

VASP's levels round the last filled one were these, in eV.

```
 spin component 1
 k-point     1 :       0.1880   -0.1470   -0.3330
  band No.  band energies     occupation
    291       1.4194      1.00000
    292       1.4569      1.00000
    293       1.6838      1.00000
    294       1.9282      1.00000
    295       2.1203      1.00000
    296       2.2690      0.99999
    297       2.7286      0.00000
    298       4.3405      0.00000
    299       4.5601      0.00000
    300       4.6347      0.00000
    301       4.7151      0.00000
    302       4.8419      0.00000
 spin component 2
 k-point     1 :       0.1880   -0.1470   -0.3330
  band No.  band energies     occupation
    291       1.4253      1.00000
    292       1.4923      1.00000
    293       1.6839      1.00000
    294       1.8799      1.00000
    295       2.1140      1.00000
    296       2.2480      1.00000
    297       2.3931      0.00001
    298       4.3397      0.00000
    299       4.5583      0.00000
    300       4.6203      0.00000
    301       4.7077      0.00000
    302       4.8285      0.00000
```

The mean potential at the atoms differs from the perfect cell's so that −0.101 eV is added to each, and the perfect cell's highest filled level, 2.247 eV, is taken away. The shares are from VASP's projections on the atoms.

| Spin | Band | Level (eV) | Filling | Atoms spanned | Largest shares |
|---|---|---|---|---|---|
| up | 296 | −0.08 | 1.00 | 30.8 | As43 6%, As44 5%, As54 5% |
| up | 297 | 0.38 | 0.00 | 6.7 | As57 32%, As51 14%, Se70 10% |
| down | 296 | −0.10 | 1.00 | 32.2 | As51 6%, As57 6%, As52 4% |
| down | 297 | 0.04 | 0.00 | 30.4 | As43 5%, As44 5%, As54 5% |

The orbital that holds the hole, or part of it, spans 30.4 atoms and lies near the valence band's edge, so the hole has gone to the band. From this start the defect doesn't localise that carrier, so this isn't counted as a charge state of its own. The carrier is taken as free, which leaves out any weaker binding.

##### Charge 0

VASP printed this energy after each step of the relaxation, in eV, and then these last iterations.

```
   1 F= -.74781726E+03 E0= -.74781178E+03  d E =-.109598E-01  mag=     1.0005
   1 F= -.74786455E+03 E0= -.74785994E+03  d E =-.747865E+03  mag=     1.0000
   2 F= -.74788421E+03 E0= -.74788292E+03  d E =-.747884E+03  mag=     0.9999
   3 F= -.74791076E+03 E0= -.74791076E+03  d E =-.747911E+03  mag=     1.0000
   4 F= -.74793221E+03 E0= -.74793221E+03  d E =-.747932E+03  mag=     1.0000
   5 F= -.74793613E+03 E0= -.74793613E+03  d E =-.747936E+03  mag=     1.0000
   6 F= -.74795469E+03 E0= -.74795469E+03  d E =-.747955E+03  mag=     1.0000
   7 F= -.74796815E+03 E0= -.74796815E+03  d E =-.747968E+03  mag=     1.0000
   8 F= -.74797673E+03 E0= -.74797673E+03  d E =-.747977E+03  mag=     1.0000
   9 F= -.74798579E+03 E0= -.74798579E+03  d E =-.747986E+03  mag=     1.0000
   1 F= -.74798775E+03 E0= -.74798775E+03  d E =-.506674E-29  mag=     1.0000
   1 F= -.74798782E+03 E0= -.74798782E+03  d E =-.329719E-14  mag=     1.0009
   1 F= -.74798971E+03 E0= -.74798971E+03  d E =-.747990E+03  mag=     1.0000
   1 F= -.74799047E+03 E0= -.74799047E+03  d E =-.132397E-31  mag=     1.0000

       N       E                     dE             d eps       ncg     rms          rms(c)
...
DAV:   3    -0.747992718448E+03    0.13109E-01   -0.37530E-02  1368   0.637E-01    0.299E-01
DAV:   4    -0.747989957106E+03    0.27613E-02   -0.38668E-02  1568   0.780E-01    0.151E-01
DAV:   5    -0.747991237436E+03   -0.12803E-02   -0.18661E-02  1280   0.362E-01    0.170E-01
DAV:   6    -0.747990723442E+03    0.51399E-03   -0.13867E-03  1360   0.410E-01    0.808E-02
DAV:   7    -0.747990480938E+03    0.24250E-03   -0.10144E-03  1240   0.269E-01    0.328E-02
DAV:   8    -0.747990474321E+03    0.66166E-05   -0.10557E-03  1224   0.123E-01
   1 F= -.74799047E+03 E0= -.74799047E+03  d E =-.132397E-31  mag=     1.0000

  free  energy   TOTEN  =      -747.9904743214 eV
  energy  without entropy=     -747.9904743214  energy(sigma->0) =     -747.99047432
```

It has 3 holes more than the nominal charges would give. It started from PET-OMat's structure, slightly shaken. In 14 steps F fell by 0.17 eV, E0 ended at −747.9905 eV, and the largest force ended at 0.023 eV/Å. The cell's moment is 1.00 μB. The last 3 of those steps, a run of their own, and the second sampling of k took 24 min of wall time on 16 CPU cores.

Its atoms are Na 1 to 14, Zn 15 to 42, As 43 to 57 and Se 58 to 71. These are the relaxed atoms nearest to the defect, and any others that moved far or hold much spin, with the moments that VASP found in their spheres.

| Atom | From the defect (Å) | Offset x, y, z (Å) | Moved (Å) | Moment (μB) |
|---|---|---|---|---|
| As57 (the defect's) | 0.00 | 0.00 0.00 0.00 |  | 0.23 |
| Se70 | 2.31 | 1.54 −0.82 −1.53 | 1.20 | 0.05 |
| Zn31 | 2.43 | −1.69 −1.71 0.36 | 0.48 | 0.01 |
| Zn15 | 2.49 | 0.70 2.31 0.61 | 0.46 | 0.01 |
| Zn40 | 2.54 | 0.81 −0.21 2.40 | 0.14 | 0.03 |
| Na2 | 2.95 | −1.30 0.81 −2.52 | 0.06 | 0.00 |
| As51 | 3.45 | −1.27 −1.50 2.83 | 0.10 | 0.10 |
| Zn39 | 3.51 | 3.08 −1.67 0.18 | 0.27 | 0.01 |
| Se58 | 3.55 | −1.33 3.24 −0.59 | 0.14 | 0.04 |
| Se66 | 3.64 | −3.55 −0.41 −0.67 | 0.26 | 0.00 |
| As43 | 3.83 | 0.78 2.12 3.09 | 0.35 | 0.00 |
| Zn35 | 3.86 | −3.33 1.93 0.35 | 0.10 | 0.00 |
| As55 | 4.12 | 2.83 −1.48 2.61 | 0.16 | 0.01 |
| Na14 | 4.14 | 0.68 −3.12 −2.64 | 0.43 | 0.00 |
| Na6 | 4.19 | 3.09 1.14 −2.58 | 0.40 | 0.00 |

These pairs are much closer than any of their kind in the perfect crystal: Se–As at 2.31 Å.

VASP's levels round the last filled one were these, in eV.

```
 spin component 1
 k-point     1 :       0.1880   -0.1470   -0.3330
  band No.  band energies     occupation
    292       1.4826      1.00000
    293       1.7013      1.00000
    294       1.8634      1.00000
    295       2.0804      1.00000
    296       2.1910      1.00000
    297       2.3382      1.00000
    298       4.3463      0.00000
    299       4.5398      0.00000
    300       4.5994      0.00000
    301       4.6840      0.00000
    302       4.8179      0.00000
    303       4.8865      0.00000
 spin component 2
 k-point     1 :       0.1880   -0.1470   -0.3330
  band No.  band energies     occupation
    291       1.4411      1.00000
    292       1.4890      1.00000
    293       1.7146      1.00000
    294       1.9361      1.00000
    295       2.1613      1.00000
    296       2.3345      1.00000
    297       2.7309      0.00000
    298       4.3499      0.00000
    299       4.5486      0.00000
    300       4.6192      0.00000
    301       4.6957      0.00000
    302       4.8391      0.00000
```

The mean potential at the atoms differs from the perfect cell's so that −0.117 eV is added to each, and the perfect cell's highest filled level, 2.247 eV, is taken away. The shares are from VASP's projections on the atoms.

| Spin | Band | Level (eV) | Filling | Atoms spanned | Largest shares |
|---|---|---|---|---|---|
| up | 297 | −0.03 | 1.00 | 27.9 | As54 6%, As56 6%, As48 6% |
| up | 298 | 1.98 | 0.00 | 24.1 | Zn38 7%, Zn30 6%, Zn26 6% |
| down | 296 | −0.03 | 1.00 | 26.4 | As54 6%, As56 6%, As48 6% |
| down | 297 | 0.37 | 0.00 | 6.7 | As57 33%, As51 14%, Se70 9% |

E_defect − E_perfect = −747.9905 − (−735.6855) = −12.305 eV.

With the second sampling of k the same atoms gave this.

```
   1 F= -.74807367E+03 E0= -.74807367E+03  d E =-.108575E-11  mag=     0.9998
```

There the difference is −748.0737 − (−735.8194) = −12.254 eV. The error bar is √(0.051² + 0.001²), which is rounded to 0.05 eV.

Against the pure elements, with E_F = 0, E_f = −12.305 − (−14.594) = 2.29 ± 0.05 eV. It becomes 2.29 − (−0.14) = 2.43 eV when Se-rich and 2.29 − (−0.56) = 2.85 eV when Se-poor.

##### Charge −1

VASP printed this energy after each step of the relaxation, in eV, and then these last iterations.

```
   1 F= -.74484911E+03 E0= -.74484911E+03  d E =-.223894E-17  mag=     0.0001
   1 F= -.74539227E+03 E0= -.74539227E+03  d E =-.745392E+03  mag=    -0.0000
   2 F= -.74542924E+03 E0= -.74542924E+03  d E =-.745429E+03  mag=    -0.0000
   3 F= -.74544645E+03 E0= -.74544645E+03  d E =-.745446E+03  mag=    -0.0000
   1 F= -.74545057E+03 E0= -.74545057E+03  d E =-.113952E-30  mag=     0.0000
   1 F= -.74545051E+03 E0= -.74545051E+03  d E =-.290927E-32  mag=     0.0003
   1 F= -.74545278E+03 E0= -.74545278E+03  d E =-.745453E+03  mag=    -0.0000
   2 F= -.74545279E+03 E0= -.74545279E+03  d E =-.745453E+03  mag=    -0.0000
   3 F= -.74545446E+03 E0= -.74545446E+03  d E =-.745454E+03  mag=     0.0000
   4 F= -.74545502E+03 E0= -.74545502E+03  d E =-.745455E+03  mag=     0.0000
   5 F= -.74545540E+03 E0= -.74545540E+03  d E =-.745455E+03  mag=     0.0000
   6 F= -.74545603E+03 E0= -.74545603E+03  d E =-.745456E+03  mag=     0.0000
   1 F= -.74545666E+03 E0= -.74545666E+03  d E =-.235365E-30  mag=    -0.0000

       N       E                     dE             d eps       ncg     rms          rms(c)
...
DAV:   2    -0.745477393899E+03    0.22887E-01   -0.30607E-01  1280   0.243E+00    0.689E-01
DAV:   3    -0.745458395735E+03    0.18998E-01   -0.70315E-02  1344   0.749E-01    0.372E-01
DAV:   4    -0.745455698077E+03    0.26977E-02   -0.62005E-02  1632   0.123E+00    0.194E-01
DAV:   5    -0.745457147503E+03   -0.14494E-02   -0.18924E-02  1232   0.347E-01    0.167E-01
DAV:   6    -0.745456758777E+03    0.38873E-03   -0.14380E-03  1088   0.273E-01    0.800E-02
DAV:   7    -0.745456656467E+03    0.10231E-03   -0.13079E-03  1296   0.140E-01
   1 F= -.74545666E+03 E0= -.74545666E+03  d E =-.235365E-30  mag=    -0.0000

  free  energy   TOTEN  =      -745.4566564674 eV
  energy  without entropy=     -745.4566564674  energy(sigma->0) =     -745.45665647
```

It has 2 holes more than the nominal charges would give. It started from PET-OMat's structure, with the bonds round one or two ions bent to hold the extra charge, slightly shaken. In 13 steps F fell by 0.61 eV, E0 ended at −745.4567 eV, and the largest force ended at 0.028 eV/Å. The cell's moment is 0.00 μB. The last 8 of those steps, a run of their own, and the second sampling of k took 18 min of wall time on 16 CPU cores.

Its atoms are Na 1 to 14, Zn 15 to 42, As 43 to 57 and Se 58 to 71. These are the relaxed atoms nearest to the defect, and any others that moved far or hold much spin, with the moments that VASP found in their spheres.

| Atom | From the defect (Å) | Offset x, y, z (Å) | Moved (Å) | Moment (μB) |
|---|---|---|---|---|
| As57 (the defect's) | 0.00 | 0.00 0.00 0.00 |  | 0.00 |
| Se70 | 2.34 | 1.60 −0.91 −1.44 | 1.35 | 0.00 |
| Zn31 | 2.41 | −1.59 −1.70 0.65 | 0.34 | 0.00 |
| Zn15 | 2.41 | 0.60 2.25 0.65 | 0.41 | 0.00 |
| Zn40 | 2.47 | 0.65 −0.38 2.35 | 0.21 | 0.00 |
| Na2 | 2.83 | −1.41 0.79 −2.32 | 0.11 | 0.00 |
| Zn39 | 3.50 | 3.02 −1.75 0.34 | 0.28 | 0.00 |
| Se66 | 3.62 | −3.56 −0.47 −0.44 | 0.21 | 0.00 |
| Se58 | 3.64 | −1.45 3.30 −0.44 | 0.26 | 0.00 |
| As43 | 3.78 | 0.69 1.97 3.14 | 0.24 | 0.00 |
| As51 | 3.80 | −1.37 −1.62 3.16 | 0.25 | 0.00 |
| Zn35 | 3.88 | −3.37 1.87 0.52 | 0.08 | 0.00 |
| Na6 | 4.03 | 3.03 1.15 −2.40 | 0.47 | 0.00 |
| Na14 | 4.05 | 0.61 −3.20 −2.41 | 0.41 | 0.00 |

These pairs are much closer than any of their kind in the perfect crystal: Se–As at 2.34 Å.

VASP's levels round the last filled one were these, in eV. The second spin's were the same.

```
 spin component 1
 k-point     1 :       0.1880   -0.1470   -0.3330
  band No.  band energies     occupation
    292       1.4956      1.00000
    293       1.7018      1.00000
    294       2.0771      1.00000
    295       2.1575      1.00000
    296       2.4118      1.00000
    297       2.4237      1.00000
    298       4.2541      0.00000
    299       4.4691      0.00000
    300       4.6567      0.00000
    301       4.6970      0.00000
    302       4.8318      0.00000
    303       4.8963      0.00000
```

The mean potential at the atoms differs from the perfect cell's so that −0.118 eV is added to each, and the perfect cell's highest filled level, 2.247 eV, is taken away. The shares are from VASP's projections on the atoms.

| Band | Level (eV) | Filling | Atoms spanned | Largest shares |
|---|---|---|---|---|
| 297 | 0.06 | 1.00 | 12 | As57 22%, As43 11%, Se70 8% |
| 298 | 1.89 | 0.00 | 21.2 | Zn38 8%, Zn26 7%, Zn22 7% |

VASP's potentials at the atoms were these, in eV.

```
       1 -51.7766       2 -51.9319       3 -51.8987       4 -52.0980       5 -51.8398
       6 -51.7426       7 -51.7431       8 -52.1648       9 -51.7012      10 -52.0361
      11 -51.8335      12 -52.0944      13 -51.8611      14 -51.7326      15 -42.1783
      16 -42.1528      17 -42.3088      18 -42.5138      19 -42.2415      20 -42.1585
      21 -42.3353      22 -42.5674      23 -42.2941      24 -42.1604      25 -42.3060
      26 -42.5760      27 -42.3599      28 -42.1694      29 -42.3105      30 -42.5439
      31 -42.2006      32 -42.1675      33 -42.3119      34 -42.5194      35 -42.2752
      36 -42.1730      37 -42.3307      38 -42.5746      39 -42.1126      40 -41.7301
      41 -42.2405      42 -42.4978      43 -55.4381      44 -55.7478      45 -55.5752
      46 -55.7090      47 -55.5829      48 -55.7307      49 -55.5960      50 -55.7417
      51 -55.4295      52 -55.7311      53 -55.5990      54 -55.7207      55 -55.5496
      56 -55.6964      57 -55.5971      58 -59.7711      59 -60.0877      60 -59.7596
      61 -60.1279      62 -59.9744      63 -60.1326      64 -59.9696      65 -60.1436
      66 -59.8046      67 -60.0855      68 -59.8147      69 -60.1095      70 -59.5238
      71 -60.0626
```

The point-charge model gives +0.126 eV for the images. Beyond 5.42 Å the 39 far atoms' potentials differ from the model's by −0.087 V, with a scatter of 0.069 V. So E_corr = 0.126 − (−1)(−0.087) = +0.039 eV.

E_defect − E_perfect = −745.4567 − (−735.6855) = −9.771 eV.

With the second sampling of k the same atoms gave this.

```
   1 F= -.74557407E+03 E0= -.74557407E+03  d E =-.719029E-32  mag=     0.0000
```

There the difference is −745.5741 − (−735.8194) = −9.755 eV. The error bar is √(0.017² + 0.069² + 0.001²), which is rounded to 0.07 eV.

Against the pure elements, with E_F = 0, E_f = −9.771 + (0.039) − (−14.594) + (−1)(2.231) = 2.63 ± 0.07 eV. It becomes 2.63 − (−0.14) = 2.77 eV when Se-rich and 2.63 − (−0.56) = 3.19 eV when Se-poor.

##### Charge −2

VASP printed this energy after each step of the relaxation, in eV, and then these last iterations.

```
   1 F= -.74077826E+03 E0= -.74077826E+03  d E =-.131347E-05  mag=     0.9962
   1 F= -.74115432E+03 E0= -.74115432E+03  d E =-.741154E+03  mag=     1.0001
   2 F= -.74118667E+03 E0= -.74118667E+03  d E =-.741187E+03  mag=     1.0000
   3 F= -.74120455E+03 E0= -.74120455E+03  d E =-.741205E+03  mag=     1.0002
   1 F= -.74121127E+03 E0= -.74121127E+03  d E =-.209909E-08  mag=     1.0000
   1 F= -.74121108E+03 E0= -.74121108E+03  d E =-.325333E-08  mag=    -0.9996
   1 F= -.74121389E+03 E0= -.74121389E+03  d E =-.741214E+03  mag=    -1.0000
   1 F= -.74121444E+03 E0= -.74121444E+03  d E =-.101055E-08  mag=    -1.0000
   1 F= -.74121605E+03 E0= -.74121605E+03  d E =-.824832E-09  mag=    -1.0000
   1 F= -.74121423E+03 E0= -.74121423E+03  d E =-.419534E-09  mag=    -1.0000
   1 F= -.74121796E+03 E0= -.74121796E+03  d E =-.731949E-09  mag=    -1.0000
   1 F= -.74115622E+03 E0= -.74115622E+03  d E =-.274054E-08  mag=    -0.9978
   1 F= -.74121846E+03 E0= -.74121846E+03  d E =-.628896E-09  mag=    -1.0000

       N       E                     dE             d eps       ncg     rms          rms(c)
...
DAV:   9    -0.741220192852E+03   -0.12431E-02   -0.38677E-02  1320   0.720E-01    0.438E-01
DAV:  10    -0.741219877109E+03    0.31574E-03   -0.37574E-03  1336   0.379E-01    0.346E-01
DAV:  11    -0.741218987803E+03    0.88931E-03   -0.28057E-03  1664   0.717E-01    0.156E-01
DAV:  12    -0.741218351538E+03    0.63626E-03   -0.38129E-03  1464   0.679E-01    0.183E-01
DAV:  13    -0.741218434165E+03   -0.82627E-04   -0.40760E-03  1400   0.358E-01    0.107E-01
DAV:  14    -0.741218463099E+03   -0.28934E-04   -0.47761E-04   992   0.687E-02
   1 F= -.74121846E+03 E0= -.74121846E+03  d E =-.628896E-09  mag=    -1.0000

  free  energy   TOTEN  =      -741.2184630988 eV
  energy  without entropy=     -741.2184630982  energy(sigma->0) =     -741.21846310
```

It started from PET-OMat's structure, with the bonds round one or two ions bent to hold the extra charge, slightly shaken. In 13 steps F fell by 0.44 eV, E0 ended at −741.2185 eV, and the largest force ended at 0.041 eV/Å. The cell's moment is −1.00 μB. The last 8 of those steps, a run of their own, and the second sampling of k took 25 min of wall time on 16 CPU cores.

Its atoms are Na 1 to 14, Zn 15 to 42, As 43 to 57 and Se 58 to 71. These are the relaxed atoms nearest to the defect, and any others that moved far or hold much spin, with the moments that VASP found in their spheres.

| Atom | From the defect (Å) | Offset x, y, z (Å) | Moved (Å) | Moment (μB) |
|---|---|---|---|---|
| As57 (the defect's) | 0.00 | 0.00 0.00 0.00 |  | 0.00 |
| Se70 | 2.34 | 1.61 −0.93 −1.41 | 1.35 | 0.00 |
| Zn31 | 2.42 | −1.57 −1.71 0.67 | 0.33 | 0.00 |
| Zn15 | 2.42 | 0.62 2.24 0.66 | 0.40 | 0.00 |
| Zn40 | 2.48 | 0.66 −0.38 2.36 | 0.22 | 0.00 |
| Na2 | 2.85 | −1.38 0.81 −2.36 | 0.10 | 0.00 |
| Zn39 | 3.52 | 3.03 −1.76 0.35 | 0.29 | 0.00 |
| Se66 | 3.61 | −3.55 −0.48 −0.42 | 0.20 | 0.00 |
| Se58 | 3.63 | −1.44 3.30 −0.43 | 0.25 | 0.00 |
| As43 | 3.79 | 0.70 1.98 3.16 | 0.23 | 0.00 |
| As51 | 3.81 | −1.36 −1.62 3.17 | 0.24 | 0.00 |
| Zn35 | 3.87 | −3.35 1.86 0.52 | 0.07 | 0.00 |
| Na6 | 4.07 | 3.05 1.11 −2.45 | 0.46 | 0.00 |
| Na14 | 4.09 | 0.62 −3.20 −2.47 | 0.42 | 0.00 |

These pairs are much closer than any of their kind in the perfect crystal: Se–As at 2.34 Å.

VASP's levels round the last filled one were these, in eV.

```
 spin component 1
 k-point     1 :       0.1880   -0.1470   -0.3330
  band No.  band energies     occupation
    292       1.4688      1.00000
    293       1.6871      1.00000
    294       2.0063      1.00000
    295       2.1899      1.00000
    296       2.3385      1.00000
    297       2.3471      1.00000
    298       4.3828      0.00000
    299       4.5456      0.00000
    300       4.6346      0.00000
    301       4.6983      0.00000
    302       4.8355      0.00000
    303       4.8672      0.00000
 spin component 2
 k-point     1 :       0.1880   -0.1470   -0.3330
  band No.  band energies     occupation
    293       1.6778      1.00000
    294       2.0037      1.00000
    295       2.1870      1.00000
    296       2.3360      1.00000
    297       2.3445      1.00000
    298       4.2193      1.00000
    299       4.4941      0.00000
    300       4.6143      0.00000
    301       4.6619      0.00000
    302       4.8046      0.00000
    303       4.8460      0.00000
    304       4.9845      0.00000
```

The mean potential at the atoms differs from the perfect cell's so that −0.122 eV is added to each, and the perfect cell's highest filled level, 2.247 eV, is taken away. The shares are from VASP's projections on the atoms.

| Spin | Band | Level (eV) | Filling | Atoms spanned | Largest shares |
|---|---|---|---|---|---|
| up | 297 | −0.02 | 1.00 | 23.5 | As43 11%, As57 11%, Zn40 5% |
| up | 298 | 2.01 | 0.00 | 23.3 | Zn38 8%, Zn26 7%, Zn18 6% |
| down | 298 | 1.85 | 1.00 | 20.2 | Zn38 9%, Zn26 8%, Zn18 7% |
| down | 299 | 2.13 | 0.00 | 30.3 | Zn42 9%, Zn22 6%, Zn38 6% |

The defect, or an ion beside it, has given up one or more of the electrons that its nominal charge would keep. The orbital that holds the electron, or part of it, spans 20.2 atoms and lies near the conduction band's edge, so the electron has gone to the band. From this start the defect doesn't localise that carrier, so this isn't counted as a charge state of its own. The carrier is taken as free, which leaves out any weaker binding.

##### Charge −3

VASP printed this energy after each step of the relaxation, in eV, and then these last iterations.

```
   1 F= -.73662475E+03 E0= -.73662463E+03  d E =-.249857E-03
   1 F= -.73680379E+03 E0= -.73680379E+03  d E =-.736804E+03
   2 F= -.73685143E+03 E0= -.73685143E+03  d E =-.736851E+03
   3 F= -.73687897E+03 E0= -.73687897E+03  d E =-.736879E+03
   4 F= -.73689275E+03 E0= -.73689275E+03  d E =-.736893E+03
   5 F= -.73691031E+03 E0= -.73691031E+03  d E =-.736910E+03
   6 F= -.73691650E+03 E0= -.73691650E+03  d E =-.736916E+03
   1 F= -.73692066E+03 E0= -.73692066E+03  d E =-.408929E-11
   1 F= -.73692082E+03 E0= -.73692082E+03  d E =-.206998E-14
   1 F= -.73692375E+03 E0= -.73692375E+03  d E =-.736924E+03
   2 F= -.73691116E+03 E0= -.73691116E+03  d E =-.736911E+03
   3 F= -.73692535E+03 E0= -.73692535E+03  d E =-.736925E+03
   4 F= -.73691945E+03 E0= -.73691945E+03  d E =-.736919E+03
   5 F= -.73692822E+03 E0= -.73692822E+03  d E =-.736928E+03
   6 F= -.73692812E+03 E0= -.73692812E+03  d E =-.736928E+03
   7 F= -.73693036E+03 E0= -.73693036E+03  d E =-.736930E+03
   8 F= -.73693010E+03 E0= -.73693010E+03  d E =-.736930E+03
   9 F= -.73693401E+03 E0= -.73693401E+03  d E =-.736934E+03
  10 F= -.73693601E+03 E0= -.73693601E+03  d E =-.736936E+03
  11 F= -.73694137E+03 E0= -.73694137E+03  d E =-.736941E+03
  12 F= -.73689416E+03 E0= -.73689416E+03  d E =-.736894E+03
  13 F= -.73695044E+03 E0= -.73695044E+03  d E =-.736950E+03
  14 F= -.73694077E+03 E0= -.73694077E+03  d E =-.736941E+03
  15 F= -.73697071E+03 E0= -.73697071E+03  d E =-.736971E+03
  16 F= -.73698356E+03 E0= -.73698356E+03  d E =-.736984E+03
  17 F= -.73692770E+03 E0= -.73692770E+03  d E =-.736928E+03
  18 F= -.73700851E+03 E0= -.73700851E+03  d E =-.737009E+03
   1 F= -.73700272E+03 E0= -.73700272E+03  d E =-.305554E-13
   1 F= -.73700291E+03 E0= -.73700291E+03  d E =-.388144E-23
   1 F= -.73711118E+03 E0= -.73711118E+03  d E =-.737111E+03
   2 F= -.73729389E+03 E0= -.73729389E+03  d E =-.737294E+03
   3 F= -.73729153E+03 E0= -.73729153E+03  d E =-.737292E+03
   4 F= -.73749316E+03 E0= -.73749316E+03  d E =-.737493E+03
   5 F= -.73758706E+03 E0= -.73758706E+03  d E =-.737587E+03
   6 F= -.73768125E+03 E0= -.73768125E+03  d E =-.737681E+03
   7 F= -.73773309E+03 E0= -.73773309E+03  d E =-.737733E+03
   8 F= -.73774845E+03 E0= -.73774845E+03  d E =-.737748E+03
   9 F= -.73777119E+03 E0= -.73777119E+03  d E =-.737771E+03
  10 F= -.73778477E+03 E0= -.73778477E+03  d E =-.737785E+03
  11 F= -.73779146E+03 E0= -.73779146E+03  d E =-.737791E+03
  12 F= -.73779598E+03 E0= -.73779598E+03  d E =-.737796E+03
  13 F= -.73779909E+03 E0= -.73779909E+03  d E =-.737799E+03
  14 F= -.73779973E+03 E0= -.73779973E+03  d E =-.737800E+03
  15 F= -.73780238E+03 E0= -.73780238E+03  d E =-.737802E+03
   1 F= -.73780380E+03 E0= -.73780380E+03  d E =-.130978E-30

       N       E                     dE             d eps       ncg     rms          rms(c)
DAV:   1    -0.737834662810E+03   -0.73783E+03   -0.88247E+00   675   0.613E+00    0.189E+00
DAV:   2    -0.737812900046E+03    0.21763E-01   -0.32722E-01   660   0.268E+00    0.925E-01
DAV:   3    -0.737801654022E+03    0.11246E-01   -0.79927E-02   690   0.769E-01    0.444E-01
DAV:   4    -0.737803610756E+03   -0.19567E-02   -0.37462E-02   765   0.931E-01    0.210E-01
DAV:   5    -0.737803859284E+03   -0.24853E-03   -0.68428E-03   705   0.299E-01    0.149E-01
DAV:   6    -0.737803799074E+03    0.60210E-04   -0.12714E-03   630   0.184E-01
   1 F= -.73780380E+03 E0= -.73780380E+03  d E =-.130978E-30

  free  energy   TOTEN  =      -737.8037990741 eV
  energy  without entropy=     -737.8037990741  energy(sigma->0) =     -737.80379907
```

At this charge every ion could keep its nominal one. It started from PET-OMat's structure, slightly shaken. In 45 steps F fell by 1.18 eV, E0 ended at −737.8038 eV, and the largest force ended at 0.027 eV/Å. Its electrons are even in number, and this run had no unpaired spins. The last 17 of those steps, a run of their own, and the second sampling of k took 9 min of wall time on 60 CPU cores.

Its atoms are Na 1 to 14, Zn 15 to 42, As 43 to 57 and Se 58 to 71. These are the relaxed atoms nearest to the defect, and any others that moved far.

| Atom | From the defect (Å) | Offset x, y, z (Å) | Moved (Å) |
|---|---|---|---|
| As57 (the defect's) | 0.00 | 0.00 0.00 0.00 |  |
| Se70 | 2.34 | 1.63 −0.88 −1.44 | 1.40 |
| Zn15 | 2.41 | 0.59 2.23 0.71 | 0.37 |
| Zn31 | 2.42 | −1.60 −1.70 0.63 | 0.33 |
| Zn40 | 2.50 | 0.68 −0.29 2.39 | 0.24 |
| Na2 | 2.82 | −1.44 0.72 −2.31 | 0.13 |
| Zn39 | 3.53 | 3.02 −1.80 0.33 | 0.35 |
| Se66 | 3.64 | −3.58 −0.49 −0.44 | 0.23 |
| Se58 | 3.64 | −1.52 3.30 −0.31 | 0.30 |
| As51 | 3.75 | −1.37 −1.54 3.13 | 0.17 |
| As43 | 3.88 | 0.70 2.04 3.22 | 0.26 |
| Zn35 | 4.00 | −3.50 1.85 0.57 | 0.18 |
| Na6 | 4.01 | 2.98 1.22 −2.40 | 0.49 |
| Na14 | 4.05 | 0.64 −3.13 −2.48 | 0.41 |
| Na8 | 4.62 | 0.40 4.08 −2.14 | 0.45 |
| Se71 | 5.65 | 2.79 −1.81 −4.57 | 0.46 |
| Zn36 | 5.89 | 2.85 −3.82 3.46 | 0.87 |
| Se65 | 6.65 | 0.30 −5.51 −3.71 | 0.73 |
| Na3 | 7.36 | −3.10 4.51 4.91 | 0.32 |
| Zn38 | 7.38 | 2.57 −4.48 −5.27 | 0.59 |
| As54 | 7.69 | 2.86 −3.83 6.02 | 0.86 |
| Zn37 | 8.02 | −3.47 2.07 6.92 | 0.35 |
| Zn29 | 8.78 | 1.13 −4.99 −7.13 | 0.44 |

These pairs are much closer than any of their kind in the perfect crystal: Se–As at 2.34 Å.

VASP's levels round the last filled one were these, in eV.

```
 k-point     1 :       0.1880   -0.1470   -0.3330
  band No.  band energies     occupation
    293       1.7786      2.00000
    294       1.9425      2.00000
    295       2.1405      2.00000
    296       2.2524      2.00000
    297       2.3790      2.00000
    298       2.9374      2.00000
    299       4.3582      0.00000
    300       4.5073      0.00000
    301       4.6356      0.00000
    302       4.7112      0.00000
    303       4.7490      0.00000
    304       4.8364      0.00000
```

The mean potential at the atoms differs from the perfect cell's so that −0.125 eV is added to each, and the perfect cell's highest filled level, 2.247 eV, is taken away. The shares are from VASP's projections on the atoms.

| Band | Level (eV) | Filling | Atoms spanned | Largest shares |
|---|---|---|---|---|
| 298 | 0.57 | 1.00 | 8.2 | Zn38 26%, As54 13%, Se65 13% |
| 299 | 1.99 | 0.00 | 24.3 | Zn18 8%, Zn34 8%, Zn22 7% |

VASP's potentials at the atoms were these, in eV.

```
       1 -51.8926       2 -51.9550       3 -51.8368       4 -52.2283       5 -52.0107
       6 -51.8789       7 -51.8805       8 -51.8437       9 -51.9330      10 -52.1287
      11 -51.8938      12 -52.1332      13 -51.8693      14 -51.7462      15 -42.3799
      16 -42.2800      17 -42.3197      18 -42.4890      19 -42.3983      20 -42.3094
      21 -42.3544      22 -42.5200      23 -42.4428      24 -42.2876      25 -42.2723
      26 -42.4157      27 -42.3671      28 -42.3505      29 -41.7536      30 -42.4267
      31 -42.3643      32 -42.3390      33 -42.3166      34 -42.5171      35 -42.3002
      36 -41.9650      37 -42.3104      38 -41.6423      39 -42.1026      40 -41.9013
      41 -42.0938      42 -42.4268      43 -55.5790      44 -55.7401      45 -55.7312
      46 -55.6661      47 -55.7372      48 -55.6616      49 -55.6035      50 -55.6803
      51 -55.6104      52 -55.7610      53 -55.5839      54 -55.3750      55 -55.5212
      56 -55.6268      57 -55.8059      58 -59.8715      59 -59.9855      60 -59.8413
      61 -60.0438      62 -60.0324      63 -60.0800      64 -60.0278      65 -59.5325
      66 -59.9077      67 -60.0144      68 -59.8396      69 -59.9528      70 -59.6611
      71 -59.9358
```

The point-charge model gives +1.134 eV for the images. Beyond 5.42 Å the 39 far atoms' potentials differ from the model's by −0.260 V, with a scatter of 0.208 V. So E_corr = 1.134 − (−3)(−0.260) = +0.353 eV.

E_defect − E_perfect = −737.8038 − (−735.6855) = −2.118 eV.

With the second sampling of k the same atoms gave this.

```
   1 F= -.73787592E+03 E0= -.73787592E+03  d E =-.277405E-12
```

There the difference is −737.8759 − (−735.8194) = −2.056 eV. The error bar is √(0.062² + 0.625² + 0.001²), which is rounded to 0.63 eV.

Against the pure elements, with E_F = 0, E_f = −2.118 + (0.353) − (−14.594) + (−3)(2.231) = 6.14 ± 0.63 eV. It becomes 6.14 − (−0.14) = 6.28 eV when Se-rich and 6.14 − (−0.56) = 6.70 eV when Se-poor.

##### Its transition levels

Its lowest states cross where E_F = (2.63 − (2.29))/1 = 0.34 eV, from 0 to −1.

#### The As-on-Zn antisite, on site Zn2

##### Charge +3

VASP printed this energy after each step of the relaxation, in eV, and then these last iterations.

```
   1 F= -.74635744E+03 E0= -.74634656E+03  d E =-.217617E-01
   1 F= -.74696915E+03 E0= -.74695831E+03  d E =-.746969E+03
   2 F= -.74704877E+03 E0= -.74703813E+03  d E =-.747049E+03
   3 F= -.74709896E+03 E0= -.74708811E+03  d E =-.747099E+03
   4 F= -.74711668E+03 E0= -.74710566E+03  d E =-.747117E+03
   5 F= -.74712477E+03 E0= -.74711367E+03  d E =-.747125E+03
   1 F= -.74712773E+03 E0= -.74711665E+03  d E =-.221656E-01
   1 F= -.74712774E+03 E0= -.74711665E+03  d E =-.221829E-01
   1 F= -.74712917E+03 E0= -.74711844E+03  d E =-.747129E+03
   2 F= -.74712737E+03 E0= -.74711647E+03  d E =-.747127E+03
   3 F= -.74713082E+03 E0= -.74711975E+03  d E =-.747131E+03
   4 F= -.74713183E+03 E0= -.74712081E+03  d E =-.747132E+03
   5 F= -.74713291E+03 E0= -.74712185E+03  d E =-.747133E+03
   6 F= -.74713360E+03 E0= -.74712276E+03  d E =-.747134E+03
   7 F= -.74713300E+03 E0= -.74712202E+03  d E =-.747133E+03
   8 F= -.74713396E+03 E0= -.74712301E+03  d E =-.747134E+03
   1 F= -.74713416E+03 E0= -.74712319E+03  d E =-.219514E-01

       N       E                     dE             d eps       ncg     rms          rms(c)
...
DAV:   8    -0.747133129653E+03    0.13491E-02   -0.58953E-02   536   0.399E-01    0.596E-01
DAV:   9    -0.747133108433E+03    0.21220E-04   -0.20261E-02   576   0.235E-01    0.675E-02
DAV:  10    -0.747134566067E+03   -0.14576E-02   -0.41838E-03   448   0.123E-01    0.310E-01
DAV:  11    -0.747133880110E+03    0.68596E-03   -0.18885E-03   408   0.956E-02    0.949E-02
DAV:  12    -0.747134130801E+03   -0.25069E-03   -0.32776E-04   352   0.281E-02    0.244E-02
DAV:  13    -0.747134164293E+03   -0.33492E-04   -0.43245E-05   336   0.264E-02
   1 F= -.74713416E+03 E0= -.74712319E+03  d E =-.219514E-01

  free  energy   TOTEN  =      -747.1341642935 eV
  energy  without entropy=     -747.1122128928  energy(sigma->0) =     -747.12318859
```

It started from the perfect crystal's positions, slightly shaken. In 17 steps F fell by 0.78 eV, E0 ended at −747.1232 eV, and the largest force ended at 0.009 eV/Å. Its electrons are even in number, and this run had no unpaired spins. The last 10 of those steps, a run of their own, and the second sampling of k took 19 min of wall time on 16 CPU cores.

Its atoms are Na 1 to 14, Zn 15 to 41, As 42 to 56 and Se 57 to 70. These are the relaxed atoms nearest to the defect, and any others that moved far.

| Atom | From the defect (Å) | Offset x, y, z (Å) | Moved (Å) |
|---|---|---|---|
| As54 (the defect's) | 0.00 | 0.00 0.00 0.00 | 0.22 |
| As55 | 2.44 | 2.04 −1.19 0.59 | 0.02 |
| As42 | 2.44 | 0.00 2.37 0.59 | 0.02 |
| As50 | 2.48 | −2.10 −1.18 0.58 | 0.05 |
| Se69 | 2.94 | −0.01 0.01 −2.94 | 0.11 |
| Zn39 | 3.11 | 2.08 −1.20 −1.99 | 0.13 |
| Zn15 | 3.12 | 0.00 2.40 −1.99 | 0.14 |
| Zn31 | 3.13 | −2.11 −1.20 −1.98 | 0.13 |
| Na5 | 3.51 | 2.07 1.19 2.57 | 0.04 |
| Na1 | 3.53 | −2.12 1.20 2.56 | 0.06 |
| Na13 | 3.54 | −0.02 −2.44 2.56 | 0.08 |
| Zn36 | 4.09 | 1.96 −3.59 0.02 | 0.23 |
| Zn16 | 4.11 | −2.09 3.53 0.02 | 0.21 |
| Zn24 | 4.11 | 2.12 3.52 0.09 | 0.17 |

These pairs are much closer than any of their kind in the perfect crystal: As–As at 2.44 Å, As–As at 2.44 Å, As–As at 2.48 Å and As–Se at 2.94 Å.

VASP's levels round the last filled one were these, in eV.

```
 k-point     1 :       0.1880   -0.1470   -0.3330
  band No.  band energies     occupation
    284       1.3061      2.00000
    285       1.3482      2.00000
    286       1.5142      2.00000
    287       1.6290      2.00000
    288       1.8739      2.00000
    289       2.3398      1.18603
    290       2.3465      0.81397
    291       3.6123      0.00000
    292       4.2279      0.00000
    293       4.3561      0.00000
    294       4.4668      0.00000
    295       4.6277      0.00000
```

The mean potential at the atoms differs from the perfect cell's so that −0.037 eV is added to each, and the perfect cell's highest filled level, 2.247 eV, is taken away. The shares are from VASP's projections on the atoms.

| Band | Level (eV) | Filling | Atoms spanned | Largest shares |
|---|---|---|---|---|
| 289 | 0.06 | 0.59 | 10.2 | As54 25%, As55 9%, Se69 9% |
| 290 | 0.06 | 0.41 | 17.4 | As43 8%, As45 8%, As51 8% |
| 291 | 1.33 | 0.00 | 8 | As54 29%, As55 10%, As50 10% |

Some of these orbitals are only partly filled, so a further distortion or another spin state could lower the energy.

VASP's potentials at the atoms were these, in eV.

```
       1 -51.7946       2 -51.8679       3 -51.7436       4 -51.9038       5 -51.8029
       6 -51.8648       7 -51.7377       8 -51.8991       9 -51.7387      10 -51.8889
      11 -51.6788      12 -51.8830      13 -51.7972      14 -51.8694      15 -42.5884
      16 -42.3569      17 -42.2217      18 -42.3425      19 -42.4354      20 -42.3612
      21 -42.2177      22 -42.3468      23 -42.4525      24 -42.3831      25 -42.2182
      26 -42.3474      27 -42.4579      28 -42.3543      29 -42.2153      30 -42.3554
      31 -42.5566      32 -42.3467      33 -42.2217      34 -42.3453      35 -42.4659
      36 -42.3525      37 -42.2215      38 -42.3497      39 -42.5841      40 -42.2189
      41 -42.3378      42 -56.4722      43 -55.7420      44 -55.7811      45 -55.7438
      46 -55.7654      47 -55.7471      48 -55.7726      49 -55.7388      50 -56.3740
      51 -55.7500      52 -55.7222      53 -55.7429      54 -57.7284      55 -56.4630
      56 -55.7600      57 -60.1210      58 -59.9616      59 -60.1001      60 -59.9772
      61 -60.1083      62 -59.9648      63 -60.0964      64 -59.9825      65 -60.0985
      66 -59.9662      67 -60.1189      68 -59.9719      69 -60.2333      70 -59.9631
```

The point-charge model gives +1.134 eV for the images. Beyond 5.42 Å the 36 far atoms' potentials differ from the model's by +0.054 V, with a scatter of 0.094 V. So E_corr = 1.134 − (+3)(0.054) = +0.971 eV.

E_defect − E_perfect = −747.1232 − (−735.6855) = −11.438 eV.

With the second sampling of k the same atoms gave this.

```
   1 F= -.74709493E+03 E0= -.74708399E+03  d E =-.218927E-01
```

There the difference is −747.0840 − (−735.8194) = −11.265 eV. The error bar is √(0.173² + 0.282² + 0.000²), which is rounded to 0.33 eV.

Against the pure elements, with E_F = 0, E_f = −11.438 + (0.971) + (−8.558) − (−14.594) + (+3)(2.231) = 2.26 ± 0.33 eV. It becomes 2.26 + (−0.30) − (−0.14) = 2.10 eV when Se-rich and 2.26 + (0.00) − (−0.56) = 2.82 eV when Se-poor.

##### Charge +2

VASP printed this energy after each step of the relaxation, in eV, and then these last iterations.

```
   1 F= -.74416174E+03 E0= -.74415443E+03  d E =-.146056E-01  mag=     0.4426
   1 F= -.74472335E+03 E0= -.74471830E+03  d E =-.744723E+03  mag=     1.0064
   2 F= -.74477194E+03 E0= -.74476709E+03  d E =-.744772E+03  mag=     0.9922
   3 F= -.74478857E+03 E0= -.74478362E+03  d E =-.744789E+03  mag=     1.0055
   4 F= -.74480064E+03 E0= -.74479585E+03  d E =-.744801E+03  mag=     1.0091
   5 F= -.74477968E+03 E0= -.74477511E+03  d E =-.744780E+03  mag=     1.0020
   6 F= -.74481367E+03 E0= -.74480897E+03  d E =-.744814E+03  mag=     0.9973
   1 F= -.74481931E+03 E0= -.74481472E+03  d E =-.918880E-02  mag=     1.0001
   1 F= -.74479512E+03 E0= -.74478744E+03  d E =-.153751E-01  mag=     0.3277
   1 F= -.74479904E+03 E0= -.74479136E+03  d E =-.744799E+03  mag=     0.3546
   2 F= -.74480182E+03 E0= -.74479423E+03  d E =-.744802E+03  mag=     0.3819
   3 F= -.74480250E+03 E0= -.74479492E+03  d E =-.744803E+03  mag=     0.4182
   4 F= -.74480306E+03 E0= -.74479551E+03  d E =-.744803E+03  mag=     0.4144
   1 F= -.74480326E+03 E0= -.74479569E+03  d E =-.151495E-01  mag=     0.4206

       N       E                     dE             d eps       ncg     rms          rms(c)
...
DAV:   7    -0.744804955978E+03   -0.70936E-02   -0.48263E-03  1184   0.343E-01    0.719E-01
DAV:   8    -0.744800333053E+03    0.46229E-02   -0.36973E-02  1040   0.283E-01    0.350E-01
DAV:   9    -0.744802705149E+03   -0.23721E-02   -0.35023E-03  1128   0.173E-01    0.461E-02
DAV:  10    -0.744803400292E+03   -0.69514E-03   -0.53270E-04   816   0.885E-02    0.165E-01
DAV:  11    -0.744803165074E+03    0.23522E-03   -0.16012E-04   752   0.520E-02    0.758E-02
DAV:  12    -0.744803261895E+03   -0.96820E-04   -0.12715E-04   672   0.223E-02
   1 F= -.74480326E+03 E0= -.74479569E+03  d E =-.151495E-01  mag=     0.4206

  free  energy   TOTEN  =      -744.8032618947 eV
  energy  without entropy=     -744.7881123741  energy(sigma->0) =     -744.79568713
```

It started from the perfect crystal's positions, slightly shaken. In 14 steps F fell by 0.64 eV, E0 ended at −744.7957 eV, and the largest force ended at 0.011 eV/Å. The cell's moment is 0.42 μB. The last 6 of those steps, a run of their own, and the second sampling of k took 25 min of wall time on 16 CPU cores.

Its atoms are Na 1 to 14, Zn 15 to 41, As 42 to 56 and Se 57 to 70. These are the relaxed atoms nearest to the defect, and any others that moved far or hold much spin, with the moments that VASP found in their spheres.

| Atom | From the defect (Å) | Offset x, y, z (Å) | Moved (Å) | Moment (μB) |
|---|---|---|---|---|
| As54 (the defect's) | 0.00 | 0.00 0.00 0.00 | 0.24 | 0.08 |
| As55 | 2.45 | 2.05 −1.20 0.63 | 0.03 | 0.03 |
| As42 | 2.46 | −0.02 2.38 0.63 | 0.02 | 0.03 |
| As50 | 2.50 | −2.10 −1.20 0.62 | 0.03 | 0.02 |
| Se69 | 2.98 | −0.02 −0.01 −2.98 | 0.17 | 0.03 |
| Zn15 | 3.07 | −0.01 2.37 −1.96 | 0.12 | 0.01 |
| Zn39 | 3.07 | 2.04 −1.20 −1.95 | 0.11 | 0.01 |
| Zn31 | 3.11 | −2.11 −1.20 −1.95 | 0.11 | 0.01 |
| Na5 | 3.52 | 2.06 1.18 2.59 | 0.05 | 0.00 |
| Na13 | 3.52 | −0.03 −2.39 2.59 | 0.03 | 0.00 |
| Na1 | 3.53 | −2.07 1.20 2.59 | 0.05 | 0.00 |
| Zn36 | 4.09 | 1.96 −3.59 0.11 | 0.15 | 0.00 |
| Zn24 | 4.10 | 2.10 3.52 0.11 | 0.16 | 0.00 |
| Zn16 | 4.10 | −2.10 3.53 0.04 | 0.20 | 0.00 |

These pairs are much closer than any of their kind in the perfect crystal: As–As at 2.45 Å, As–As at 2.46 Å, As–As at 2.50 Å and As–Se at 2.98 Å.

VASP's levels round the last filled one were these, in eV.

```
 spin component 1
 k-point     1 :       0.1880   -0.1470   -0.3330
  band No.  band energies     occupation
    285       1.3583      1.00000
    286       1.5510      1.00000
    287       1.6802      1.00000
    288       1.8394      1.00000
    289       2.1982      1.00000
    290       2.3859      0.70867
    291       3.5723      0.00000
    292       4.1895      0.00000
    293       4.3357      0.00000
    294       4.4576      0.00000
    295       4.5839      0.00000
    296       4.6343      0.00000
 spin component 2
 k-point     1 :       0.1880   -0.1470   -0.3330
  band No.  band energies     occupation
    284       1.2992      1.00000
    285       1.3610      1.00000
    286       1.5512      1.00000
    287       1.6836      1.00000
    288       1.8465      1.00000
    289       2.3853      0.72238
    290       2.3912      0.56895
    291       3.6396      0.00000
    292       4.2012      0.00000
    293       4.3528      0.00000
    294       4.4682      0.00000
    295       4.6069      0.00000
```

The mean potential at the atoms differs from the perfect cell's so that −0.048 eV is added to each, and the perfect cell's highest filled level, 2.247 eV, is taken away. The shares are from VASP's projections on the atoms.

| Spin | Band | Level (eV) | Filling | Atoms spanned | Largest shares |
|---|---|---|---|---|---|
| up | 290 | 0.09 | 0.71 | 15 | As53 9%, As51 9%, As43 9% |
| up | 291 | 1.28 | 0.00 | 8.2 | As54 28%, As55 10%, Se69 9% |
| down | 289 | 0.09 | 0.72 | 17 | As49 8%, As47 8%, As51 8% |
| down | 290 | 0.10 | 0.57 | 10.2 | As54 25%, As42 10%, As55 10% |
| down | 291 | 1.35 | 0.00 | 7.8 | As54 30%, Se69 11%, As55 9% |

The orbital that holds the hole, or part of it, spans 17 atoms and lies near the valence band's edge, so the hole has gone to the band. From this start the defect doesn't localise that carrier, so this isn't counted as a charge state of its own. The carrier is taken as free, which leaves out any weaker binding.

##### Charge +1

VASP printed this energy after each step of the relaxation, in eV, and then these last iterations.

```
   1 F= -.74177608E+03 E0= -.74177608E+03  d E =-.165778E-17
   1 F= -.74233555E+03 E0= -.74233555E+03  d E =-.742336E+03
   2 F= -.74240118E+03 E0= -.74240118E+03  d E =-.742401E+03
   3 F= -.74241831E+03 E0= -.74241831E+03  d E =-.742418E+03
   4 F= -.74242357E+03 E0= -.74242357E+03  d E =-.742424E+03
   1 F= -.74242680E+03 E0= -.74242680E+03  d E =-.132242E-11
   1 F= -.74242704E+03 E0= -.74242704E+03  d E =-.343441E-16
   1 F= -.74242867E+03 E0= -.74242867E+03  d E =-.742429E+03
   2 F= -.74242880E+03 E0= -.74242880E+03  d E =-.742429E+03
   3 F= -.74243128E+03 E0= -.74243128E+03  d E =-.742431E+03
   4 F= -.74243197E+03 E0= -.74243197E+03  d E =-.742432E+03
   5 F= -.74243265E+03 E0= -.74243265E+03  d E =-.742433E+03
   1 F= -.74243289E+03 E0= -.74243289E+03  d E =-.549900E-11

       N       E                     dE             d eps       ncg     rms          rms(c)
...
DAV:   2    -0.742441440523E+03    0.38255E-01   -0.24093E-01   760   0.264E+00    0.438E-01
DAV:   3    -0.742429713422E+03    0.11727E-01   -0.13440E-01   792   0.101E+00    0.259E-01
DAV:   4    -0.742433300569E+03   -0.35871E-02   -0.40245E-02   608   0.641E-01    0.193E-01
DAV:   5    -0.742433082060E+03    0.21851E-03   -0.64872E-03   680   0.812E-01    0.879E-02
DAV:   6    -0.742432925264E+03    0.15680E-03   -0.16462E-03   640   0.233E-01    0.817E-02
DAV:   7    -0.742432885119E+03    0.40145E-04   -0.75525E-04   528   0.265E-01
   1 F= -.74243289E+03 E0= -.74243289E+03  d E =-.549900E-11

  free  energy   TOTEN  =      -742.4328851187 eV
  energy  without entropy=     -742.4328851187  energy(sigma->0) =     -742.43288512
```

It started from the perfect crystal's positions, slightly shaken. In 13 steps F fell by 0.66 eV, E0 ended at −742.4329 eV, and the largest force ended at 0.019 eV/Å. Its electrons are even in number, and this run had no unpaired spins. The last 7 of those steps, a run of their own, and the second sampling of k took 7 min of wall time on 16 CPU cores.

Its atoms are Na 1 to 14, Zn 15 to 41, As 42 to 56 and Se 57 to 70. These are the relaxed atoms nearest to the defect, and any others that moved far.

| Atom | From the defect (Å) | Offset x, y, z (Å) | Moved (Å) |
|---|---|---|---|
| As54 (the defect's) | 0.00 | 0.00 0.00 0.00 | 0.25 |
| As55 | 2.47 | 2.04 −1.21 0.70 | 0.09 |
| As42 | 2.48 | −0.03 2.38 0.70 | 0.08 |
| As50 | 2.52 | −2.11 −1.20 0.65 | 0.04 |
| Se69 | 3.00 | −0.04 0.00 −3.00 | 0.19 |
| Zn39 | 3.01 | 2.02 −1.19 −1.89 | 0.05 |
| Zn15 | 3.03 | −0.04 2.37 −1.89 | 0.06 |
| Zn31 | 3.08 | −2.10 −1.20 −1.91 | 0.07 |
| Na13 | 3.54 | −0.04 −2.39 2.61 | 0.04 |
| Na5 | 3.55 | 2.04 1.17 2.66 | 0.10 |
| Na1 | 3.58 | −2.11 1.18 2.63 | 0.07 |
| Zn24 | 4.08 | 2.07 3.51 0.18 | 0.10 |
| Zn36 | 4.09 | 1.96 −3.58 0.13 | 0.13 |
| Zn16 | 4.10 | −2.11 3.51 0.12 | 0.13 |

These pairs are much closer than any of their kind in the perfect crystal: As–As at 2.47 Å, As–As at 2.48 Å, As–As at 2.52 Å and As–Se at 3.00 Å.

VASP's levels round the last filled one were these, in eV.

```
 k-point     1 :       0.1880   -0.1470   -0.3330
  band No.  band energies     occupation
    285       1.3547      2.00000
    286       1.5511      2.00000
    287       1.7146      2.00000
    288       1.8139      2.00000
    289       2.2413      2.00000
    290       2.3892      2.00000
    291       3.6158      0.00000
    292       4.1698      0.00000
    293       4.3289      0.00000
    294       4.4594      0.00000
    295       4.5648      0.00000
    296       4.6227      0.00000
```

The mean potential at the atoms differs from the perfect cell's so that −0.058 eV is added to each, and the perfect cell's highest filled level, 2.247 eV, is taken away. The shares are from VASP's projections on the atoms.

| Band | Level (eV) | Filling | Atoms spanned | Largest shares |
|---|---|---|---|---|
| 290 | 0.08 | 1.00 | 15.3 | As43 9%, As53 9%, As51 9% |
| 291 | 1.31 | 0.00 | 8.2 | As54 28%, Se69 12%, As55 9% |

VASP's potentials at the atoms were these, in eV.

```
       1 -51.8383       2 -51.9405       3 -51.7823       4 -52.0119       5 -51.8373
       6 -51.9421       7 -51.7761       8 -51.9963       9 -51.8097      10 -51.9956
      11 -51.7782      12 -51.9958      13 -51.8436      14 -51.9405      15 -42.6548
      16 -42.4406      17 -42.0440      18 -42.3078      19 -42.5464      20 -42.4376
      21 -42.0682      22 -42.3113      23 -42.5476      24 -42.4492      25 -42.0598
      26 -42.3092      27 -42.5509      28 -42.4283      29 -42.0586      30 -42.3136
      31 -42.5963      32 -42.4323      33 -42.0488      34 -42.3132      35 -42.5681
      36 -42.4314      37 -42.0541      38 -42.3114      39 -42.6543      40 -42.0486
      41 -42.2987      42 -56.3390      43 -55.5004      44 -55.8498      45 -55.5114
      46 -55.8206      47 -55.5042      48 -55.8341      49 -55.5101      50 -56.2639
      51 -55.5040      52 -55.8126      53 -55.5044      54 -57.2728      55 -56.3300
      56 -55.4946      57 -60.1778      58 -59.8892      59 -60.1465      60 -59.9114
      61 -60.1472      62 -59.9025      63 -60.1380      64 -59.9045      65 -60.1494
      66 -59.8962      67 -60.1745      68 -59.9052      69 -60.1224      70 -59.8956
```

The point-charge model gives +0.126 eV for the images. Beyond 5.42 Å the 36 far atoms' potentials differ from the model's by −0.126 V, with a scatter of 0.060 V. So E_corr = 0.126 − (+1)(−0.126) = +0.252 eV.

E_defect − E_perfect = −742.4329 − (−735.6855) = −6.747 eV.

With the second sampling of k the same atoms gave this.

```
   1 F= -.74252426E+03 E0= -.74252426E+03  d E =-.295441E-29
```

There the difference is −742.5243 − (−735.8194) = −6.705 eV. The error bar is √(0.043² + 0.060² + 0.000²), which is rounded to 0.08 eV.

Against the pure elements, with E_F = 0, E_f = −6.747 + (0.252) + (−8.558) − (−14.594) + (+1)(2.231) = 1.77 ± 0.08 eV. It becomes 1.77 + (−0.30) − (−0.14) = 1.61 eV when Se-rich and 1.77 + (0.00) − (−0.56) = 2.33 eV when Se-poor.

##### Charge 0

VASP printed this energy after each step of the relaxation, in eV, and then these last iterations.

```
   1 F= -.73886637E+03 E0= -.73886637E+03  d E =-.988622E-14  mag=     1.0000
   1 F= -.73906535E+03 E0= -.73906535E+03  d E =-.739065E+03  mag=     1.0000
   2 F= -.73910798E+03 E0= -.73910798E+03  d E =-.739108E+03  mag=     1.0000
   3 F= -.73911807E+03 E0= -.73911807E+03  d E =-.739118E+03  mag=     1.0000
   1 F= -.73912193E+03 E0= -.73912193E+03  d E =-.226475E-28  mag=     1.0000
   1 F= -.73912189E+03 E0= -.73912189E+03  d E =-.698506E-16  mag=     1.0000
   1 F= -.73912388E+03 E0= -.73912388E+03  d E =-.739124E+03  mag=     1.0000
   2 F= -.73912436E+03 E0= -.73912436E+03  d E =-.739124E+03  mag=     1.0000
   1 F= -.73912500E+03 E0= -.73912500E+03  d E =-.179352E-27  mag=     1.0000

       N       E                     dE             d eps       ncg     rms          rms(c)
DAV:   1    -0.739130047266E+03   -0.73913E+03   -0.11427E+00  1328   0.262E+00    0.681E-01
DAV:   2    -0.739126593544E+03    0.34537E-02   -0.52102E-02  1264   0.112E+00    0.332E-01
DAV:   3    -0.739124970861E+03    0.16227E-02   -0.12981E-02  1280   0.330E-01    0.168E-01
DAV:   4    -0.739124948292E+03    0.22569E-04   -0.46310E-03  1328   0.407E-01    0.824E-02
DAV:   5    -0.739124998238E+03   -0.49946E-04   -0.13908E-03  1208   0.133E-01
   1 F= -.73912500E+03 E0= -.73912500E+03  d E =-.179352E-27  mag=     1.0000

  free  energy   TOTEN  =      -739.1249982381 eV
  energy  without entropy=     -739.1249982381  energy(sigma->0) =     -739.12499824
```

It started from PET-OMat's structure, slightly shaken. In 9 steps F fell by 0.26 eV, E0 ended at −739.1250 eV, and the largest force ended at 0.024 eV/Å. The cell's moment is 1.00 μB. The last 4 of those steps, a run of their own, and the second sampling of k took 12 min of wall time on 16 CPU cores.

Its atoms are Na 1 to 14, Zn 15 to 41, As 42 to 56 and Se 57 to 70. These are the relaxed atoms nearest to the defect, and any others that moved far or hold much spin, with the moments that VASP found in their spheres.

| Atom | From the defect (Å) | Offset x, y, z (Å) | Moved (Å) | Moment (μB) |
|---|---|---|---|---|
| As54 (the defect's) | 0.00 | 0.00 0.00 0.00 | 0.10 | 0.21 |
| As42 | 2.53 | −0.06 2.51 0.36 | 0.16 | 0.05 |
| As55 | 2.54 | 2.19 −1.24 0.35 | 0.19 | 0.06 |
| As50 | 2.58 | −2.24 −1.24 0.32 | 0.18 | 0.06 |
| Zn39 | 3.15 | 2.00 −1.16 −2.15 | 0.05 | 0.00 |
| Zn15 | 3.16 | −0.04 2.31 −2.15 | 0.05 | 0.00 |
| Zn31 | 3.19 | −2.05 −1.15 −2.16 | 0.06 | 0.00 |
| Na13 | 3.22 | −0.04 −2.33 2.22 | 0.04 | 0.00 |
| Na5 | 3.22 | 1.99 1.16 2.26 | 0.04 | 0.00 |
| Se69 | 3.25 | −0.02 0.00 −3.25 | 0.10 | 0.04 |
| Na1 | 3.26 | −2.07 1.17 2.23 | 0.01 | 0.00 |
| Zn24 | 4.11 | 2.02 3.57 −0.19 | 0.12 | 0.01 |
| Zn36 | 4.13 | 2.03 −3.59 −0.18 | 0.10 | 0.01 |
| Zn16 | 4.14 | −2.14 3.53 −0.26 | 0.18 | 0.01 |

These pairs are much closer than any of their kind in the perfect crystal: As–As at 2.53 Å, As–As at 2.54 Å and As–As at 2.58 Å.

VASP's levels round the last filled one were these, in eV.

```
 spin component 1
 k-point     1 :       0.1880   -0.1470   -0.3330
  band No.  band energies     occupation
    286       1.4269      1.00000
    287       1.6160      1.00000
    288       1.9819      1.00000
    289       2.2670      1.00000
    290       2.5038      1.00000
    291       3.0059      1.00000
    292       4.2223      0.00000
    293       4.3889      0.00000
    294       4.4799      0.00000
    295       4.5728      0.00000
    296       4.6353      0.00000
    297       4.7485      0.00000
 spin component 2
 k-point     1 :       0.1880   -0.1470   -0.3330
  band No.  band energies     occupation
    285       1.3041      1.00000
    286       1.4306      1.00000
    287       1.6234      1.00000
    288       2.0023      1.00000
    289       2.2690      1.00000
    290       2.6828      1.00000
    291       3.6225      0.00000
    292       4.2348      0.00000
    293       4.4041      0.00000
    294       4.5094      0.00000
    295       4.5896      0.00000
    296       4.6506      0.00000
```

The mean potential at the atoms differs from the perfect cell's so that −0.050 eV is added to each, and the perfect cell's highest filled level, 2.247 eV, is taken away. The shares are from VASP's projections on the atoms.

| Spin | Band | Level (eV) | Filling | Atoms spanned | Largest shares |
|---|---|---|---|---|---|
| up | 290 | 0.21 | 1.00 | 6.6 | As54 35%, As55 9%, As42 8% |
| up | 291 | 0.71 | 1.00 | 9.1 | As54 23%, As55 14%, As50 13% |
| up | 292 | 1.92 | 0.00 | 33.6 | Zn15 5%, Zn35 5%, Zn23 4% |
| down | 290 | 0.39 | 1.00 | 8.2 | As54 28%, As55 12%, As42 11% |
| down | 291 | 1.32 | 0.00 | 7 | As54 33%, As55 9%, As50 9% |

E_defect − E_perfect = −739.1250 − (−735.6855) = −3.440 eV.

With the second sampling of k the same atoms gave this.

```
   1 F= -.73918402E+03 E0= -.73918402E+03  d E =-.228755E-20  mag=     0.9999
```

There the difference is −739.1840 − (−735.8194) = −3.365 eV. The error bar is √(0.075² + 0.000²), which is rounded to 0.08 eV.

Against the pure elements, with E_F = 0, E_f = −3.440 + (−8.558) − (−14.594) = 2.60 ± 0.08 eV. It becomes 2.60 + (−0.30) − (−0.14) = 2.43 eV when Se-rich and 2.60 + (0.00) − (−0.56) = 3.16 eV when Se-poor.

##### Charge −1

VASP printed this energy after each step of the relaxation, in eV, and then these last iterations.

```
   1 F= -.73484867E+03 E0= -.73484867E+03  d E =-.261580E-16
   1 F= -.73568050E+03 E0= -.73568050E+03  d E =-.735681E+03
   2 F= -.73581129E+03 E0= -.73581129E+03  d E =-.735811E+03
   3 F= -.73584704E+03 E0= -.73584704E+03  d E =-.735847E+03
   4 F= -.73586060E+03 E0= -.73586060E+03  d E =-.735861E+03
   5 F= -.73586733E+03 E0= -.73586733E+03  d E =-.735867E+03
   6 F= -.73587186E+03 E0= -.73587186E+03  d E =-.735872E+03
   7 F= -.73587590E+03 E0= -.73587590E+03  d E =-.735876E+03
   8 F= -.73587906E+03 E0= -.73587906E+03  d E =-.735879E+03
   1 F= -.73587987E+03 E0= -.73587987E+03  d E =-.122952E-20

       N       E                     dE             d eps       ncg     rms          rms(c)
...
DAV:   3    -0.735876840615E+03    0.14840E-01   -0.10271E-01   720   0.111E+00    0.441E-01
DAV:   4    -0.735879776328E+03   -0.29357E-02   -0.59643E-02   705   0.687E-01    0.233E-01
DAV:   5    -0.735880054825E+03   -0.27850E-03   -0.10962E-02   705   0.546E-01    0.179E-01
DAV:   6    -0.735879806816E+03    0.24801E-03   -0.19023E-03   750   0.341E-01    0.753E-02
DAV:   7    -0.735879852199E+03   -0.45383E-04   -0.17992E-03   660   0.158E-01    0.444E-02
DAV:   8    -0.735879866844E+03   -0.14645E-04   -0.32785E-04   510   0.914E-02
   1 F= -.73587987E+03 E0= -.73587987E+03  d E =-.122952E-20

  free  energy   TOTEN  =      -735.8798668441 eV
  energy  without entropy=     -735.8798668441  energy(sigma->0) =     -735.87986684
```

It started from the perfect crystal's positions, slightly shaken. In 10 steps F fell by 1.03 eV, E0 ended at −735.8799 eV, and the largest force ended at 0.046 eV/Å. Its electrons are even in number, and this run had no unpaired spins. The relaxation and the second sampling of k took 3 min of wall time on 60 CPU cores.

Its atoms are Na 1 to 14, Zn 15 to 41, As 42 to 56 and Se 57 to 70. These are the relaxed atoms nearest to the defect, and any others that moved far.

| Atom | From the defect (Å) | Offset x, y, z (Å) | Moved (Å) |
|---|---|---|---|
| As54 (the defect's) | 0.00 | 0.00 0.00 0.00 | 0.46 |
| As42 | 2.54 | −0.07 2.53 −0.07 | 0.14 |
| As55 | 2.57 | 2.28 −1.18 −0.10 | 0.25 |
| As50 | 2.61 | −2.32 −1.20 −0.13 | 0.26 |
| Na13 | 2.91 | −0.01 −2.26 1.84 | 0.09 |
| Na5 | 2.95 | 1.97 1.15 1.88 | 0.09 |
| Na1 | 2.97 | −2.03 1.13 1.85 | 0.09 |
| Zn39 | 3.40 | 2.02 −1.09 −2.51 | 0.07 |
| Zn15 | 3.43 | −0.03 2.34 −2.51 | 0.06 |
| Zn31 | 3.44 | −2.05 −1.12 −2.53 | 0.05 |
| Se69 | 3.54 | −0.01 0.04 −3.54 | 0.03 |
| As56 | 3.94 | −0.02 0.02 3.94 | 0.13 |
| Zn28 | 4.11 | −2.05 −3.53 −0.48 | 0.03 |
| Zn36 | 4.12 | 2.09 −3.52 −0.47 | 0.05 |

These pairs are much closer than any of their kind in the perfect crystal: As–As at 2.54 Å, As–As at 2.57 Å and As–As at 2.61 Å.

VASP's levels round the last filled one were these, in eV.

```
 k-point     1 :       0.1880   -0.1470   -0.3330
  band No.  band energies     occupation
    286       1.3838      2.00000
    287       1.5705      2.00000
    288       2.0577      2.00000
    289       2.1967      2.00000
    290       2.9023      2.00000
    291       3.2288      2.00000
    292       4.2121      0.00000
    293       4.4326      0.00000
    294       4.4640      0.00000
    295       4.5923      0.00000
    296       4.6529      0.00000
    297       4.7187      0.00000
```

The mean potential at the atoms differs from the perfect cell's so that −0.038 eV is added to each, and the perfect cell's highest filled level, 2.247 eV, is taken away. The shares are from VASP's projections on the atoms.

| Band | Level (eV) | Filling | Atoms spanned | Largest shares |
|---|---|---|---|---|
| 290 | 0.62 | 1.00 | 7.5 | As54 31%, As55 12%, As50 11% |
| 291 | 0.94 | 1.00 | 7.4 | As54 32%, As55 11%, As50 10% |
| 292 | 1.93 | 0.00 | 27.3 | Zn22 6%, Zn30 6%, Zn34 6% |

VASP's potentials at the atoms were these, in eV.

```
       1 -51.8004       2 -52.1260       3 -51.8656       4 -52.1008       5 -51.7909
       6 -52.1255       7 -51.8341       8 -52.1061       9 -51.8884      10 -52.0829
      11 -51.9727      12 -52.0742      13 -51.8679      14 -52.1103      15 -42.3264
      16 -42.2056      17 -42.3437      18 -42.5883      19 -42.4855      20 -42.1447
      21 -42.3642      22 -42.5875      23 -42.4894      24 -42.2197      25 -42.3588
      26 -42.5859      27 -42.4701      28 -42.1403      29 -42.3530      30 -42.5917
      31 -42.2069      32 -42.1168      33 -42.3435      34 -42.5831      35 -42.5100
      36 -42.1544      37 -42.3619      38 -42.5843      39 -42.2255      40 -42.3427
      41 -42.4381      42 -55.7325      43 -55.8098      44 -55.6183      45 -55.7958
      46 -55.5981      47 -55.7942      48 -55.6597      49 -55.7931      50 -55.4365
      51 -55.7976      52 -55.6316      53 -55.8003      54 -55.4297      55 -55.4936
      56 -55.6725      57 -60.0509      58 -60.0983      59 -59.9899      60 -60.1435
      61 -60.0101      62 -60.1432      63 -59.9885      64 -60.1415      65 -59.9875
      66 -60.1058      67 -59.9942      68 -60.1420      69 -59.8857      70 -60.1026
```

The point-charge model gives +0.126 eV for the images. Beyond 5.42 Å the 39 far atoms' potentials differ from the model's by −0.037 V, with a scatter of 0.059 V. So E_corr = 0.126 − (−1)(−0.037) = +0.089 eV.

E_defect − E_perfect = −735.8799 − (−735.6855) = −0.194 eV.

With the second sampling of k the same atoms gave this.

```
   1 F= -.73583525E+03 E0= -.73583525E+03  d E =-.717770E-34
```

There the difference is −735.8352 − (−735.8194) = −0.016 eV. The error bar is √(0.179² + 0.059² + 0.001²), which is rounded to 0.19 eV.

Against the pure elements, with E_F = 0, E_f = −0.194 + (0.089) + (−8.558) − (−14.594) + (−1)(2.231) = 3.70 ± 0.19 eV. It becomes 3.70 + (−0.30) − (−0.14) = 3.54 eV when Se-rich and 3.70 + (0.00) − (−0.56) = 4.26 eV when Se-poor.

##### Its transition levels

Its lowest states cross where E_F = (2.60 − (1.77))/1 = 0.83 eV, from +1 to 0 and E_F = (3.70 − (2.60))/1 = 1.10 eV, from 0 to −1.

#### The As-on-Se antisite, on site Se1

##### Charge 0

VASP printed this energy after each step of the relaxation, in eV, and then these last iterations.

```
   1 F= -.73451326E+03 E0= -.73451326E+03  d E =-.446112E-06  mag=     1.0001
   1 F= -.73457198E+03 E0= -.73457198E+03  d E =-.734572E+03  mag=     1.0000
   2 F= -.73458319E+03 E0= -.73458319E+03  d E =-.734583E+03  mag=     1.0000
   1 F= -.73458724E+03 E0= -.73458724E+03  d E =-.962396E-08  mag=     1.0000
   1 F= -.73458727E+03 E0= -.73458727E+03  d E =-.961257E-08  mag=     1.0000
   1 F= -.73458895E+03 E0= -.73458895E+03  d E =-.734589E+03  mag=     1.0000
   2 F= -.73459033E+03 E0= -.73459033E+03  d E =-.734590E+03  mag=     1.0000
   3 F= -.73458918E+03 E0= -.73458918E+03  d E =-.734589E+03  mag=     1.0000
   4 F= -.73459199E+03 E0= -.73459199E+03  d E =-.734592E+03  mag=     1.0000
   5 F= -.73459257E+03 E0= -.73459257E+03  d E =-.734593E+03  mag=     1.0000
   1 F= -.73459257E+03 E0= -.73459257E+03  d E =-.177180E-08  mag=     1.0000
   1 F= -.73459328E+03 E0= -.73459328E+03  d E =-.221118E-08  mag=     1.0000

       N       E                     dE             d eps       ncg     rms          rms(c)
DAV:   1    -0.734595450497E+03   -0.73460E+03   -0.11099E+00  1280   0.198E+00    0.562E-01
DAV:   2    -0.734593673982E+03    0.17765E-02   -0.23358E-02  1276   0.681E-01    0.295E-01
DAV:   3    -0.734593063884E+03    0.61010E-03   -0.48126E-03  1296   0.289E-01    0.138E-01
DAV:   4    -0.734593258828E+03   -0.19494E-03   -0.28186E-03  1376   0.260E-01    0.548E-02
DAV:   5    -0.734593283108E+03   -0.24281E-04   -0.42622E-04   888   0.915E-02
   1 F= -.73459328E+03 E0= -.73459328E+03  d E =-.221118E-08  mag=     1.0000

  free  energy   TOTEN  =      -734.5932831084 eV
  energy  without entropy=     -734.5932831062  energy(sigma->0) =     -734.59328311
```

It started from PET-OMat's structure, slightly shaken. In 12 steps F fell by 0.08 eV, E0 ended at −734.5933 eV, and the largest force ended at 0.031 eV/Å. The cell's moment is 1.00 μB. The last 8 of those steps, a run of their own, and the second sampling of k took 18 min of wall time on 16 CPU cores.

Its atoms are Na 1 to 14, Zn 15 to 42, As 43 to 57 and Se 58 to 70. These are the relaxed atoms nearest to the defect, and any others that moved far or hold much spin, with the moments that VASP found in their spheres.

| Atom | From the defect (Å) | Offset x, y, z (Å) | Moved (Å) | Moment (μB) |
|---|---|---|---|---|
| As57 (the defect's) | 0.00 | 0.00 0.00 0.00 | 0.02 | 0.01 |
| Zn15 | 2.46 | −0.02 2.26 0.96 | 0.10 | 0.00 |
| Zn39 | 2.46 | 1.97 −1.14 0.95 | 0.11 | 0.00 |
| Zn31 | 2.47 | −1.97 −1.14 0.96 | 0.10 | 0.00 |
| Zn40 | 2.67 | −0.01 −0.02 2.67 | 0.40 | 0.02 |
| Na6 | 2.95 | 2.02 1.16 −1.81 | 0.05 | 0.00 |
| Na2 | 2.97 | −2.03 1.20 −1.81 | 0.04 | 0.00 |
| Na14 | 2.98 | 0.00 −2.36 −1.81 | 0.02 | 0.00 |
| Se66 | 4.11 | −4.11 0.00 0.04 | 0.02 | 0.01 |
| Se62 | 4.11 | 2.04 3.57 0.04 | 0.03 | 0.01 |
| Se64 | 4.11 | −2.05 −3.56 0.04 | 0.03 | 0.01 |
| Se68 | 4.11 | 2.06 −3.56 0.04 | 0.03 | 0.01 |
| Se60 | 4.12 | 4.12 0.01 0.04 | 0.03 | 0.01 |
| Se58 | 4.12 | −2.06 3.57 0.05 | 0.04 | 0.01 |

VASP's levels round the last filled one were these, in eV.

```
 spin component 1
 k-point     1 :       0.1880   -0.1470   -0.3330
  band No.  band energies     occupation
    289       1.3686      1.00000
    290       1.4270      1.00000
    291       1.5436      1.00000
    292       1.7099      1.00000
    293       2.0714      1.00000
    294       2.2065      1.00000
    295       4.2377      0.00000
    296       4.3948      0.00000
    297       4.4775      0.00000
    298       4.5745      0.00000
    299       4.6205      0.00000
    300       4.7038      0.00000
 spin component 2
 k-point     1 :       0.1880   -0.1470   -0.3330
  band No.  band energies     occupation
    288       1.3135      1.00000
    289       1.3893      1.00000
    290       1.4686      1.00000
    291       1.5908      1.00000
    292       1.7237      1.00000
    293       2.1544      1.00000
    294       2.3637      0.00000
    295       4.2393      0.00000
    296       4.3964      0.00000
    297       4.4819      0.00000
    298       4.5853      0.00000
    299       4.6246      0.00000
```

The mean potential at the atoms differs from the perfect cell's so that +0.024 eV is added to each, and the perfect cell's highest filled level, 2.247 eV, is taken away. The shares are from VASP's projections on the atoms.

| Spin | Band | Level (eV) | Filling | Atoms spanned | Largest shares |
|---|---|---|---|---|---|
| up | 294 | −0.02 | 1.00 | 29.2 | As44 5%, As46 5%, As48 5% |
| up | 295 | 2.02 | 0.00 | 31.9 | Zn42 5%, Zn18 5%, Zn34 5% |
| down | 293 | −0.07 | 1.00 | 19 | As44 8%, As46 8%, As48 8% |
| down | 294 | 0.14 | 0.00 | 19.4 | As43 9%, As55 9%, As45 8% |

The orbital that holds the hole, or part of it, spans 19.4 atoms and lies near the valence band's edge, so the hole has gone to the band. From this start the defect doesn't localise that carrier, so this isn't counted as a charge state of its own. The carrier is taken as free, which leaves out any weaker binding.

##### Charge −1

VASP printed this energy after each step of the relaxation, in eV, and then these last iterations.

```
   1 F= -.73183255E+03 E0= -.73183255E+03  d E =-.242111E-11
   1 F= -.73215940E+03 E0= -.73215940E+03  d E =-.732159E+03
   2 F= -.73220529E+03 E0= -.73220529E+03  d E =-.732205E+03
   3 F= -.73222425E+03 E0= -.73222425E+03  d E =-.732224E+03
   4 F= -.73223529E+03 E0= -.73223529E+03  d E =-.732235E+03
   5 F= -.73224390E+03 E0= -.73224390E+03  d E =-.732244E+03
   1 F= -.73224754E+03 E0= -.73224754E+03  d E =-.608360E-30
   1 F= -.73224767E+03 E0= -.73224767E+03  d E =-.817759E-37
   1 F= -.73224918E+03 E0= -.73224918E+03  d E =-.732249E+03
   2 F= -.73224960E+03 E0= -.73224960E+03  d E =-.732250E+03
   3 F= -.73225041E+03 E0= -.73225041E+03  d E =-.732250E+03
   4 F= -.73225116E+03 E0= -.73225116E+03  d E =-.732251E+03
   5 F= -.73225091E+03 E0= -.73225091E+03  d E =-.732251E+03
   6 F= -.73225168E+03 E0= -.73225168E+03  d E =-.732252E+03
   1 F= -.73225182E+03 E0= -.73225182E+03  d E =-.118643E-28

       N       E                     dE             d eps       ncg     rms          rms(c)
DAV:   1    -0.732258928965E+03   -0.73226E+03   -0.90892E-01   664   0.230E+00    0.539E-01
DAV:   2    -0.732253120011E+03    0.58090E-02   -0.52618E-02   644   0.119E+00    0.280E-01
DAV:   3    -0.732251192032E+03    0.19280E-02   -0.17197E-02   648   0.317E-01    0.148E-01
DAV:   4    -0.732251791365E+03   -0.59933E-03   -0.77264E-03   648   0.301E-01    0.880E-02
DAV:   5    -0.732251824216E+03   -0.32851E-04   -0.10986E-03   616   0.166E-01
   1 F= -.73225182E+03 E0= -.73225182E+03  d E =-.118643E-28

  free  energy   TOTEN  =      -732.2518242165 eV
  energy  without entropy=     -732.2518242165  energy(sigma->0) =     -732.25182422
```

At this charge every ion could keep its nominal one. It started from the perfect crystal's positions, slightly shaken. In 15 steps F fell by 0.42 eV, E0 ended at −732.2518 eV, and the largest force ended at 0.012 eV/Å. Its electrons are even in number, and this run had no unpaired spins. The last 8 of those steps, a run of their own, and the second sampling of k took 11 min of wall time on 16 CPU cores.

Its atoms are Na 1 to 14, Zn 15 to 42, As 43 to 57 and Se 58 to 70. These are the relaxed atoms nearest to the defect, and any others that moved far.

| Atom | From the defect (Å) | Offset x, y, z (Å) | Moved (Å) |
|---|---|---|---|
| As57 (the defect's) | 0.00 | 0.00 0.00 0.00 | 0.01 |
| Zn39 | 2.46 | 1.96 −1.13 0.96 | 0.12 |
| Zn15 | 2.46 | −0.01 2.26 0.97 | 0.09 |
| Zn31 | 2.46 | −1.96 −1.14 0.97 | 0.11 |
| Zn40 | 2.75 | 0.02 0.01 2.75 | 0.31 |
| Na6 | 2.94 | 2.02 1.16 −1.80 | 0.06 |
| Na2 | 2.96 | −2.03 1.19 −1.79 | 0.06 |
| Na14 | 2.97 | 0.01 −2.36 −1.80 | 0.05 |
| Se66 | 4.10 | −4.10 −0.01 0.03 | 0.02 |
| Se62 | 4.11 | 2.05 3.56 0.02 | 0.03 |
| Se68 | 4.12 | 2.07 −3.57 0.03 | 0.02 |
| Se60 | 4.12 | 4.12 0.01 0.04 | 0.03 |
| Se64 | 4.12 | −2.05 −3.57 0.04 | 0.04 |
| Se58 | 4.13 | −2.07 3.57 0.04 | 0.05 |

VASP's levels round the last filled one were these, in eV.

```
 k-point     1 :       0.1880   -0.1470   -0.3330
  band No.  band energies     occupation
    289       1.3795      2.00000
    290       1.5310      2.00000
    291       1.6575      2.00000
    292       1.8011      2.00000
    293       2.0242      2.00000
    294       2.3478      2.00000
    295       4.1663      0.00000
    296       4.3984      0.00000
    297       4.4832      0.00000
    298       4.5760      0.00000
    299       4.6079      0.00000
    300       4.6740      0.00000
```

The mean potential at the atoms differs from the perfect cell's so that +0.010 eV is added to each, and the perfect cell's highest filled level, 2.247 eV, is taken away. The shares are from VASP's projections on the atoms.

| Band | Level (eV) | Filling | Atoms spanned | Largest shares |
|---|---|---|---|---|
| 294 | 0.11 | 1.00 | 17.1 | As43 10%, As55 9%, As45 8% |
| 295 | 1.93 | 0.00 | 22.5 | Zn42 7%, Zn34 6%, Zn30 6% |

VASP's potentials at the atoms were these, in eV.

```
       1 -51.9401       2 -52.0846       3 -51.9763       4 -52.1870       5 -51.9349
       6 -52.0931       7 -51.9773       8 -52.1874       9 -51.9795      10 -52.1877
      11 -52.0074      12 -52.1745      13 -51.9384      14 -52.0946      15 -42.2783
      16 -42.1863      17 -42.4233      18 -42.6359      19 -42.4660      20 -42.1907
      21 -42.4331      22 -42.6437      23 -42.4769      24 -42.1957      25 -42.4236
      26 -42.6458      27 -42.4760      28 -42.1944      29 -42.4323      30 -42.6454
      31 -42.2793      32 -42.1975      33 -42.4184      34 -42.6453      35 -42.4777
      36 -42.1922      37 -42.4371      38 -42.6490      39 -42.2726      40 -42.0413
      41 -42.4159      42 -42.6397      43 -55.5337      44 -55.8823      45 -55.6683
      46 -55.8594      47 -55.6555      48 -55.8605      49 -55.6484      50 -55.8605
      51 -55.5326      52 -55.8607      53 -55.6539      54 -55.8628      55 -55.5265
      56 -55.8395      57 -55.4706      58 -60.0081      59 -60.1793      60 -60.0052
      61 -60.1951      62 -60.0148      63 -60.1932      64 -59.9991      65 -60.2026
      66 -60.0113      67 -60.1846      68 -60.0030      69 -60.1917      70 -60.1927
```

The point-charge model gives +0.126 eV for the images. Beyond 5.42 Å the 37 far atoms' potentials differ from the model's by +0.026 V, with a scatter of 0.059 V. So E_corr = 0.126 − (−1)(0.026) = +0.152 eV.

E_defect − E_perfect = −732.2518 − (−735.6855) = 3.434 eV.

With the second sampling of k the same atoms gave this.

```
   1 F= -.73238459E+03 E0= -.73238459E+03  d E =-.132568E-11
```

There the difference is −732.3846 − (−735.8194) = 3.435 eV. The error bar is √(0.001² + 0.059² + 0.000²), which is rounded to 0.06 eV.

Against the pure elements, with E_F = 0, E_f = 3.434 + (0.152) − (−14.594) + (−14.157) + (−1)(2.231) = 1.79 ± 0.06 eV. It becomes 1.79 − (−0.14) + (−1.34) = 0.59 eV when Se-rich and 1.79 − (−0.56) + (−1.80) = 0.55 eV when Se-poor.

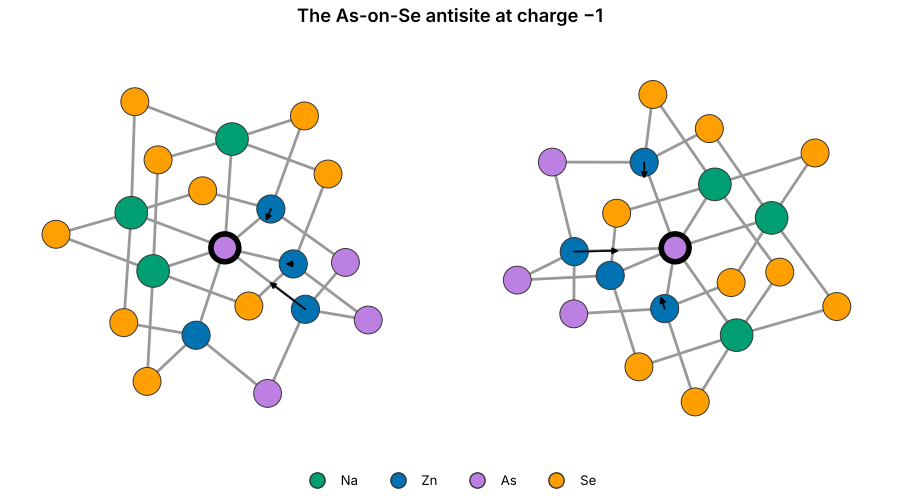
The relaxed atoms within 4.4 Å of the As-on-Se antisite at charge −1, in two views. The defect's own atom has a thick black ring. An arrow starts at an atom's new place and shows the move that brought it there, 4 times enlarged, where that is over 0.1 Å.

##### Its transition levels

Only charge −1 counts as a state of its own, so no level is found.

#### The Se vacancy, on site Se1

##### Charge +2

VASP printed this energy after each step of the relaxation, in eV, and then these last iterations.

```
   1 F= -.72186003E+03 E0= -.72184998E+03  d E =-.201003E-01
   1 F= -.72254317E+03 E0= -.72254098E+03  d E =-.722543E+03
   2 F= -.72293150E+03 E0= -.72293150E+03  d E =-.722931E+03
   3 F= -.72308539E+03 E0= -.72308539E+03  d E =-.723085E+03
   4 F= -.72315258E+03 E0= -.72315258E+03  d E =-.723153E+03
   5 F= -.72318496E+03 E0= -.72318496E+03  d E =-.723185E+03
   6 F= -.72320337E+03 E0= -.72320337E+03  d E =-.723203E+03
   7 F= -.72321938E+03 E0= -.72321938E+03  d E =-.723219E+03
   8 F= -.72322840E+03 E0= -.72322840E+03  d E =-.723228E+03
   9 F= -.72323554E+03 E0= -.72323554E+03  d E =-.723236E+03
   1 F= -.72323954E+03 E0= -.72323954E+03  d E =-.246303E-28
   1 F= -.72323973E+03 E0= -.72323973E+03  d E =-.668990E-13
   1 F= -.72324060E+03 E0= -.72324060E+03  d E =-.723241E+03
   2 F= -.72324143E+03 E0= -.72324143E+03  d E =-.723241E+03
   1 F= -.72324159E+03 E0= -.72324159E+03  d E =-.548270E-28

       N       E                     dE             d eps       ncg     rms          rms(c)
...
DAV:   2    -0.723259987995E+03    0.67626E-01   -0.41152E-01   728   0.307E+00    0.546E-01
DAV:   3    -0.723234665380E+03    0.25323E-01   -0.23758E-01   888   0.134E+00    0.316E-01
DAV:   4    -0.723242049846E+03   -0.73845E-02   -0.75472E-02   608   0.715E-01    0.239E-01
DAV:   5    -0.723241744160E+03    0.30569E-03   -0.92965E-03   688   0.925E-01    0.122E-01
DAV:   6    -0.723241499793E+03    0.24437E-03   -0.27382E-03   656   0.256E-01    0.964E-02
DAV:   7    -0.723241590630E+03   -0.90837E-04   -0.13610E-03   608   0.300E-01
   1 F= -.72324159E+03 E0= -.72324159E+03  d E =-.548270E-28

  free  energy   TOTEN  =      -723.2415906303 eV
  energy  without entropy=     -723.2415906303  energy(sigma->0) =     -723.24159063
```

At this charge every ion could keep its nominal one. It started from the perfect crystal's positions, slightly shaken. In 15 steps F fell by 1.38 eV, E0 ended at −723.2416 eV, and the largest force ended at 0.031 eV/Å. Its electrons are even in number, and this run had no unpaired spins. The last 4 of those steps, a run of their own, and the second sampling of k took 8 min of wall time on 16 CPU cores.

Its atoms are Na 1 to 14, Zn 15 to 42, As 43 to 56 and Se 57 to 69. These are the relaxed atoms nearest to the defect, and any others that moved far.

| Atom | From the defect (Å) | Offset x, y, z (Å) | Moved (Å) |
|---|---|---|---|
| Zn40 | 3.05 | 0.01 0.02 3.05 | 0.01 |
| Na2 | 3.19 | −2.17 1.24 −1.97 | 0.16 |
| Na14 | 3.20 | −0.02 −2.52 −1.97 | 0.19 |
| Na6 | 3.20 | 2.17 1.28 −1.97 | 0.19 |
| Zn15 | 3.21 | −0.01 3.02 1.09 | 0.66 |
| Zn39 | 3.23 | 2.63 −1.52 1.09 | 0.68 |
| Zn31 | 3.23 | −2.63 −1.52 1.09 | 0.68 |
| Se57 | 4.11 | −2.08 3.54 −0.07 | 0.07 |
| As51 | 4.11 | −2.03 −1.17 3.38 | 0.05 |
| As55 | 4.12 | 2.04 −1.17 3.38 | 0.04 |
| Se63 | 4.12 | −2.04 −3.59 −0.05 | 0.05 |
| As43 | 4.13 | 0.00 2.36 3.39 | 0.04 |
| Se59 | 4.13 | 4.13 0.01 −0.07 | 0.07 |
| Se61 | 4.14 | 2.05 3.60 −0.06 | 0.07 |

VASP's levels round the last filled one were these, in eV.

```
 k-point     1 :       0.1880   -0.1470   -0.3330
  band No.  band energies     occupation
    285       1.1437      2.00000
    286       1.1965      2.00000
    287       1.4261      2.00000
    288       1.5764      2.00000
    289       1.7730      2.00000
    290       2.2588      2.00000
    291       3.4369      0.00000
    292       3.9103      0.00000
    293       4.2773      0.00000
    294       4.3577      0.00000
    295       4.4307      0.00000
    296       4.5585      0.00000
```

The mean potential at the atoms differs from the perfect cell's so that +0.109 eV is added to each, and the perfect cell's highest filled level, 2.247 eV, is taken away. The shares are from VASP's projections on the atoms.

| Band | Level (eV) | Filling | Atoms spanned | Largest shares |
|---|---|---|---|---|
| 290 | 0.12 | 1.00 | 15.8 | As46 9%, As48 9%, As44 8% |
| 291 | 1.30 | 0.00 | 22.3 | Zn40 9%, Zn19 8%, Zn31 7% |
| 292 | 1.77 | 0.00 | 23.9 | Zn23 8%, Zn31 8%, Zn27 6% |

VASP's potentials at the atoms were these, in eV.

```
       1 -51.9545       2 -52.3464       3 -51.9270       4 -52.1031       5 -51.9482
       6 -52.3426       7 -51.9280       8 -52.1049       9 -51.9377      10 -52.1130
      11 -51.8876      12 -52.1298      13 -51.9558      14 -52.3412      15 -42.9858
      16 -42.6062      17 -42.2004      18 -42.4558      19 -42.7212      20 -42.6050
      21 -42.1698      22 -42.4643      23 -42.6903      24 -42.6033      25 -42.1638
      26 -42.4674      27 -42.6931      28 -42.6057      29 -42.1665      30 -42.4686
      31 -42.9996      32 -42.6018      33 -42.2062      34 -42.4682      35 -42.6771
      36 -42.6096      37 -42.1654      38 -42.4701      39 -43.0025      40 -42.7141
      41 -42.1961      42 -42.4450      43 -56.1998      44 -55.6338      45 -56.0189
      46 -55.6362      47 -56.0210      48 -55.6359      49 -56.0268      50 -55.6477
      51 -56.1949      52 -55.6416      53 -56.0211      54 -55.6304      55 -56.2034
      56 -55.6730      57 -60.3674      58 -60.0857      59 -60.3731      60 -60.0578
      61 -60.3756      62 -60.0755      63 -60.3671      64 -60.0729      65 -60.3666
      66 -60.1088      67 -60.3727      68 -60.0776      69 -60.0982
```

The point-charge model gives +0.504 eV for the images. Beyond 5.42 Å the 37 far atoms' potentials differ from the model's by +0.107 V, with a scatter of 0.097 V. So E_corr = 0.504 − (+2)(0.107) = +0.291 eV.

E_defect − E_perfect = −723.2416 − (−735.6855) = 12.444 eV.

With the second sampling of k the same atoms gave this.

```
   1 F= -.72335335E+03 E0= -.72335335E+03  d E =-.245381E-29
```

There the difference is −723.3533 − (−735.8194) = 12.466 eV. The error bar is √(0.022² + 0.194² + 0.001²), which is rounded to 0.20 eV.

Against the pure elements, with E_F = 0, E_f = 12.444 + (0.291) + (−14.157) + (+2)(2.231) = 3.04 ± 0.20 eV. It becomes 3.04 + (−1.34) = 1.70 eV when Se-rich and 3.04 + (−1.80) = 1.24 eV when Se-poor.

##### Charge +1

VASP printed this energy after each step of the relaxation, in eV, and then these last iterations.

```
   1 F= -.71987074E+03 E0= -.71987074E+03  d E =-.128370E-09  mag=     1.0000
   1 F= -.72013239E+03 E0= -.72013239E+03  d E =-.720132E+03  mag=     1.0000
   2 F= -.72019822E+03 E0= -.72019822E+03  d E =-.720198E+03  mag=     1.0000
   3 F= -.72023275E+03 E0= -.72023275E+03  d E =-.720233E+03  mag=     1.0000
   4 F= -.72025440E+03 E0= -.72025440E+03  d E =-.720254E+03  mag=     1.0000
   5 F= -.72027770E+03 E0= -.72027770E+03  d E =-.720278E+03  mag=     1.0000
   6 F= -.72028905E+03 E0= -.72028905E+03  d E =-.720289E+03  mag=     1.0000
   1 F= -.72029239E+03 E0= -.72029239E+03  d E =-.567171E-34  mag=     1.0000
   1 F= -.72029229E+03 E0= -.72029229E+03  d E =-.440093E-11  mag=     1.0000
   1 F= -.72029376E+03 E0= -.72029376E+03  d E =-.720294E+03  mag=     1.0000
   2 F= -.72029482E+03 E0= -.72029482E+03  d E =-.720295E+03  mag=     1.0000
   3 F= -.72029481E+03 E0= -.72029481E+03  d E =-.720295E+03  mag=     1.0000
   4 F= -.72029608E+03 E0= -.72029608E+03  d E =-.720296E+03  mag=     1.0000
   5 F= -.72029662E+03 E0= -.72029662E+03  d E =-.720297E+03  mag=     1.0000
   1 F= -.72029678E+03 E0= -.72029678E+03  d E =-.249569E-36  mag=     1.0000

       N       E                     dE             d eps       ncg     rms          rms(c)
...
DAV:   2    -0.720303277968E+03    0.20083E-01   -0.15991E-01  1248   0.202E+00    0.604E-01
DAV:   3    -0.720296451476E+03    0.68265E-02   -0.39698E-02  1280   0.671E-01    0.316E-01
DAV:   4    -0.720296474282E+03   -0.22806E-04   -0.28548E-02  1360   0.774E-01    0.153E-01
DAV:   5    -0.720297013826E+03   -0.53954E-03   -0.73322E-03  1208   0.211E-01    0.115E-01
DAV:   6    -0.720296843004E+03    0.17082E-03   -0.70307E-04  1032   0.205E-01    0.555E-02
DAV:   7    -0.720296783756E+03    0.59248E-04   -0.46579E-04   880   0.970E-02
   1 F= -.72029678E+03 E0= -.72029678E+03  d E =-.249569E-36  mag=     1.0000

  free  energy   TOTEN  =      -720.2967837559 eV
  energy  without entropy=     -720.2967837559  energy(sigma->0) =     -720.29678376
```

It has 1 electron more than the nominal charges would give. It started from the perfect crystal's positions, slightly shaken. In 15 steps F fell by 0.43 eV, E0 ended at −720.2968 eV, and the largest force ended at 0.029 eV/Å. The cell's moment is 1.00 μB. The last 7 of those steps, a run of their own, and the second sampling of k took 18 min of wall time on 16 CPU cores.

Its atoms are Na 1 to 14, Zn 15 to 42, As 43 to 56 and Se 57 to 69. These are the relaxed atoms nearest to the defect, and any others that moved far or hold much spin, with the moments that VASP found in their spheres.

| Atom | From the defect (Å) | Offset x, y, z (Å) | Moved (Å) | Moment (μB) |
|---|---|---|---|---|
| Zn40 | 2.49 | 0.06 0.04 2.49 | 0.56 | 0.05 |
| Zn39 | 2.81 | 2.27 −1.28 1.04 | 0.25 | 0.03 |
| Zn15 | 2.81 | 0.02 2.60 1.06 | 0.26 | 0.03 |
| Zn31 | 3.07 | −2.50 −1.42 1.07 | 0.51 | 0.01 |
| Na6 | 3.08 | 2.11 1.23 −1.87 | 0.08 | 0.00 |
| Na2 | 3.08 | −2.11 1.20 −1.89 | 0.07 | 0.00 |
| Na14 | 3.09 | 0.00 −2.45 −1.89 | 0.09 | 0.00 |
| As51 | 4.05 | −1.95 −1.12 3.37 | 0.13 | 0.01 |
| Se57 | 4.06 | −2.03 3.52 −0.01 | 0.04 | 0.00 |
| Se67 | 4.09 | 2.06 −3.53 0.00 | 0.02 | 0.01 |
| Se63 | 4.11 | −2.04 −3.56 −0.05 | 0.05 | 0.01 |
| Se59 | 4.11 | 4.11 −0.01 −0.02 | 0.03 | 0.01 |
| Se61 | 4.12 | 2.04 3.58 −0.02 | 0.04 | 0.01 |
| As55 | 4.14 | 1.99 −1.14 3.44 | 0.07 | 0.04 |

VASP's levels round the last filled one were these, in eV.

```
 spin component 1
 k-point     1 :       0.1880   -0.1470   -0.3330
  band No.  band energies     occupation
    286       1.2014      1.00000
    287       1.3238      1.00000
    288       1.5037      1.00000
    289       1.9163      1.00000
    290       2.1647      1.00000
    291       2.2642      1.00000
    292       3.8703      0.00000
    293       4.0894      0.00000
    294       4.1990      0.00000
    295       4.4100      0.00000
    296       4.4820      0.00000
    297       4.5550      0.00000
 spin component 2
 k-point     1 :       0.1880   -0.1470   -0.3330
  band No.  band energies     occupation
    285       1.1244      1.00000
    286       1.2139      1.00000
    287       1.3266      1.00000
    288       1.5098      1.00000
    289       1.9344      1.00000
    290       2.1676      1.00000
    291       2.8891      0.00000
    292       3.9329      0.00000
    293       4.2031      0.00000
    294       4.2871      0.00000
    295       4.4568      0.00000
    296       4.5022      0.00000
```

The mean potential at the atoms differs from the perfect cell's so that +0.123 eV is added to each, and the perfect cell's highest filled level, 2.247 eV, is taken away. The shares are from VASP's projections on the atoms.

| Spin | Band | Level (eV) | Filling | Atoms spanned | Largest shares |
|---|---|---|---|---|---|
| up | 291 | 0.14 | 1.00 | 14.5 | Zn40 14%, As43 11%, As55 11% |
| up | 292 | 1.75 | 0.00 | 22.5 | Zn31 10%, Zn23 9%, Zn39 7% |
| down | 290 | 0.04 | 1.00 | 18.3 | As46 8%, As44 8%, As48 8% |
| down | 291 | 0.77 | 0.00 | 15.9 | Zn40 13%, Zn15 10%, Zn39 10% |
| down | 292 | 1.81 | 0.00 | 24.6 | Zn31 10%, Zn23 9%, Zn35 6% |

VASP's potentials at the atoms were these, in eV.

```
       1 -51.9888       2 -52.3951       3 -52.0075       4 -52.1958       5 -51.9435
       6 -52.3753       7 -52.0204       8 -52.1852       9 -52.0447      10 -52.2057
      11 -51.9762      12 -52.2210      13 -51.9773      14 -52.3806      15 -42.7837
      16 -42.4614      17 -42.3197      18 -42.5615      19 -42.6882      20 -42.4489
      21 -42.2897      22 -42.5549      23 -42.6769      24 -42.4619      25 -42.2906
      26 -42.5681      27 -42.6793      28 -42.4916      29 -42.2925      30 -42.5629
      31 -42.9310      32 -42.4880      33 -42.3126      34 -42.5700      35 -42.6796
      36 -42.4497      37 -42.2910      38 -42.5675      39 -42.7919      40 -42.4173
      41 -42.3079      42 -42.5369      43 -56.0195      44 -55.7580      45 -55.9285
      46 -55.7457      47 -55.9167      48 -55.7611      49 -55.9149      50 -55.7560
      51 -56.0663      52 -55.7613      53 -55.9117      54 -55.7581      55 -56.0059
      56 -55.7542      57 -60.3513      58 -60.1616      59 -60.3235      60 -60.1358
      61 -60.3345      62 -60.1559      63 -60.3658      64 -60.1465      65 -60.3527
      66 -60.1829      67 -60.3265      68 -60.1446      69 -60.1661
```

The point-charge model gives +0.126 eV for the images. Beyond 5.42 Å the 37 far atoms' potentials differ from the model's by +0.119 V, with a scatter of 0.044 V. So E_corr = 0.126 − (+1)(0.119) = +0.007 eV.

E_defect − E_perfect = −720.2968 − (−735.6855) = 15.389 eV.

With the second sampling of k the same atoms gave this.

```
   1 F= -.72036209E+03 E0= -.72036209E+03  d E =-.304757E-11  mag=     0.9997
```

There the difference is −720.3621 − (−735.8194) = 15.457 eV. The error bar is √(0.069² + 0.044² + 0.001²), which is rounded to 0.08 eV.

Against the pure elements, with E_F = 0, E_f = 15.389 + (0.007) + (−14.157) + (+1)(2.231) = 3.47 ± 0.08 eV. It becomes 3.47 + (−1.34) = 2.13 eV when Se-rich and 3.47 + (−1.80) = 1.67 eV when Se-poor.

##### Charge 0

VASP printed this energy after each step of the relaxation, in eV, and then these last iterations.

```
   1 F= -.71785645E+03 E0= -.71785645E+03  d E =-.516142E-30
   1 F= -.71790987E+03 E0= -.71790987E+03  d E =-.717910E+03
   2 F= -.71792143E+03 E0= -.71792143E+03  d E =-.717921E+03
   1 F= -.71792667E+03 E0= -.71792667E+03  d E =-.262598E-12
   1 F= -.71792691E+03 E0= -.71792691E+03  d E =-.768030E-19
   1 F= -.71792842E+03 E0= -.71792842E+03  d E =-.717928E+03
   2 F= -.71792919E+03 E0= -.71792919E+03  d E =-.717929E+03
   3 F= -.71792916E+03 E0= -.71792916E+03  d E =-.717929E+03
   4 F= -.71793114E+03 E0= -.71793114E+03  d E =-.717931E+03
   5 F= -.71793154E+03 E0= -.71793154E+03  d E =-.717932E+03
   6 F= -.71793197E+03 E0= -.71793197E+03  d E =-.717932E+03
   1 F= -.71793281E+03 E0= -.71793281E+03  d E =-.288695E-14

       N       E                     dE             d eps       ncg     rms          rms(c)
DAV:   1    -0.717942624265E+03   -0.71794E+03   -0.17963E+00   632   0.289E+00    0.777E-01
DAV:   2    -0.717934907968E+03    0.77163E-02   -0.63373E-02   640   0.151E+00    0.400E-01
DAV:   3    -0.717932331186E+03    0.25768E-02   -0.18909E-02   648   0.459E-01    0.198E-01
DAV:   4    -0.717932790088E+03   -0.45890E-03   -0.85910E-03   656   0.353E-01    0.103E-01
DAV:   5    -0.717932813139E+03   -0.23051E-04   -0.11839E-03   608   0.169E-01
   1 F= -.71793281E+03 E0= -.71793281E+03  d E =-.288695E-14

  free  energy   TOTEN  =      -717.9328131395 eV
  energy  without entropy=     -717.9328131395  energy(sigma->0) =     -717.93281314
```

It has 2 electrons more than the nominal charges would give. It started from PET-OMat's structure, slightly shaken. In 12 steps F fell by 0.08 eV, E0 ended at −717.9328 eV, and the largest force ended at 0.043 eV/Å. Its electrons are even in number, and this run had no unpaired spins. The last 8 of those steps, a run of their own, and the second sampling of k took 11 min of wall time on 16 CPU cores.

Its atoms are Na 1 to 14, Zn 15 to 42, As 43 to 56 and Se 57 to 69. These are the relaxed atoms nearest to the defect, and any others that moved far.

| Atom | From the defect (Å) | Offset x, y, z (Å) | Moved (Å) |
|---|---|---|---|
| Zn40 | 2.14 | 0.01 0.01 2.14 | 0.91 |
| Zn15 | 2.56 | 0.03 2.35 1.00 | 0.05 |
| Zn39 | 2.57 | 2.05 −1.18 1.01 | 0.04 |
| Zn31 | 2.65 | −2.13 −1.21 1.02 | 0.09 |
| Na14 | 2.99 | 0.00 −2.38 −1.81 | 0.04 |
| Na2 | 2.99 | −2.05 1.21 −1.81 | 0.05 |
| Na6 | 3.01 | 2.09 1.19 −1.82 | 0.06 |
| Se57 | 4.05 | −2.00 3.52 0.02 | 0.06 |
| Se67 | 4.07 | 2.04 −3.52 0.02 | 0.04 |
| Se63 | 4.08 | −2.03 −3.53 0.01 | 0.03 |
| Se61 | 4.09 | 2.03 3.55 0.00 | 0.03 |
| Se59 | 4.09 | 4.09 −0.03 0.01 | 0.04 |
| As51 | 4.09 | −1.94 −1.10 3.43 | 0.14 |
| Se65 | 4.10 | −4.10 0.03 0.01 | 0.04 |

These pairs are much closer than any of their kind in the perfect crystal: Zn–Zn at 2.60 Å and Zn–Zn at 2.62 Å.

VASP's levels round the last filled one were these, in eV.

```
 k-point     1 :       0.1880   -0.1470   -0.3330
  band No.  band energies     occupation
    286       1.2488      2.00000
    287       1.3585      2.00000
    288       1.5065      2.00000
    289       1.9649      2.00000
    290       1.9854      2.00000
    291       2.1608      2.00000
    292       3.6579      0.00000
    293       3.9699      0.00000
    294       4.1031      0.00000
    295       4.3686      0.00000
    296       4.4764      0.00000
    297       4.5339      0.00000
```

The mean potential at the atoms differs from the perfect cell's so that +0.130 eV is added to each, and the perfect cell's highest filled level, 2.247 eV, is taken away. The shares are from VASP's projections on the atoms.

| Band | Level (eV) | Filling | Atoms spanned | Largest shares |
|---|---|---|---|---|
| 291 | 0.04 | 1.00 | 21.2 | As43 8%, As55 8%, As49 7% |
| 292 | 1.54 | 0.00 | 16.3 | Zn31 17%, Zn39 7%, As51 7% |

E_defect − E_perfect = −717.9328 − (−735.6855) = 17.753 eV.

With the second sampling of k the same atoms gave this.

```
   1 F= -.71796344E+03 E0= -.71796344E+03  d E =-.346406E-27
```

There the difference is −717.9634 − (−735.8194) = 17.856 eV. The error bar is √(0.103² + 0.001²), which is rounded to 0.11 eV.

Against the pure elements, with E_F = 0, E_f = 17.753 + (−14.157) = 3.60 ± 0.11 eV. It becomes 3.60 + (−1.34) = 2.25 eV when Se-rich and 3.60 + (−1.80) = 1.79 eV when Se-poor.

##### Its transition levels

Its lowest states cross where E_F = (3.60 − (3.04))/2 = 0.28 eV, from +2 to 0.

#### The Se interstitial, from void 5

##### Charge 0

VASP printed this energy after each step of the relaxation, in eV, and then these last iterations.

```
   1 F= -.74861478E+03 E0= -.74861478E+03  d E =-.153320E-13  mag=     0.0004
   1 F= -.74866624E+03 E0= -.74866624E+03  d E =-.748666E+03  mag=     0.0000
   2 F= -.74867626E+03 E0= -.74867626E+03  d E =-.748676E+03  mag=     0.0000
   3 F= -.74868334E+03 E0= -.74868334E+03  d E =-.748683E+03  mag=    -0.0000
   1 F= -.74868545E+03 E0= -.74868545E+03  d E =-.770738E-21  mag=     0.0000
   1 F= -.74868535E+03 E0= -.74868535E+03  d E =-.168495E-33  mag=     0.0001

       N       E                     dE             d eps       ncg     rms          rms(c)
...
DAV:  12    -0.748686496147E+03   -0.14483E-02   -0.10945E-01  1464   0.107E+00    0.497E-01
DAV:  13    -0.748684284088E+03    0.22121E-02   -0.39416E-02  1416   0.938E-01    0.223E-01
DAV:  14    -0.748685361073E+03   -0.10770E-02   -0.71676E-03  1328   0.441E-01    0.138E-01
DAV:  15    -0.748685485707E+03   -0.12463E-03   -0.30926E-03  1232   0.246E-01    0.916E-02
DAV:  16    -0.748685311031E+03    0.17468E-03   -0.79628E-04  1064   0.163E-01    0.422E-02
DAV:  17    -0.748685349768E+03   -0.38737E-04   -0.31014E-04   720   0.114E-01
   1 F= -.74868535E+03 E0= -.74868535E+03  d E =-.168495E-33  mag=     0.0001

  free  energy   TOTEN  =      -748.6853497680 eV
  energy  without entropy=     -748.6853497680  energy(sigma->0) =     -748.68534977
```

It has 2 holes more than the nominal charges would give. It started from PET-OMat's structure, slightly shaken. In 6 steps F fell by 0.07 eV, E0 ended at −748.6853 eV, and the largest force ended at 0.026 eV/Å. The cell's moment is 0.00 μB. The last 1 of those steps, a run of their own, and the second sampling of k took 9 min of wall time on 16 CPU cores.

Its atoms are Na 1 to 14, Zn 15 to 42, As 43 to 56 and Se 57 to 71. These are the relaxed atoms nearest to the defect, and any others that moved far or hold much spin, with the moments that VASP found in their spheres.

| Atom | From the defect (Å) | Offset x, y, z (Å) | Moved (Å) | Moment (μB) |
|---|---|---|---|---|
| Se71 (the defect's) | 0.00 | 0.00 0.00 0.00 |  | 0.00 |
| As55 | 2.41 | 0.92 −0.53 −2.17 | 0.73 | 0.00 |
| Zn40 | 2.46 | −1.38 0.79 −1.88 | 0.12 | 0.00 |
| Na5 | 2.65 | 0.79 2.49 0.45 | 0.51 | 0.00 |
| Na13 | 2.65 | −1.73 −1.96 0.45 | 0.52 | 0.00 |
| Zn41 | 2.77 | 0.60 −0.37 2.68 | 0.04 | 0.00 |
| Na3 | 3.03 | 2.60 −1.50 0.40 | 0.04 | 0.00 |
| As56 | 3.07 | −1.47 0.84 2.56 | 0.23 | 0.00 |
| Zn36 | 3.65 | 0.70 −2.89 −2.12 | 0.28 | 0.00 |
| Zn20 | 3.65 | 2.85 0.87 −2.11 | 0.27 | 0.00 |
| As46 | 3.70 | 2.64 0.87 2.44 | 0.11 | 0.00 |
| As54 | 3.71 | 0.60 −2.74 2.43 | 0.11 | 0.00 |
| As43 | 3.83 | −1.39 3.16 −1.65 | 0.14 | 0.00 |
| As51 | 3.83 | −3.43 −0.43 −1.65 | 0.16 | 0.00 |
| Zn39 | 4.51 | 0.37 −0.21 −4.49 | 0.53 | 0.00 |
| Se69 | 5.57 | −1.62 0.94 −5.25 | 0.32 | 0.00 |

These pairs are much closer than any of their kind in the perfect crystal: As–Se at 2.41 Å and As–Se at 3.07 Å.

VASP's levels round the last filled one were these, in eV. The second spin's were the same.

```
 spin component 1
 k-point     1 :       0.1880   -0.1470   -0.3330
  band No.  band energies     occupation
    292       1.5488      1.00000
    293       1.7566      1.00000
    294       1.8084      1.00000
    295       1.9426      1.00000
    296       2.2069      1.00000
    297       2.3738      1.00000
    298       4.1528      0.00000
    299       4.3524      0.00000
    300       4.5081      0.00000
    301       4.6272      0.00000
    302       4.7002      0.00000
    303       4.7798      0.00000
```

The mean potential at the atoms differs from the perfect cell's so that −0.116 eV is added to each, and the perfect cell's highest filled level, 2.247 eV, is taken away. The shares are from VASP's projections on the atoms.

| Band | Level (eV) | Filling | Atoms spanned | Largest shares |
|---|---|---|---|---|
| 297 | 0.01 | 1.00 | 16.5 | As54 9%, As48 8%, As52 8% |
| 298 | 1.79 | 0.00 | 19.3 | Zn39 14%, Se71 9%, Se59 6% |

E_defect − E_perfect = −748.6853 − (−735.6855) = −13.000 eV.

With the second sampling of k the same atoms gave this.

```
   1 F= -.74878042E+03 E0= -.74878042E+03  d E =-.726960E-27  mag=     0.0000
```

There the difference is −748.7804 − (−735.8194) = −12.961 eV. The error bar is √(0.039² + 0.001²), which is rounded to 0.04 eV.

Against the pure elements, with E_F = 0, E_f = −13.000 − (−14.157) = 1.16 ± 0.04 eV. It becomes 1.16 − (−1.34) = 2.50 eV when Se-rich and 1.16 − (−1.80) = 2.96 eV when Se-poor.

##### Charge −1

VASP printed this energy after each step of the relaxation, in eV, and then these last iterations.

```
   1 F= -.74422230E+03 E0= -.74422221E+03  d E =-.193800E-03  mag=     0.9996
   1 F= -.74461311E+03 E0= -.74461311E+03  d E =-.744613E+03  mag=     1.0000
   2 F= -.74476816E+03 E0= -.74476816E+03  d E =-.744768E+03  mag=     1.0000
   3 F= -.74486117E+03 E0= -.74486117E+03  d E =-.744861E+03  mag=     1.0000
   4 F= -.74492800E+03 E0= -.74492800E+03  d E =-.744928E+03  mag=     1.0000
   5 F= -.74496935E+03 E0= -.74496935E+03  d E =-.744969E+03  mag=     1.0000
   6 F= -.74496068E+03 E0= -.74496068E+03  d E =-.744961E+03  mag=     1.0000
   7 F= -.74502564E+03 E0= -.74502564E+03  d E =-.745026E+03  mag=     1.0000
   8 F= -.74504852E+03 E0= -.74504852E+03  d E =-.745049E+03  mag=     1.0000
   9 F= -.74507419E+03 E0= -.74507419E+03  d E =-.745074E+03  mag=     1.0000
  10 F= -.74509322E+03 E0= -.74509322E+03  d E =-.745093E+03  mag=     1.0000
  11 F= -.74506403E+03 E0= -.74506403E+03  d E =-.745064E+03  mag=     1.0000
  12 F= -.74510380E+03 E0= -.74510380E+03  d E =-.745104E+03  mag=     1.0000
  13 F= -.74511088E+03 E0= -.74511088E+03  d E =-.745111E+03  mag=     1.0000
   1 F= -.74511416E+03 E0= -.74511416E+03  d E =-.251857E-16  mag=     1.0000
   1 F= -.74511425E+03 E0= -.74511425E+03  d E =-.264700E-22  mag=     1.0000
   1 F= -.74511720E+03 E0= -.74511720E+03  d E =-.745117E+03  mag=     1.0000
   2 F= -.74511934E+03 E0= -.74511934E+03  d E =-.745119E+03  mag=     1.0000
   3 F= -.74511782E+03 E0= -.74511782E+03  d E =-.745118E+03  mag=     1.0000
   4 F= -.74512099E+03 E0= -.74512099E+03  d E =-.745121E+03  mag=     1.0000
   5 F= -.74512125E+03 E0= -.74512125E+03  d E =-.745121E+03  mag=     1.0000
   1 F= -.74512160E+03 E0= -.74512160E+03  d E =-.248610E-18  mag=     1.0000

       N       E                     dE             d eps       ncg     rms          rms(c)
DAV:   1    -0.745124175479E+03   -0.74512E+03   -0.70713E-01  1360   0.212E+00    0.560E-01
DAV:   2    -0.745122992306E+03    0.11832E-02   -0.36211E-02  1296   0.831E-01    0.263E-01
DAV:   3    -0.745121787314E+03    0.12050E-02   -0.65244E-03  1304   0.249E-01    0.137E-01
DAV:   4    -0.745121546992E+03    0.24032E-03   -0.31733E-03  1232   0.388E-01    0.589E-02
DAV:   5    -0.745121623197E+03   -0.76205E-04   -0.17030E-03  1216   0.118E-01    0.549E-02
DAV:   6    -0.745121599745E+03    0.23452E-04   -0.17245E-04   720   0.809E-02
   1 F= -.74512160E+03 E0= -.74512160E+03  d E =-.248610E-18  mag=     1.0000

  free  energy   TOTEN  =      -745.1215997449 eV
  energy  without entropy=     -745.1215997449  energy(sigma->0) =     -745.12159974
```

It has 1 hole more than the nominal charges would give. It started from PET-OMat's structure, with the bonds round one or two ions bent to hold the extra charge, slightly shaken. In 22 steps F fell by 0.90 eV, E0 ended at −745.1216 eV, and the largest force ended at 0.014 eV/Å. The cell's moment is 1.00 μB. The last 7 of those steps, a run of their own, and the second sampling of k took 17 min of wall time on 16 CPU cores.

Its atoms are Na 1 to 14, Zn 15 to 42, As 43 to 56 and Se 57 to 71. These are the relaxed atoms nearest to the defect, and any others that moved far or hold much spin, with the moments that VASP found in their spheres.

| Atom | From the defect (Å) | Offset x, y, z (Å) | Moved (Å) | Moment (μB) |
|---|---|---|---|---|
| Se71 (the defect's) | 0.00 | 0.00 0.00 0.00 |  | 0.16 |
| Zn41 | 2.55 | 0.06 −0.03 2.55 | 0.27 | 0.03 |
| Zn40 | 2.66 | −1.76 1.08 −1.68 | 0.29 | 0.01 |
| Na13 | 2.70 | −2.26 −1.36 0.58 | 0.34 | 0.00 |
| Na5 | 2.72 | 0.16 2.65 0.58 | 0.32 | 0.00 |
| Na3 | 2.73 | 2.33 −1.29 0.58 | 0.26 | 0.00 |
| As55 | 2.74 | 0.11 0.02 −2.73 | 1.28 | 0.14 |
| Zn36 | 2.78 | 0.09 −2.15 −1.77 | 0.22 | 0.01 |
| Zn20 | 2.92 | 2.02 1.10 −1.80 | 0.15 | 0.01 |
| As56 | 3.55 | −1.99 1.17 2.70 | 0.26 | 0.01 |
| As54 | 3.59 | 0.09 −2.40 2.68 | 0.25 | 0.01 |
| As46 | 3.62 | 2.12 1.19 2.68 | 0.25 | 0.01 |
| As51 | 4.24 | −3.96 0.04 −1.50 | 0.09 | 0.00 |
| As43 | 4.25 | −1.92 3.50 −1.46 | 0.08 | 0.00 |
| Zn39 | 5.11 | 0.05 −0.01 −5.11 | 1.18 | 0.09 |
| Se69 | 5.80 | −2.14 1.28 −5.24 | 0.40 | 0.03 |
| Se67 | 5.81 | 0.07 −2.55 −5.22 | 0.38 | 0.03 |
| Se59 | 5.85 | 2.28 1.26 −5.23 | 0.39 | 0.04 |
| Se70 | 6.18 | 0.07 −0.01 6.18 | 0.31 | 0.00 |

These pairs are much closer than any of their kind in the perfect crystal: As–Se at 2.74 Å.

VASP's levels round the last filled one were these, in eV.

```
 spin component 1
 k-point     1 :       0.1880   -0.1470   -0.3330
  band No.  band energies     occupation
    293       1.7515      1.00000
    294       1.7773      1.00000
    295       1.8978      1.00000
    296       2.2338      1.00000
    297       2.3176      1.00000
    298       2.8677      1.00000
    299       4.2253      0.00000
    300       4.4005      0.00000
    301       4.5580      0.00000
    302       4.6294      0.00000
    303       4.6924      0.00000
    304       4.8096      0.00000
 spin component 2
 k-point     1 :       0.1880   -0.1470   -0.3330
  band No.  band energies     occupation
    292       1.5091      1.00000
    293       1.7739      1.00000
    294       1.8186      1.00000
    295       1.9566      1.00000
    296       2.2547      1.00000
    297       2.3340      1.00000
    298       3.3645      0.00000
    299       4.2385      0.00000
    300       4.4186      0.00000
    301       4.5670      0.00000
    302       4.6413      0.00000
    303       4.7108      0.00000
```

The mean potential at the atoms differs from the perfect cell's so that −0.114 eV is added to each, and the perfect cell's highest filled level, 2.247 eV, is taken away. The shares are from VASP's projections on the atoms.

| Spin | Band | Level (eV) | Filling | Atoms spanned | Largest shares |
|---|---|---|---|---|---|
| up | 298 | 0.51 | 1.00 | 8.8 | Se71 22%, As55 19%, Zn39 13% |
| up | 299 | 1.86 | 0.00 | 34.3 | Zn30 5%, Zn22 5%, Zn34 5% |
| down | 297 | −0.03 | 1.00 | 22.8 | As55 10%, As45 6%, As53 6% |
| down | 298 | 1.00 | 0.00 | 8.7 | Se71 21%, As55 19%, Zn39 15% |

VASP's potentials at the atoms were these, in eV.

```
       1 -51.9632       2 -51.8346       3 -51.6986       4 -52.0798       5 -51.6548
       6 -52.0917       7 -51.9964       8 -51.9837       9 -51.9573      10 -51.8655
      11 -51.9462      12 -51.8470      13 -51.6494      14 -52.0958      15 -42.3799
      16 -42.1666      17 -42.2563      18 -42.5656      19 -42.4049      20 -41.9454
      21 -42.2693      22 -42.3976      23 -42.3659      24 -42.1657      25 -42.2314
      26 -42.5750      27 -42.3981      28 -42.1546      29 -42.2647      30 -42.5729
      31 -42.3477      32 -42.1828      33 -42.2420      34 -42.6091      35 -42.3666
      36 -41.9275      37 -42.2438      38 -42.3841      39 -42.5519      40 -41.9089
      41 -41.9303      42 -42.3773      43 -55.6223      44 -55.7457      45 -55.6343
      46 -55.5029      47 -55.6147      48 -55.7222      49 -55.6171      50 -55.7278
      51 -55.6101      52 -55.7221      53 -55.6259      54 -55.5087      55 -55.3994
      56 -55.4963      57 -59.9297      58 -60.0580      59 -59.8832      60 -60.0610
      61 -59.9335      62 -60.0782      63 -59.9315      64 -60.0582      65 -59.8651
      66 -60.0807      67 -59.8873      68 -60.0636      69 -59.8856      70 -60.1300
      71 -59.4001
```

The point-charge model gives +0.126 eV for the images. Beyond 5.42 Å the 37 far atoms' potentials differ from the model's by −0.157 V, with a scatter of 0.106 V. So E_corr = 0.126 − (−1)(−0.157) = −0.031 eV.

E_defect − E_perfect = −745.1216 − (−735.6855) = −9.436 eV.

With the second sampling of k the same atoms gave this.

```
   1 F= -.74521167E+03 E0= -.74521167E+03  d E =-.255737E-12  mag=     1.0000
```

There the difference is −745.2117 − (−735.8194) = −9.392 eV. The error bar is √(0.044² + 0.106² + 0.000²), which is rounded to 0.12 eV.

Against the pure elements, with E_F = 0, E_f = −9.436 + (−0.031) − (−14.157) + (−1)(2.231) = 2.46 ± 0.12 eV. It becomes 2.46 − (−1.34) = 3.80 eV when Se-rich and 2.46 − (−1.80) = 4.26 eV when Se-poor.

##### Charge −2

VASP printed this energy after each step of the relaxation, in eV, and then these last iterations.

```
   1 F= -.74016419E+03 E0= -.74016389E+03  d E =-.599285E-03
   1 F= -.74045790E+03 E0= -.74045782E+03  d E =-.740458E+03
   2 F= -.74088924E+03 E0= -.74088924E+03  d E =-.740889E+03
   3 F= -.74108002E+03 E0= -.74108002E+03  d E =-.741080E+03
   4 F= -.74144986E+03 E0= -.74144986E+03  d E =-.741450E+03
   5 F= -.74176215E+03 E0= -.74176215E+03  d E =-.741762E+03
   6 F= -.74189887E+03 E0= -.74189887E+03  d E =-.741899E+03
   7 F= -.74200790E+03 E0= -.74200790E+03  d E =-.742008E+03
   8 F= -.74206846E+03 E0= -.74206846E+03  d E =-.742068E+03
   9 F= -.74209930E+03 E0= -.74209930E+03  d E =-.742099E+03
  10 F= -.74211230E+03 E0= -.74211230E+03  d E =-.742112E+03
  11 F= -.74212257E+03 E0= -.74212257E+03  d E =-.742123E+03
  12 F= -.74211012E+03 E0= -.74211012E+03  d E =-.742110E+03
  13 F= -.74212781E+03 E0= -.74212781E+03  d E =-.742128E+03
  14 F= -.74210247E+03 E0= -.74210247E+03  d E =-.742102E+03
  15 F= -.74212870E+03 E0= -.74212870E+03  d E =-.742129E+03
   1 F= -.74213189E+03 E0= -.74213189E+03  d E =-.304824E-13
   1 F= -.74213203E+03 E0= -.74213203E+03  d E =-.163953E-20

       N       E                     dE             d eps       ncg     rms          rms(c)
...
DAV:   3    -0.742136229888E+03   -0.21688E-01   -0.66205E-01   696   0.529E+00    0.157E+00
DAV:   4    -0.742130861251E+03    0.53686E-02   -0.11747E-01   704   0.298E+00    0.865E-01
DAV:   5    -0.742132484992E+03   -0.16237E-02   -0.49980E-02   760   0.895E-01    0.296E-01
DAV:   6    -0.742132176044E+03    0.30895E-03   -0.21651E-02   688   0.116E+00    0.162E-01
DAV:   7    -0.742132129804E+03    0.46240E-04   -0.28773E-03   704   0.324E-01    0.570E-02
DAV:   8    -0.742132032443E+03    0.97361E-04   -0.46996E-04   488   0.134E-01
   1 F= -.74213203E+03 E0= -.74213203E+03  d E =-.163953E-20

  free  energy   TOTEN  =      -742.1320324425 eV
  energy  without entropy=     -742.1320324425  energy(sigma->0) =     -742.13203244
```

At this charge every ion could keep its nominal one. It started from PET-OMat's structure, slightly shaken. In 18 steps F fell by 1.97 eV, E0 ended at −742.1320 eV, and the largest force ended at 0.031 eV/Å. Its electrons are even in number, and this run had no unpaired spins. The last 1 of those steps, a run of their own, and the second sampling of k took 3 min of wall time on 16 CPU cores.

Its atoms are Na 1 to 14, Zn 15 to 42, As 43 to 56 and Se 57 to 71. These are the relaxed atoms nearest to the defect, and any others that moved far.

| Atom | From the defect (Å) | Offset x, y, z (Å) | Moved (Å) |
|---|---|---|---|
| Se71 (the defect's) | 0.00 | 0.00 0.00 0.00 |  |
| Zn41 | 2.42 | −0.01 −0.03 2.42 | 0.42 |
| Zn40 | 2.67 | −1.75 1.01 −1.75 | 0.32 |
| Na3 | 2.70 | 2.28 −1.32 0.58 | 0.25 |
| Na5 | 2.70 | 0.10 2.63 0.57 | 0.31 |
| Na13 | 2.70 | −2.26 −1.35 0.58 | 0.28 |
| Zn36 | 2.72 | 0.02 −2.04 −1.79 | 0.34 |
| Zn20 | 2.74 | 1.83 1.00 −1.78 | 0.31 |
| As55 | 2.99 | 0.02 0.01 −2.99 | 1.56 |
| As46 | 3.64 | 2.05 1.16 2.77 | 0.31 |
| As56 | 3.64 | −2.04 1.15 2.79 | 0.33 |
| As54 | 3.65 | 0.03 −2.39 2.75 | 0.29 |
| As43 | 4.24 | −1.99 3.46 −1.45 | 0.09 |
| As53 | 4.28 | 1.98 −3.51 −1.44 | 0.12 |
| Zn39 | 5.29 | 0.02 −0.05 −5.29 | 1.40 |
| Se69 | 5.92 | −2.30 1.30 −5.30 | 0.53 |
| Se59 | 5.93 | 2.35 1.30 −5.29 | 0.53 |
| Se67 | 5.93 | 0.04 −2.69 −5.29 | 0.52 |
| Se70 | 6.29 | 0.02 −0.03 6.29 | 0.40 |

These pairs are much closer than any of their kind in the perfect crystal: As–Se at 2.99 Å.

VASP's levels round the last filled one were these, in eV.

```
 k-point     1 :       0.1880   -0.1470   -0.3330
  band No.  band energies     occupation
    293       1.8078      2.00000
    294       1.8625      2.00000
    295       2.0341      2.00000
    296       2.1729      2.00000
    297       2.4380      2.00000
    298       2.7423      2.00000
    299       4.1776      0.00000
    300       4.4025      0.00000
    301       4.5240      0.00000
    302       4.6482      0.00000
    303       4.6838      0.00000
    304       4.7888      0.00000
```

The mean potential at the atoms differs from the perfect cell's so that −0.122 eV is added to each, and the perfect cell's highest filled level, 2.247 eV, is taken away. The shares are from VASP's projections on the atoms.

| Band | Level (eV) | Filling | Atoms spanned | Largest shares |
|---|---|---|---|---|
| 298 | 0.37 | 1.00 | 9.9 | As55 19%, Se71 17%, Zn39 13% |
| 299 | 1.81 | 0.00 | 25.1 | Zn34 8%, Zn22 6%, Zn30 6% |

VASP's potentials at the atoms were these, in eV.

```
       1 -52.0218       2 -51.7863       3 -51.7311       4 -52.1691       5 -51.7097
       6 -52.1790       7 -52.0568       8 -52.0328       9 -52.0183      10 -51.7883
      11 -51.9963      12 -51.8012      13 -51.7322      14 -52.1758      15 -42.3026
      16 -42.0934      17 -42.3888      18 -42.6834      19 -42.3105      20 -41.7292
      21 -42.4091      22 -42.4959      23 -42.2590      24 -42.0857      25 -42.3538
      26 -42.6819      27 -42.3237      28 -42.0761      29 -42.3938      30 -42.6834
      31 -42.2565      32 -42.1357      33 -42.3644      34 -42.7321      35 -42.2779
      36 -41.7389      37 -42.3467      38 -42.4873      39 -42.2152      40 -41.7149
      41 -41.8317      42 -42.4750      43 -55.5401      44 -55.8675      45 -55.5451
      46 -55.5721      47 -55.5212      48 -55.8538      49 -55.5340      50 -55.8673
      51 -55.5393      52 -55.8399      53 -55.5484      54 -55.5580      55 -54.8593
      56 -55.5487      57 -59.8586      58 -60.1449      59 -59.5971      60 -60.1490
      61 -59.8537      62 -60.1487      63 -59.8390      64 -60.1416      65 -59.7511
      66 -60.1438      67 -59.6739      68 -60.1489      69 -59.6202      70 -60.3550
      71 -59.0887
```

The point-charge model gives +0.504 eV for the images. Beyond 5.42 Å the 37 far atoms' potentials differ from the model's by −0.210 V, with a scatter of 0.207 V. So E_corr = 0.504 − (−2)(−0.210) = +0.083 eV.

E_defect − E_perfect = −742.1320 − (−735.6855) = −6.447 eV.

With the second sampling of k the same atoms gave this.

```
   1 F= -.74218688E+03 E0= -.74218688E+03  d E =-.142379E-14
```

There the difference is −742.1869 − (−735.8194) = −6.367 eV. The error bar is √(0.079² + 0.413² + 0.001²), which is rounded to 0.42 eV.

Against the pure elements, with E_F = 0, E_f = −6.447 + (0.083) − (−14.157) + (−2)(2.231) = 3.33 ± 0.42 eV. It becomes 3.33 − (−1.34) = 4.68 eV when Se-rich and 3.33 − (−1.80) = 5.14 eV when Se-poor.

##### Its transition levels

Its lowest states cross where E_F = (3.33 − (1.16))/2 = 1.09 eV, from 0 to −2.

#### The Se-on-As antisite, on site As1

##### Charge +1

VASP printed this energy after each step of the relaxation, in eV, and then these last iterations.

```
   1 F= -.73839145E+03 E0= -.73839145E+03  d E =-.129641E-20
   1 F= -.73872389E+03 E0= -.73872389E+03  d E =-.738724E+03
   2 F= -.73877085E+03 E0= -.73877085E+03  d E =-.738771E+03
   3 F= -.73878788E+03 E0= -.73878788E+03  d E =-.738788E+03
   4 F= -.73879771E+03 E0= -.73879771E+03  d E =-.738798E+03
   1 F= -.73880449E+03 E0= -.73880449E+03  d E =-.209470E-15
   1 F= -.73869684E+03 E0= -.73869684E+03  d E =-.459837E-37
   1 F= -.73880972E+03 E0= -.73880972E+03  d E =-.795138E-15
   1 F= -.73880988E+03 E0= -.73880988E+03  d E =-.103057E-11
   1 F= -.73881339E+03 E0= -.73881339E+03  d E =-.738813E+03
   1 F= -.73881434E+03 E0= -.73881434E+03  d E =-.284506E-17

       N       E                     dE             d eps       ncg     rms          rms(c)
DAV:   1    -0.738831914181E+03   -0.73883E+03   -0.28071E+00   664   0.387E+00    0.116E+00
DAV:   2    -0.738820268398E+03    0.11646E-01   -0.14493E-01   640   0.170E+00    0.547E-01
DAV:   3    -0.738813197253E+03    0.70711E-02   -0.39688E-02   680   0.569E-01    0.271E-01
DAV:   4    -0.738814201966E+03   -0.10047E-02   -0.22572E-02   704   0.597E-01    0.141E-01
DAV:   5    -0.738814400161E+03   -0.19819E-03   -0.46073E-03   656   0.260E-01    0.113E-01
DAV:   6    -0.738814337796E+03    0.62365E-04   -0.84976E-04   560   0.223E-01
   1 F= -.73881434E+03 E0= -.73881434E+03  d E =-.284506E-17

  free  energy   TOTEN  =      -738.8143377963 eV
  energy  without entropy=     -738.8143377963  energy(sigma->0) =     -738.81433780
```

At this charge every ion could keep its nominal one. It started from the perfect crystal's positions, slightly shaken. In 11 steps F fell by 0.42 eV, E0 ended at −738.8143 eV, and the largest force ended at 0.030 eV/Å. Its electrons are even in number, and this run had no unpaired spins. The last 3 of those steps, a run of their own, and the second sampling of k took 9 min of wall time on 16 CPU cores.

Its atoms are Na 1 to 14, Zn 15 to 42, As 43 to 55 and Se 56 to 70. These are the relaxed atoms nearest to the defect, and any others that moved far.

| Atom | From the defect (Å) | Offset x, y, z (Å) | Moved (Å) |
|---|---|---|---|
| Se68 (the defect's) | 0.00 | 0.00 0.00 0.00 | 0.10 |
| Zn36 | 2.50 | 0.01 −2.45 −0.45 | 0.20 |
| Zn40 | 2.50 | −2.13 1.24 −0.46 | 0.20 |
| Zn20 | 2.52 | 2.15 1.23 −0.45 | 0.20 |
| Zn39 | 2.54 | 0.00 −0.01 −2.54 | 0.18 |
| Na5 | 3.15 | 0.01 2.37 2.08 | 0.05 |
| Na13 | 3.16 | −2.06 −1.19 2.09 | 0.04 |
| Na3 | 3.17 | 2.06 −1.21 2.09 | 0.05 |
| Se58 | 4.03 | 2.06 1.19 −3.26 | 0.07 |
| Se69 | 4.04 | −2.06 1.18 −3.27 | 0.06 |
| Se66 | 4.04 | 0.01 −2.39 −3.26 | 0.08 |
| As43 | 4.08 | −2.02 3.54 0.12 | 0.04 |
| As49 | 4.09 | −2.06 −3.53 0.13 | 0.03 |
| As47 | 4.09 | 2.04 3.55 0.13 | 0.01 |

VASP's levels round the last filled one were these, in eV.

```
 k-point     1 :       0.1880   -0.1470   -0.3330
  band No.  band energies     occupation
    289       1.2803      2.00000
    290       1.3136      2.00000
    291       1.4859      2.00000
    292       1.6698      2.00000
    293       1.9106      2.00000
    294       2.3239      2.00000
    295       4.1225      0.00000
    296       4.3833      0.00000
    297       4.4174      0.00000
    298       4.5812      0.00000
    299       4.6161      0.00000
    300       4.6818      0.00000
```

The mean potential at the atoms differs from the perfect cell's so that −0.012 eV is added to each, and the perfect cell's highest filled level, 2.247 eV, is taken away. The shares are from VASP's projections on the atoms.

| Band | Level (eV) | Filling | Atoms spanned | Largest shares |
|---|---|---|---|---|
| 294 | 0.06 | 1.00 | 15.6 | As44 9%, As50 9%, As52 9% |
| 295 | 1.86 | 0.00 | 23.1 | Zn39 9%, Zn19 6%, Zn27 6% |

VASP's potentials at the atoms were these, in eV.

```
       1 -51.8457       2 -52.0815       3 -51.9383       4 -52.1037       5 -51.9409
       6 -52.1068       7 -51.8446       8 -52.0505       9 -51.8502      10 -52.0726
      11 -51.8454      12 -52.0760      13 -51.9391      14 -52.1058      15 -42.6181
      16 -42.3608      17 -42.1275      18 -42.3836      19 -42.6192      20 -42.5177
      21 -42.1221      22 -42.4015      23 -42.6181      24 -42.3727      25 -42.1277
      26 -42.3861      27 -42.6134      28 -42.3600      29 -42.1266      30 -42.3807
      31 -42.6108      32 -42.3631      33 -42.1232      34 -42.3818      35 -42.6164
      36 -42.5146      37 -42.1239      38 -42.3944      39 -42.8723      40 -42.5283
      41 -42.1532      42 -42.3988      43 -55.8273      44 -55.5673      45 -55.8320
      46 -55.5973      47 -55.8409      48 -55.5726      49 -55.8270      50 -55.5711
      51 -55.8349      52 -55.5730      53 -55.8325      54 -55.5950      55 -55.5934
      56 -60.2076      57 -59.9820      58 -60.2961      59 -59.9856      60 -60.2062
      61 -59.9785      62 -60.1942      63 -59.9776      64 -60.1841      65 -59.9772
      66 -60.2940      67 -59.9787      68 -60.4882      69 -60.3037      70 -60.0020
```

The point-charge model gives +0.126 eV for the images. Beyond 5.42 Å the 37 far atoms' potentials differ from the model's by −0.032 V, with a scatter of 0.074 V. So E_corr = 0.126 − (+1)(−0.032) = +0.158 eV.

E_defect − E_perfect = −738.8143 − (−735.6855) = −3.129 eV.

With the second sampling of k the same atoms gave this.

```
   1 F= -.73894430E+03 E0= -.73894430E+03  d E =-.275837E-35
```

There the difference is −738.9443 − (−735.8194) = −3.125 eV. The error bar is √(0.004² + 0.074² + 0.001²), which is rounded to 0.08 eV.

Against the pure elements, with E_F = 0, E_f = −3.129 + (0.158) + (−14.594) − (−14.157) + (+1)(2.231) = −1.18 ± 0.08 eV. It becomes −1.18 + (−0.14) − (−1.34) = 0.02 eV when Se-rich and −1.18 + (−0.56) − (−1.80) = 0.07 eV when Se-poor.

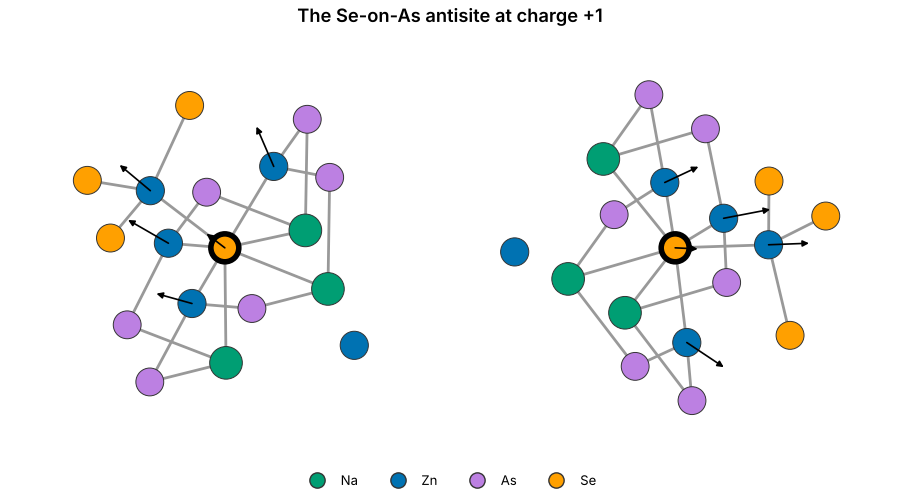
The relaxed atoms within 4.4 Å of the Se-on-As antisite at charge +1, in two views. The defect's own atom has a thick black ring. An arrow starts at an atom's new place and shows the move that brought it there, 6 times enlarged, where that is over 0.1 Å.

##### Charge 0

VASP printed this energy after each step of the relaxation, in eV, and then these last iterations.

```
   1 F= -.73461864E+03 E0= -.73461863E+03  d E =-.257625E-04  mag=    -0.9807
   1 F= -.73470028E+03 E0= -.73470028E+03  d E =-.734700E+03  mag=    -0.9999
   2 F= -.73471428E+03 E0= -.73471428E+03  d E =-.734714E+03  mag=    -1.0000
   3 F= -.73471820E+03 E0= -.73471820E+03  d E =-.734718E+03  mag=    -1.0000
   1 F= -.73472212E+03 E0= -.73472212E+03  d E =-.667888E-07  mag=    -1.0000
   1 F= -.73472210E+03 E0= -.73472210E+03  d E =-.617146E-07  mag=     1.0012

       N       E                     dE             d eps       ncg     rms          rms(c)
...
DAV:  11    -0.734716527570E+03    0.54215E-02   -0.20920E-01  1352   0.349E+00    0.764E-01
DAV:  12    -0.734721031977E+03   -0.45044E-02   -0.12866E-01  1528   0.142E+00    0.474E-01
DAV:  13    -0.734721722186E+03   -0.69021E-03   -0.46983E-02  1352   0.115E+00    0.228E-01
DAV:  14    -0.734722164347E+03   -0.44216E-03   -0.51067E-03  1304   0.548E-01    0.144E-01
DAV:  15    -0.734722041668E+03    0.12268E-03   -0.14266E-03  1288   0.176E-01    0.830E-02
DAV:  16    -0.734722104444E+03   -0.62776E-04   -0.90148E-04  1200   0.166E-01
   1 F= -.73472210E+03 E0= -.73472210E+03  d E =-.617146E-07  mag=     1.0012

  free  energy   TOTEN  =      -734.7221044441 eV
  energy  without entropy=     -734.7221043824  energy(sigma->0) =     -734.72210441
```

It started from PET-OMat's structure, slightly shaken. In 6 steps F fell by 0.10 eV, E0 ended at −734.7221 eV, and the largest force ended at 0.029 eV/Å. The cell's moment is 1.00 μB. The last 1 of those steps, a run of their own, and the second sampling of k took 7 min of wall time on 16 CPU cores.

Its atoms are Na 1 to 14, Zn 15 to 42, As 43 to 55 and Se 56 to 70. These are the relaxed atoms nearest to the defect, and any others that moved far or hold much spin, with the moments that VASP found in their spheres.

| Atom | From the defect (Å) | Offset x, y, z (Å) | Moved (Å) | Moment (μB) |
|---|---|---|---|---|
| Se68 (the defect's) | 0.00 | 0.00 0.00 0.00 | 0.12 | 0.00 |
| Zn36 | 2.50 | 0.02 −2.44 −0.52 | 0.27 | 0.01 |
| Zn40 | 2.50 | −2.12 1.22 −0.51 | 0.26 | 0.01 |
| Zn20 | 2.52 | 2.14 1.23 −0.51 | 0.27 | 0.01 |
| Zn39 | 2.61 | 0.00 0.00 −2.61 | 0.27 | 0.09 |
| Na5 | 3.13 | 0.02 2.36 2.06 | 0.03 | 0.00 |
| Na13 | 3.14 | −2.04 −1.18 2.08 | 0.01 | 0.00 |
| Na3 | 3.15 | 2.06 −1.19 2.07 | 0.03 | 0.00 |
| Se58 | 4.04 | 2.10 1.22 −3.24 | 0.09 | 0.03 |
| Se66 | 4.04 | 0.05 −2.42 −3.24 | 0.10 | 0.02 |
| Se69 | 4.04 | −2.11 1.20 −3.23 | 0.10 | 0.03 |
| As43 | 4.07 | −2.02 3.53 0.14 | 0.04 | 0.00 |
| As49 | 4.08 | −2.05 −3.52 0.13 | 0.02 | 0.00 |
| As47 | 4.09 | 2.04 3.54 0.14 | 0.02 | 0.00 |

VASP's levels round the last filled one were these, in eV.

```
 spin component 1
 k-point     1 :       0.1880   -0.1470   -0.3330
  band No.  band energies     occupation
    290       1.3290      1.00000
    291       1.3947      1.00000
    292       1.6109      1.00000
    293       1.9846      1.00000
    294       2.2222      1.00000
    295       4.0630      1.00000
    296       4.3069      0.00000
    297       4.4372      0.00000
    298       4.5664      0.00000
    299       4.5838      0.00000
    300       4.6694      0.00000
    301       4.8833      0.00000
 spin component 2
 k-point     1 :       0.1880   -0.1470   -0.3330
  band No.  band energies     occupation
    289       1.2512      1.00000
    290       1.3350      1.00000
    291       1.3975      1.00000
    292       1.6169      1.00000
    293       1.9873      1.00000
    294       2.2233      1.00000
    295       4.2022      0.00000
    296       4.3609      0.00000
    297       4.4795      0.00000
    298       4.5940      0.00000
    299       4.6303      0.00000
    300       4.6989      0.00000
```

The mean potential at the atoms differs from the perfect cell's so that −0.014 eV is added to each, and the perfect cell's highest filled level, 2.247 eV, is taken away. The shares are from VASP's projections on the atoms.

| Spin | Band | Level (eV) | Filling | Atoms spanned | Largest shares |
|---|---|---|---|---|---|
| up | 295 | 1.80 | 1.00 | 20.4 | Zn39 13%, Zn19 7%, Zn27 5% |
| up | 296 | 2.05 | 0.00 | 27.1 | Zn18 6%, Zn34 6%, Zn38 6% |
| down | 294 | −0.04 | 1.00 | 17.7 | As50 8%, As44 8%, As48 8% |
| down | 295 | 1.94 | 0.00 | 32 | Zn39 8%, Zn19 5%, Zn27 4% |

The orbital that holds the electron, or part of it, spans 20.4 atoms and lies near the conduction band's edge, so the electron has gone to the band. From this start the defect doesn't localise that carrier, so this isn't counted as a charge state of its own. The carrier is taken as free, which leaves out any weaker binding.

##### Its transition levels

Only charge +1 counts as a state of its own, so no level is found.

### All the formation energies

| Defect | Charge | Se-rich (eV) | Se-poor (eV) | Error bar (eV) |
|---|---|---|---|---|
| Na vacancy | −1 | 0.94 | 1.21 | 0.04 |
| Na interstitial | +1 | 0.65 | 0.38 | 0.04 |
| Na-on-Zn antisite | −1 | 0.82 | 0.85 | 0.06 |
| Zn vacancy | −2 | 2.05 | 2.36 | 0.12 |
| Zn interstitial | +2 | 0.83 | 0.53 | 0.17 |
| Zn interstitial | +1 | 2.00 | 1.70 | 0.05 |
| Zn interstitial | 0 | 3.27 | 2.97 | 0.03 |
| Zn-on-Na antisite | +1 | 1.11 | 1.08 | 0.05 |
| Zn-on-Na antisite | 0 | 1.81 | 1.78 | 0.01 |
| Zn-on-Na antisite | −1 | 2.84 | 2.81 | 0.04 |
| Zn-on-As antisite | +1 | 2.55 | 1.83 | 0.61 |
| Zn-on-As antisite | 0 | 3.26 | 2.54 | 0.41 |
| Zn-on-As antisite | −1 | 3.83 | 3.11 | 0.68 |
| Zn-on-As antisite | −2 | 5.20 | 4.48 | 0.27 |
| Zn-on-As antisite | −3 | 6.90 | 6.18 | 0.34 |
| As vacancy | +1 | 1.74 | 1.32 | 0.21 |
| As vacancy | 0 | 2.71 | 2.29 | 0.40 |
| As vacancy | −1 | 3.71 | 3.29 | 0.67 |
| As interstitial | 0 | 2.43 | 2.85 | 0.05 |
| As interstitial | −1 | 2.77 | 3.19 | 0.07 |
| As interstitial | −3 | 6.28 | 6.70 | 0.63 |
| As-on-Zn antisite | +3 | 2.10 | 2.82 | 0.33 |
| As-on-Zn antisite | +1 | 1.61 | 2.33 | 0.08 |
| As-on-Zn antisite | 0 | 2.43 | 3.16 | 0.08 |
| As-on-Zn antisite | −1 | 3.54 | 4.26 | 0.19 |
| As-on-Se antisite | −1 | 0.59 | 0.55 | 0.06 |
| Se vacancy | +2 | 1.70 | 1.24 | 0.20 |
| Se vacancy | +1 | 2.13 | 1.67 | 0.08 |
| Se vacancy | 0 | 2.25 | 1.79 | 0.11 |
| Se interstitial | 0 | 2.50 | 2.96 | 0.04 |
| Se interstitial | −1 | 3.80 | 4.26 | 0.12 |
| Se interstitial | −2 | 4.68 | 5.14 | 0.42 |
| Se-on-As antisite | +1 | 0.02 | 0.07 | 0.08 |

These are for a Fermi level at the valence band's top, and each grows by its charge times the Fermi level.

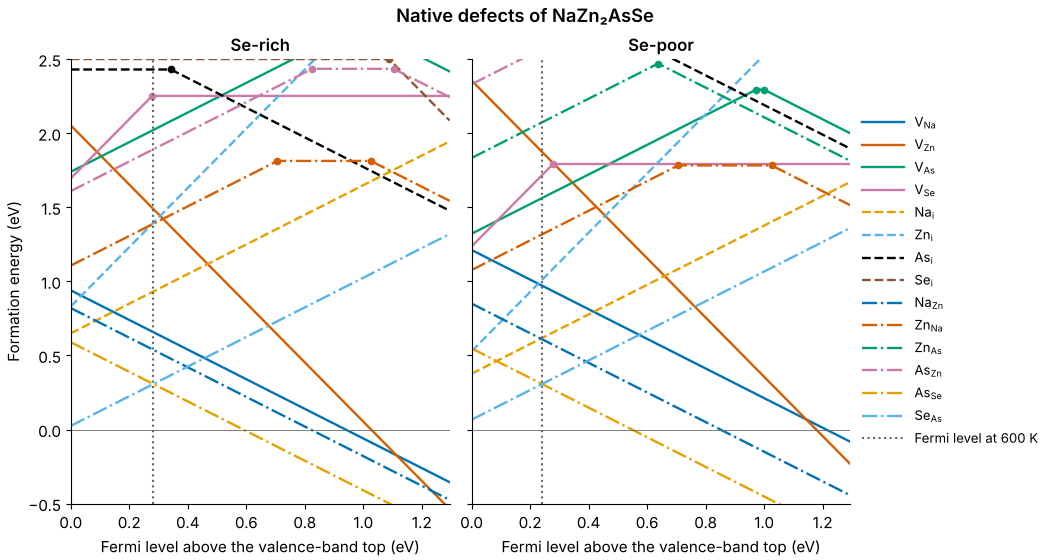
Each defect's formation energy against the Fermi level, in the lowest of the charge states that gave an energy, under Se-rich and Se-poor conditions. A line's slope is the charge, and a dot is a transition level. Vacancies (V) are solid, interstitials (i) dashed and antisites dash-dotted. The dotted line is the Fermi level at which the undoped crystal is neutral at 600 K. Lines above 2.5 eV or below −0.5 eV are cut off.

| Defect | Transition levels (eV above the valence band's top) |
|---|---|
| Na vacancy | −1 throughout, of the charges tried |
| Na interstitial | +1 throughout, of the charges tried |
| Na-on-Zn antisite | −1 throughout, of the charges tried |
| Zn vacancy | −2 throughout, of the charges tried |
| Zn interstitial | (+2/+1) at 1.17 ± 0.18; (+1/0) at 1.27 ± 0.05 |
| Zn-on-Na antisite | (+1/0) at 0.71 ± 0.05; (0/−1) at 1.03 ± 0.04 |
| Zn-on-As antisite | (+1/−1) at 0.64 ± 0.06 |
| As vacancy | (+1/0) at 0.97 ± 0.21; (0/−1) at 1.00 ± 0.28 |
| As interstitial | (0/−1) at 0.34 ± 0.08 |
| As-on-Zn antisite | (+1/0) at 0.83 ± 0.07; (0/−1) at 1.10 ± 0.12 |
| As-on-Se antisite | −1 throughout, of the charges tried |
| Se vacancy | (+2/0) at 0.28 ± 0.11 |
| Se interstitial | (0/−2) at 1.09 ± 0.21 |
| Se-on-As antisite | +1 throughout, of the charges tried |

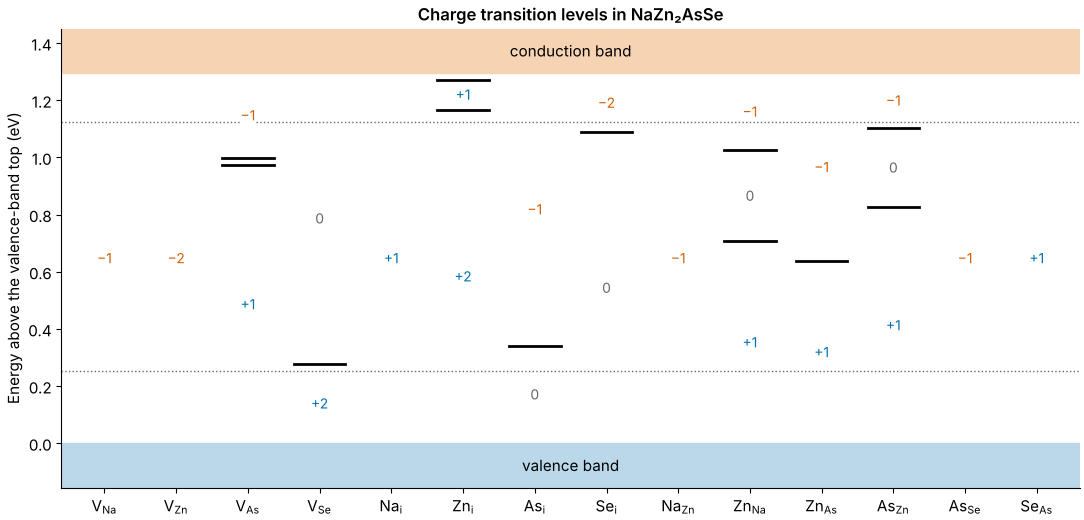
Each defect's transition levels in the gap, as black bars, with the charge that it takes for a Fermi level between them. Only some charges were tried, so a level can be missing, most of all for a dear defect. A defect without a bar keeps one of those charges across the gap, and a range too narrow for a label has none. The band edges are HSE06's, and the dotted lines are those of r²SCAN+rVV10.

### Disorder that keeps the composition

A set of defects that changes neither the composition nor the charge has an energy that depends on no chemical potential or band edge. Its members are far apart, and take the cheapest of their calculated charges that cancel, one for each kind. Where a charge gave no energy, that can force unlikely ones, and the sum is only an upper bound. In its error bar their changes with k add with their signs.

| Set | Defects | Their E_f against the pure elements (eV) | Sum (eV) | For each defect (eV) |
|---|---|---|---|---|
| As–Se exchange | As-on-Se antisite at −1, Se-on-As antisite at +1 | (1.79) + (−1.18) | 0.61 ± 0.10 | 0.31 |
| Na Frenkel pair | Na vacancy at −1, Na interstitial at +1 | (2.25) + (−0.66) | 1.59 ± 0.06 | 0.79 |
| Na–Zn exchange | Na-on-Zn antisite at −1, Zn-on-Na antisite at +1 | (−0.19) + (2.11) | 1.93 ± 0.08 | 0.96 |
| Zn Frenkel pair | Zn vacancy at −2, Zn interstitial at +2 | (2.36) + (0.53) | 2.88 ± 0.21 | 1.44 |
| As Frenkel pair | As vacancy at +1, As interstitial at −1 | (1.88) + (2.63) | 4.51 ± 0.24 | 2.26 |
| Se Frenkel pair | Se vacancy at 0, Se interstitial at 0 | (3.60) + (1.16) | 4.75 ± 0.15 | 2.38 |
| Zn–As exchange | Zn-on-As antisite at −1, As-on-Zn antisite at +1 | (3.67) + (1.77) | 5.44 ± 0.73 | 2.72 |

### A larger supercell

The error bars leave out the supercell's size, so the leading defects were relaxed again in 120 atoms, a cell with edges of 14.21, 14.21 and 14.46 Å. Only the directions in which it grew are tested. Each started from the smaller cell's displacements, with the k-point (0.188, 0.187, −0.250).

The perfect supercell's runs took 7 min of wall time on 60 CPU cores. VASP's last iterations for it, and its energy in eV, were these.

```
       N       E                     dE             d eps       ncg     rms          rms(c)
DAV:   1    -0.126134894982E+04   -0.12613E+04   -0.55154E-01  1260   0.144E+00    0.578E-01
DAV:   2    -0.126133714078E+04    0.11809E-01   -0.73879E-02  1065   0.826E-01    0.244E-01
DAV:   3    -0.126133132196E+04    0.58188E-02   -0.34899E-02  1035   0.307E-01    0.145E-01
DAV:   4    -0.126133275973E+04   -0.14378E-02   -0.17056E-02  1110   0.175E-01    0.100E-01
DAV:   5    -0.126133267877E+04    0.80967E-04   -0.70511E-04   735   0.242E-01
   1 F= -.12613327E+04 E0= -.12613327E+04  d E =-.636048E-19

  free  energy   TOTEN  =     -1261.3326787660 eV
  energy  without entropy=    -1261.3326787660  energy(sigma->0) =    -1261.33267877
```

It printed this electrostatic potential at each atom, as an electron's energy in eV. Its atoms are Na 1 to 24, Zn 25 to 72, As 73 to 96 and Se 97 to 120.

```
       1 -51.9378       2 -52.1234       3 -51.9379       4 -52.1228       5 -51.9379
       6 -52.1233       7 -51.9378       8 -52.1234       9 -51.9378      10 -52.1229
      11 -51.9378      12 -52.1234      13 -51.9379      14 -52.1229      15 -51.9378
      16 -52.1234      17 -51.9378      18 -52.1233      19 -51.9379      20 -52.1233
      21 -51.9379      22 -52.1228      23 -51.9378      24 -52.1234      25 -42.5198
      26 -42.2894      27 -42.2894      28 -42.5197      29 -42.5198      30 -42.2893
      31 -42.2892      32 -42.5200      33 -42.5198      34 -42.2893      35 -42.2893
      36 -42.5197      37 -42.5197      38 -42.2895      39 -42.2895      40 -42.5197
      41 -42.5198      42 -42.2895      43 -42.2894      44 -42.5199      45 -42.5197
      46 -42.2893      47 -42.2894      48 -42.5198      49 -42.5199      50 -42.2893
      51 -42.2893      52 -42.5196      53 -42.5199      54 -42.2893      55 -42.2893
      56 -42.5197      57 -42.5198      58 -42.2893      59 -42.2893      60 -42.5199
      61 -42.5197      62 -42.2893      63 -42.2893      64 -42.5196      65 -42.5198
      66 -42.2894      67 -42.2892      68 -42.5196      69 -42.5197      70 -42.2894
      71 -42.2893      72 -42.5198      73 -55.7338      74 -55.7338      75 -55.7338
      76 -55.7338      77 -55.7338      78 -55.7338      79 -55.7339      80 -55.7338
      81 -55.7338      82 -55.7337      83 -55.7338      84 -55.7338      85 -55.7337
      86 -55.7338      87 -55.7337      88 -55.7338      89 -55.7338      90 -55.7337
      91 -55.7338      92 -55.7338      93 -55.7338      94 -55.7338      95 -55.7338
      96 -55.7338      97 -60.0917      98 -60.0918      99 -60.0917     100 -60.0916
     101 -60.0916     102 -60.0917     103 -60.0917     104 -60.0918     105 -60.0916
     106 -60.0916     107 -60.0918     108 -60.0918     109 -60.0916     110 -60.0917
     111 -60.0917     112 -60.0917     113 -60.0917     114 -60.0916     115 -60.0918
     116 -60.0918     117 -60.0916     118 -60.0917     119 -60.0917     120 -60.0916
```

#### The As-on-Se antisite at −1

VASP's energies, step by step, were these.

```
   1 F= -.12578235E+04 E0= -.12578235E+04  d E =-.456866E-32
   1 F= -.12578651E+04 E0= -.12578651E+04  d E =-.125787E+04
   2 F= -.12578722E+04 E0= -.12578722E+04  d E =-.125787E+04
   3 F= -.12578795E+04 E0= -.12578795E+04  d E =-.125788E+04
   4 F= -.12578808E+04 E0= -.12578808E+04  d E =-.125788E+04
   5 F= -.12578823E+04 E0= -.12578823E+04  d E =-.125788E+04
   6 F= -.12578836E+04 E0= -.12578836E+04  d E =-.125788E+04
   1 F= -.12578843E+04 E0= -.12578843E+04  d E =-.368734E-29

  free  energy   TOTEN  =     -1257.8843496068 eV
  energy  without entropy=    -1257.8843496068  energy(sigma->0) =    -1257.88434961
```

Its potentials at the atoms were these. Its atoms are Na 1 to 24, Zn 25 to 72, As 73 to 97 and Se 98 to 120.

```
       1 -51.8946       2 -52.0456       3 -51.9522       4 -52.1688       5 -51.9943
       6 -52.1576       7 -51.9919       8 -52.1588       9 -51.8935      10 -52.0464
      11 -51.9490      12 -52.1684      13 -51.9924      14 -52.1584      15 -51.9485
      16 -52.1667      17 -51.8916      18 -52.0493      19 -51.9945      20 -52.1596
      21 -51.9929      22 -52.1576      23 -51.9938      24 -52.1601      25 -42.4870
      26 -42.2015      27 -42.3855      28 -42.5903      29 -42.4887      30 -42.2743
      31 -42.3920      32 -42.6038      33 -42.4902      34 -42.2868      35 -42.3902
      36 -42.6064      37 -42.4885      38 -42.1992      39 -42.3898      40 -42.5864
      41 -42.2611      42 -42.0055      43 -42.3714      44 -42.5760      45 -42.2603
      46 -42.2009      47 -42.3720      48 -42.5886      49 -42.4907      50 -42.2736
      51 -42.3857      52 -42.6017      53 -42.4898      54 -42.2010      55 -42.3908
      56 -42.5869      57 -42.2598      58 -42.2031      59 -42.3759      60 -42.5929
      61 -42.4925      62 -42.2876      63 -42.3935      64 -42.6079      65 -42.4898
      66 -42.2730      67 -42.3911      68 -42.6020      69 -42.4858      70 -42.2005
      71 -42.3861      72 -42.5891      73 -55.6793      74 -55.8168      75 -55.7099
      76 -55.8325      77 -55.7099      78 -55.8319      79 -55.7105      80 -55.8145
      81 -55.5206      82 -55.7975      83 -55.4447      84 -55.5166      85 -55.8142
      86 -55.6799      87 -55.8307      88 -55.7122      89 -55.8148      90 -55.5146
      91 -55.8182      92 -55.7104      93 -55.8326      94 -55.7094      95 -55.8303
      96 -55.6760      97 -55.8156      98 -60.0096      99 -60.1531     100 -60.0686
     101 -60.1624     102 -60.0601     103 -60.1622     104 -60.0152     105 -60.1614
     106 -60.1345     107 -60.0187     108 -60.1391     109 -60.0698     110 -60.1519
     111 -60.0160     112 -60.1609     113 -60.0220     114 -60.1414     115 -60.0610
     116 -60.1657     117 -60.0678     118 -60.1620     119 -60.0149     120 -60.1519
```

The difference from the perfect cell is −1257.8844 − (−1261.3327) = 3.448 eV, and E_corr = 0.110 − (−1)(0.015) = +0.125 eV. So the formation energy changes by (3.573) − (3.585) = −0.01 eV. The relaxation took 7 min of wall time on 60 CPU cores.

#### The Se-on-As antisite at +1

VASP's energies, step by step, were these.

```
   1 F= -.12643793E+04 E0= -.12643793E+04  d E =-.157266E-22
   1 F= -.12644205E+04 E0= -.12644205E+04  d E =-.126442E+04
   2 F= -.12644150E+04 E0= -.12644150E+04  d E =-.126442E+04
   3 F= -.12644333E+04 E0= -.12644333E+04  d E =-.126443E+04
   4 F= -.12644377E+04 E0= -.12644377E+04  d E =-.126444E+04
   5 F= -.12644385E+04 E0= -.12644385E+04  d E =-.126444E+04
   6 F= -.12644402E+04 E0= -.12644402E+04  d E =-.126444E+04
   1 F= -.12644410E+04 E0= -.12644410E+04  d E =-.520494E-11

  free  energy   TOTEN  =     -1264.4409791967 eV
  energy  without entropy=    -1264.4409791967  energy(sigma->0) =    -1264.44097920
```

Its potentials at the atoms were these. Its atoms are Na 1 to 24, Zn 25 to 72, As 73 to 95 and Se 96 to 120.

```
       1 -51.9912       2 -52.1491       3 -51.8863       4 -52.0750       5 -51.8842
       6 -52.0724       7 -51.8875       8 -52.1151       9 -51.9918      10 -52.1477
      11 -51.8833      12 -52.0713      13 -51.8780      14 -52.0765      15 -51.9901
      16 -52.1482      17 -51.8868      18 -52.1098      19 -51.8804      20 -52.0717
      21 -51.8879      22 -52.1053      23 -51.8811      24 -52.0759      25 -42.5977
      26 -42.3336      27 -42.1987      28 -42.4501      29 -42.5229      30 -42.3186
      31 -42.1885      32 -42.4519      33 -42.5026      34 -42.3184      35 -42.1882
      36 -42.4497      37 -42.6019      38 -42.5196      39 -42.1954      40 -42.4588
      41 -42.9062      42 -42.5136      43 -42.2193      44 -42.4565      45 -42.6031
      46 -42.3121      47 -42.1956      48 -42.4449      49 -42.5179      50 -42.3293
      51 -42.1885      52 -42.4398      53 -42.5981      54 -42.5172      55 -42.1937
      56 -42.4582      57 -42.5996      58 -42.3131      59 -42.1970      60 -42.4486
      61 -42.5054      62 -42.3150      63 -42.1879      64 -42.4480      65 -42.5112
      66 -42.3149      67 -42.1897      68 -42.4493      69 -42.6020      70 -42.3373
      71 -42.1988      72 -42.4425      73 -55.8076      74 -55.6339      75 -55.7586
      76 -55.6350      77 -55.7599      78 -55.6335      79 -55.8054      80 -55.6655
      81 -55.6610      82 -55.8127      83 -55.6354      84 -55.7512      85 -55.6383
      86 -55.8056      87 -55.6629      88 -55.7999      89 -55.6349      90 -55.7610
      91 -55.6369      92 -55.7577      93 -55.6338      94 -55.8119      95 -55.6387
      96 -60.1693      97 -60.0390      98 -60.1227      99 -60.0311     100 -60.1197
     101 -60.0334     102 -60.3115     103 -60.0331     104 -60.5215     105 -60.3058
     106 -60.0506     107 -60.1143     108 -60.0293     109 -60.1652     110 -60.0235
     111 -60.3107     112 -60.0316     113 -60.1178     114 -60.0363     115 -60.1189
     116 -60.0375     117 -60.1170     118 -60.0265     119 -60.1627     120 -60.0363
```

The difference from the perfect cell is −1264.4410 − (−1261.3327) = −3.108 eV, and E_corr = 0.110 − (+1)(−0.014) = +0.124 eV. So the formation energy changes by (−2.984) − (−2.971) = −0.01 eV. The relaxation took 10 min of wall time on 60 CPU cores.

The tables and diagrams keep the smaller cell's energies, so that all the defects are treated alike.

### Equilibrium

A charge state's concentration is its sites per cm³ times exp(−E_f/kT), held below the number of sites, which a defect's charges share, and the Fermi level is where all charges cancel. Different defects don't compete for a site. Only the chosen site and its equivalents are counted. The entropy of vibrations and of spins is left out, as are clusters of defects. Free carriers follow Boltzmann's statistics in one parabolic valley, whose mass comes from the curvatures along x, y and z at the band's very edge. Those are taken from the calculation that relaxed the crystal. In a band this undercounts the states, and so the carriers, if there are several valleys, other bands near the edge, or a heavy direction between the axes. For holes the inverse masses along x, y and z are 6.614, 6.619 and 0.084, so the mass is (2² × 0.15 × 0.15 × 11.90)^(1/3) = 1.03, where the first factor is the edge's degeneracy. For electrons the inverse masses along x, y and z are 6.499, 6.499 and 4.514, so the mass is (1² × 0.15 × 0.15 × 0.22)^(1/3) = 0.17, where the first factor is the edge's degeneracy. A band then offers 2(2πmkT/h²)^(3/2) states, which at 600 K is 7.4×10¹⁹ cm⁻³ for holes and 5.1×10¹⁸ cm⁻³ for electrons. The temperatures are chosen to show the trend, and aren't a recipe for growth. The crystal may not survive the higher ones.

#### Se-rich

|  | 450 K | 600 K | 750 K | 900 K | E_f at 600 K (eV) |
|---|---|---|---|---|---|
| Fermi level (eV) | 0.28 | 0.28 | 0.28 | 0.28 |  |
| As-on-Se antisite at −1 (cm⁻³) | 3.5×10¹⁸ | 2.5×10¹⁹ | 8.1×10¹⁹ | 1.7×10²⁰ | 0.31 |
| Se-on-As antisite at +1 (cm⁻³) | 3.4×10¹⁸ | 2.5×10¹⁹ | 8.2×10¹⁹ | 1.8×10²⁰ | 0.31 |
| Na-on-Zn antisite at −1 (cm⁻³) | 9.1×10¹⁵ | 2.9×10¹⁷ | 2.3×10¹⁸ | 9.1×10¹⁸ | 0.54 |
| Na vacancy at −1 (cm⁻³) | 2.1×10¹⁴ | 1.4×10¹⁶ | 1.8×10¹⁷ | 9.8×10¹⁷ | 0.66 |
| Na interstitial at +1 (cm⁻³) | 3.5×10¹¹ | 1.4×10¹⁴ | 5.2×10¹⁵ | 5.9×10¹⁶ | 0.93 |
| Zn interstitial at +2 (cm⁻³) | 6.6×10⁶ | 5.4×10¹⁰ | 1.2×10¹³ | 4.5×10¹⁴ | 1.40 |
| Zn-on-Na antisite at +1 (cm⁻³) | 1.3×10⁶ | 1.0×10¹⁰ | 2.2×10¹² | 8.1×10¹³ | 1.39 |
| Zn vacancy at −2 (cm⁻³) | 2.1×10⁵ | 3.0×10⁹ | 9.3×10¹¹ | 4.2×10¹³ | 1.49 |
| Zn-on-Na antisite at 0 (cm⁻³) | 2.3×10¹ | 2.8×10⁶ | 3.1×10⁹ | 3.3×10¹¹ | 1.81 |
| As-on-Zn antisite at +1 (cm⁻³) | 6.2×10⁰ | 1.2×10⁶ | 1.9×10⁹ | 2.5×10¹¹ | 1.89 |
| As vacancy at +1 (cm⁻³) | under 1 | 9.8×10⁴ | 2.5×10⁸ | 4.6×10¹⁰ | 2.02 |
| Zn interstitial at +1 (cm⁻³) | under 1 | 2.0×10³ | 1.3×10⁷ | 4.9×10⁹ | 2.28 |
| Se vacancy at 0 (cm⁻³) | under 1 | 1.2×10³ | 7.0×10⁶ | 2.3×10⁹ | 2.25 |
| Se vacancy at +2 (cm⁻³) | under 1 | 9.8×10² | 6.3×10⁶ | 2.2×10⁹ | 2.26 |
| Free holes (cm⁻³) | 3.3×10¹⁶ | 3.1×10¹⁷ | 1.3×10¹⁸ | 3.6×10¹⁸ |  |
| Free electrons (cm⁻³) | 1.5×10⁷ | 1.6×10¹⁰ | 1.1×10¹² | 2.0×10¹³ |  |
| Fermi level after cooling to 300 K (eV) | 0.17 | 0.11 | 0.08 | 0.05 |  |
| Free holes after cooling (cm⁻³) | 3.3×10¹⁶ | 3.1×10¹⁷ | 1.3×10¹⁸ | 3.6×10¹⁸ |  |
| Free electrons after cooling (cm⁻³) | under 1 | under 1 | under 1 | under 1 |  |

For example, the As-on-Se antisite at −1 has 9.5×10²¹ sites per cm³, and at 600 K it costs 0.307 eV, where kT is 0.0517 eV. That gives 2.5×10¹⁹ cm⁻³.

The neutrality was solved again 300 times, with each formation energy drawn independently from its error bar. The middle 68% of those put the Fermi level at 600 K at 0.24 to 0.33 eV and the As-on-Se antisite at −1 at 8.9×10¹⁸ to 7.2×10¹⁹ cm⁻³, and after cooling gave 1.2×10¹⁷ to 7.1×10¹⁷ free holes and under 1 free electrons per cm³.

#### Se-poor

|  | 450 K | 600 K | 750 K | 900 K | E_f at 600 K (eV) |
|---|---|---|---|---|---|
| Fermi level (eV) | 0.24 | 0.24 | 0.24 | 0.24 |  |
| As-on-Se antisite at −1 (cm⁻³) | 3.5×10¹⁸ | 2.5×10¹⁹ | 8.3×10¹⁹ | 1.8×10²⁰ | 0.31 |
| Se-on-As antisite at +1 (cm⁻³) | 3.4×10¹⁸ | 2.5×10¹⁹ | 8.0×10¹⁹ | 1.8×10²⁰ | 0.31 |
| Na-on-Zn antisite at −1 (cm⁻³) | 1.4×10¹⁵ | 7.3×10¹⁶ | 7.7×10¹⁷ | 3.7×10¹⁸ | 0.61 |
| Na interstitial at +1 (cm⁻³) | 1.1×10¹⁵ | 6.1×10¹⁶ | 6.6×10¹⁷ | 3.3×10¹⁸ | 0.62 |
| Zn interstitial at +2 (cm⁻³) | 1.4×10¹¹ | 9.1×10¹³ | 4.5×10¹⁵ | 6.1×10¹⁶ | 1.01 |
| Na vacancy at −1 (cm⁻³) | 6.4×10¹⁰ | 3.3×10¹³ | 1.4×10¹⁵ | 1.8×10¹⁶ | 0.97 |
| Zn-on-Na antisite at +1 (cm⁻³) | 8.3×10⁶ | 4.0×10¹⁰ | 6.6×10¹² | 2.0×10¹⁴ | 1.32 |
| As vacancy at +1 (cm⁻³) | 3.0×10⁴ | 7.0×10⁸ | 3.0×10¹¹ | 1.7×10¹³ | 1.56 |
| Se vacancy at +2 (cm⁻³) | 5.4×10² | 3.5×10⁷ | 2.7×10¹⁰ | 2.2×10¹² | 1.72 |
| Se vacancy at 0 (cm⁻³) | 8.1×10¹ | 8.4×10⁶ | 8.6×10⁹ | 8.7×10¹¹ | 1.79 |
| Zn-on-Na antisite at 0 (cm⁻³) | 5.1×10¹ | 5.0×10⁶ | 5.0×10⁹ | 4.9×10¹¹ | 1.78 |
| Zn vacancy at −2 (cm⁻³) | 1.0×10¹ | 1.8×10⁶ | 2.5×10⁹ | 3.1×10¹¹ | 1.87 |
| Zn interstitial at +1 (cm⁻³) | 5.7×10⁰ | 1.5×10⁶ | 2.7×10⁹ | 4.0×10¹¹ | 1.94 |
| Se vacancy at +1 (cm⁻³) | 4.1×10⁰ | 9.0×10⁵ | 1.4×10⁹ | 2.0×10¹¹ | 1.91 |
| Free holes (cm⁻³) | 9.5×10¹⁶ | 6.9×10¹⁷ | 2.5×10¹⁸ | 6.0×10¹⁸ |  |
| Free electrons (cm⁻³) | 5.3×10⁶ | 7.3×10⁹ | 6.0×10¹¹ | 1.2×10¹³ |  |
| Fermi level after cooling to 300 K (eV) | 0.15 | 0.09 | 0.06 | 0.04 |  |
| Free holes after cooling (cm⁻³) | 9.5×10¹⁶ | 6.9×10¹⁷ | 2.5×10¹⁸ | 6.0×10¹⁸ |  |
| Free electrons after cooling (cm⁻³) | under 1 | under 1 | under 1 | under 1 |  |

For example, the As-on-Se antisite at −1 has 9.5×10²¹ sites per cm³, and at 600 K it costs 0.306 eV, where kT is 0.0517 eV. That gives 2.5×10¹⁹ cm⁻³.

The neutrality was solved again 300 times, with each formation energy drawn independently from its error bar. The middle 68% of those put the Fermi level at 600 K at 0.20 to 0.29 eV and the As-on-Se antisite at −1 at 1.0×10¹⁹ to 7.2×10¹⁹ cm⁻³, and after cooling gave 2.5×10¹⁷ to 1.5×10¹⁸ free holes and under 1 free electrons per cm³.

In cooling, each kind of defect keeps the number that it had when hot, and only its charge changes.

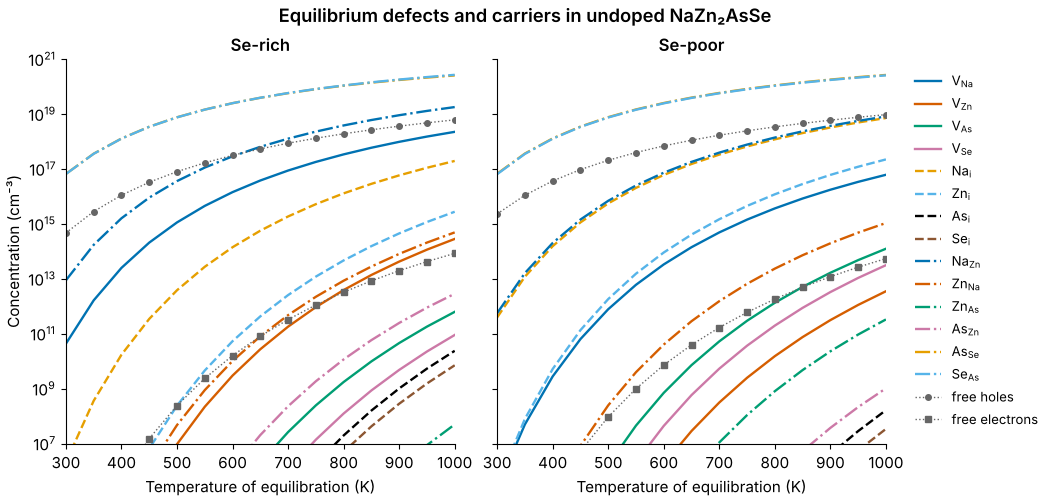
The concentrations of defects, summed over their charge states, and of carriers, if the crystal reaches equilibrium at each temperature. The formation energies and chemical potentials are those at 0 K. Two defects that compensate each other have nearly the same curve, so one can hide the other. What stays below the axis is left out.

#### With the masses of the whole bands

The calculation of the carriers' transport fitted the whole of its own r²SCAN bands, and gave density-of-states masses at 300 K of 0.74 for holes and 0.20 for electrons. Such masses change with the temperature, but held at those values they make 2(2πmkT/h²)^(3/2) at 600 K 4.5×10¹⁹ and 6.3×10¹⁸ cm⁻³. Solving the neutrality again with them shows how much the masses matter.

| Condition | Fermi level at 600 K (eV) | Free holes (cm⁻³) | Free electrons (cm⁻³) | Holes after cooling (cm⁻³) | Electrons after cooling (cm⁻³) |
|---|---|---|---|---|---|
| Se-rich | 0.28 | 1.9×10¹⁷ | 2.0×10¹⁰ | 1.9×10¹⁷ | under 1 |
| Se-poor | 0.24 | 4.3×10¹⁷ | 8.9×10⁹ | 4.3×10¹⁷ | under 1 |

Everything else here keeps the masses at the edges.

#### Every corner

The two conditions needn't be the extremes for the carriers, so here is the equilibrium at 600 K at each corner of the chemical potentials, in the order of their table.

| Δμ (eV) | Fermi level (eV) | Commonest defect (cm⁻³) | Holes after cooling (cm⁻³) | Electrons after cooling (cm⁻³) |
|---|---|---|---|---|
| −1.37 −0.19 −0.20 −1.46 | 0.23 | As-on-Se antisite at −1, 2.5×10¹⁹ | 9.5×10¹⁷ | under 1 |
| −1.25 −0.32 −0.13 −1.39 | 0.23 | As-on-Se antisite at −1, 2.5×10¹⁹ | 8.1×10¹⁷ | under 1 |
| −1.09 0.00 −0.61 −1.70 | 0.39 | Se-on-As antisite at +1, 2.5×10¹⁹ | 3.8×10¹⁶ | under 1 |
| −1.05 0.00 −0.54 −1.80 | 0.23 | As-on-Se antisite at −1, 2.5×10¹⁹ | 9.5×10¹⁷ | under 1 |
| −1.02 0.00 −0.58 −1.80 | 0.26 | As-on-Se antisite at −1, 2.5×10¹⁹ | 5.1×10¹⁷ | under 1 |
| −1.31 −0.30 −0.14 −1.34 | 0.28 | As-on-Se antisite at −1, 2.5×10¹⁹ | 3.1×10¹⁷ | under 1 |
| −1.16 −0.28 −0.15 −1.52 | 0.12 | As-on-Se antisite at −1, 2.9×10¹⁹ | 6.9×10¹⁸ | under 1 |
| −1.25 0.00 −0.48 −1.68 | 0.29 | As-on-Se antisite at −1, 2.5×10¹⁹ | 2.8×10¹⁷ | under 1 |
| −1.16 0.00 −0.60 −1.65 | 0.43 | Se-on-As antisite at +1, 2.5×10¹⁹ | 1.7×10¹⁶ | under 1 |
| −1.18 −0.25 −0.17 −1.55 | 0.11 | As-on-Se antisite at −1, 3.0×10¹⁹ | 9.1×10¹⁸ | under 1 |

### Limits on doping

Doping moves the Fermi level towards a band, which makes the defects of opposite sign cheaper, and it stops where one of them costs nothing. Each limit is taken at the point of the chemical potentials' region that favours it most, which a linear programme finds, and which can lie between corners. For p-type doping that is Δμ = −1.18 eV for Na, −0.25 eV for Zn, −0.17 eV for As and −1.55 eV for Se. For n-type doping that is Δμ = −1.16 eV for Na, 0.00 eV for Zn, −0.60 eV for As and −1.65 eV for Se. No native donor forbids p-type doping under the best conditions: the first, the Se-on-As antisite at +1, would cost nothing only with the Fermi level 0.21 eV inside the band. Even under the best conditions for n-type doping, the As-on-Se antisite at −1 costs nothing once the Fermi level rises to 0.74 eV, which is 0.55 eV short of the conduction band. This says nothing of whether a suitable dopant exists.

### Limits

The supercell has 70 atoms. In 120 atoms the energy changed by −0.01 eV for the As-on-Se antisite at −1 and −0.01 eV for the Se-on-As antisite at +1. Each kind was calculated on one site, from one start for each charge, except for the few that were started again, where the lowest corrected formation energy counts. Clusters and impurities are left out, so the commonest defect is only that among defects of single atoms. The error bars cover the k-points, the charge correction and the unfinished relaxation, and leave out the cell's size, the functional and any lower minimum that no start found. The two functionals put the valence and conduction edges 0.25 and 0.17 eV apart. A level's distance from an edge depends on the functional by at least that much, and by more for any that gives a wider gap than HSE06. A level outside the semilocal gap is in the gap only by that shift, and may really be shallow. Charges beyond those listed weren't tried. Semilocal DFT tends to bind holes too weakly. Self-trapping wasn't tried. Only one of the polymorph's orderings was used, and it stands for orderings with 60% of the weight at 300 K.

## Dopants and hydrogen in polymorph F1 of NaZn₂AsSe

### The set-up

A dopant is useful if it takes a site as an ion of another charge, and leaves its spare electron or hole in a band. For each of the crystal's ions, the ion of one charge more or less that is nearest to it in tabulated radius, from a list of common dopants, was tried where one was near enough. Hydrogen, which gets into most crystals, was put between the sites.

The supercell of 70 atoms, the settings of VASP's r²SCAN+rVV10, the formation energy and the crystal's chemical potentials are those of the native point defects. There the perfect cell's energy was −735.6855 eV, and HSE06's band edges gave E_v = 2.231 eV and a gap of 1.30 eV.

### The dopants' chemical potentials

Each dopant is as rich as it can be without forming its pure element, or one of a few of its binaries with the crystal's elements. Its other compounds weren't calculated, and any that form first would raise its formation energy, so these values favour dissolving it. The transition levels don't depend on that. A substitute was tried ionised and neutral, and with one more carrier if the neutral one kept its first, since two carriers together can be cheaper than one.

VASP's last line for each pure dopant is this, with the cell that it's for.

```
Sc2     1 F= -.22179520E+02 E0= -.22170399E+02  d E =-.182421E-01
Te3     1 F= -.75736764E+02 E0= -.75736744E+02  d E =-.405979E-04
Br4     1 F= -.52246917E+02 E0= -.52246917E+02  d E =-.217037E-35
Ca1     1 F= -.67532864E+01 E0= -.67508473E+01  d E =-.487821E-02
Li1     1 F= -.23163638E+01 E0= -.23147652E+01  d E =-.319722E-02
P4      1 F= -.35570769E+02 E0= -.35570769E+02  d E =-.110879E-23
H2      1 F= -.67942095E+01 E0= -.67942095E+01  d E =-.125739E-33
```

So for each atom they have −11.0852 eV for Sc, −25.2456 eV for Te, −13.0617 eV for Br, −6.7508 eV for Ca, −2.3148 eV for Li, −8.8927 eV for P and −3.3971 eV for H.

For the binaries it printed these.

```
Sc1As1      1 F= -.28917952E+02 E0= -.28916991E+02  d E =-.192114E-02
Sc8Se12     1 F= -.29823628E+03 E0= -.29823628E+03  d E =-.954124E-52
Na2Te1      1 F= -.35148442E+02 E0= -.35148442E+02  d E =-.130995E-33
Zn1Te1      1 F= -.34864504E+02 E0= -.34864504E+02  d E =-.105268E-19
Na1Br1      1 F= -.19968920E+02 E0= -.19968920E+02  d E =-.558443E-23
Zn2Br4      1 F= -.75407387E+02 E0= -.75407387E+02  d E =-.756613E-35
Ca12As8     1 F= -.22521661E+03 E0= -.22521661E+03  d E =-.214991E-29
Ca10As6     1 F= -.17590003E+03 E0= -.17588803E+03  d E =-.240076E-01
Ca6As6      1 F= -.14329538E+03 E0= -.14329505E+03  d E =-.662517E-03
Ca1Se1      1 F= -.25569436E+02 E0= -.25569436E+02  d E =-.267689E-11
Li6As2      1 F= -.49616171E+02 E0= -.49616171E+02  d E =-.472889E-45
Li8As8      1 F= -.14440455E+03 E0= -.14440455E+03  d E =-.571198E-24
Li2Se1      1 F= -.23062617E+02 E0= -.23062617E+02  d E =-.127996E-24
Na6P2       1 F= -.41247325E+02 E0= -.41247325E+02  d E =-.677046E-38
Na8P8       1 F= -.10557475E+03 E0= -.10557475E+03  d E =-.758944E-17
Na1H1       1 F= -.73038129E+01 E0= -.73038129E+01  d E =-.294112E-77
H8Se4       1 F= -.83974324E+02 E0= -.83974324E+02  d E =-.220535E-17
```

A binary D_m X_n with a formation energy ΔH from the pure elements allows at most Δμ(D) = (ΔH − n Δμ(X))/m.

| Binary | ΔH (eV for its formula) | Most Δμ of the dopant, Se-rich (eV) | Most Δμ of the dopant, Se-poor (eV) |
|---|---|---|---|
| ScAs | −3.24 | −3.10 | −2.68 |
| Sc₂Se₃ | −9.92 | −2.94 | −2.25 |
| Na₂Te | −3.35 | −0.73 | −1.28 |
| ZnTe | −1.06 | −0.76 | −1.06 |
| NaBr | −3.63 | −2.32 | −2.59 |
| ZnBr₂ | −3.02 | −1.36 | −1.51 |
| Ca₃As₂ | −6.86 | −2.19 | −1.91 |
| Ca₅As₃ | −10.41 | −2.00 | −1.75 |
| CaAs | −2.54 | −2.40 | −1.98 |
| CaSe | −4.66 | −3.32 | −2.86 |
| Li₃As | −3.27 | −1.04 | −0.90 |
| LiAs | −1.14 | −1.00 | −0.58 |
| Li₂Se | −4.28 | −1.47 | −1.24 |
| Na₃P | −1.91 | 2.02 | 1.21 |
| NaP | −1.03 | 0.28 | 0.01 |
| NaH | −0.63 | 0.68 | 0.41 |
| H₂Se | −0.04 | 0.65 | 0.88 |

The lowest limit counts, and the pure element's is 0.

| Dopant | Δμ, Se-rich (eV) | Δμ, Se-poor (eV) |
|---|---|---|
| Sc | −3.10, by ScAs | −2.68, by ScAs |
| Te | −0.76, by ZnTe | −1.28, by Na₂Te |
| Br | −2.32, by NaBr | −2.59, by NaBr |
| Ca | −3.32, by CaSe | −2.86, by CaSe |
| Li | −1.47, by Li₂Se | −1.24, by Li₂Se |
| P | 0.00, by P | 0.00, by P |
| H | 0.00, by H | 0.00, by H |

### Choosing each dopant's site

Each was first relaxed on every distinct site, neutral, in the potential PET-OMat, which returned these energies in eV. A star marks a relaxation that hadn't ended. An element's distinct sites are numbered, and so are the voids between the atoms, the widest first.

| Dopant | Sites |
|---|---|
| Sc-on-Zn substitute | Zn1 −208.584; Zn2 −208.301 |
| Te-on-As substitute | As1 −200.129 |
| Br-on-Se substitute | Se1 −199.694 |
| Ca-on-Na substitute | Na1 −203.717; Na2 −203.532 |
| Li-on-Zn substitute | Zn1 −203.977; Zn2 −203.428 |
| P-on-Se substitute | Se1 −202.912 |
| H interstitial | void 1 −204.077; void 2 −204.022; void 3 −204.146; void 4 −204.054; void 5 −204.139; void 6 −204.088 |

Together these 15 relaxations took 29 s of wall time on 60 CPU cores.

### The dopants, one by one

Each cell's orbitals, correction and error bar are found as for the native defects.

#### The Sc-on-Zn substitute, on site Zn1

##### Charge +1

VASP printed this energy after each step of the relaxation, in eV, and then these last iterations.

```
   1 F= -.74262831E+03 E0= -.74262831E+03  d E =-.290465E-21
   1 F= -.74287305E+03 E0= -.74287305E+03  d E =-.742873E+03
   2 F= -.74292398E+03 E0= -.74292398E+03  d E =-.742924E+03
   3 F= -.74293742E+03 E0= -.74293742E+03  d E =-.742937E+03
   4 F= -.74294347E+03 E0= -.74294347E+03  d E =-.742943E+03
   5 F= -.74295328E+03 E0= -.74295328E+03  d E =-.742953E+03
   6 F= -.74295418E+03 E0= -.74295418E+03  d E =-.742954E+03
   7 F= -.74295883E+03 E0= -.74295883E+03  d E =-.742959E+03
   8 F= -.74296011E+03 E0= -.74296011E+03  d E =-.742960E+03
   9 F= -.74296128E+03 E0= -.74296128E+03  d E =-.742961E+03
  10 F= -.74296153E+03 E0= -.74296153E+03  d E =-.742962E+03
   1 F= -.74296216E+03 E0= -.74296216E+03  d E =-.425279E-44

       N       E                     dE             d eps       ncg     rms          rms(c)
...
DAV:   2    -0.742973573599E+03    0.35825E-01   -0.22901E-01   660   0.225E+00    0.517E-01
DAV:   3    -0.742959002988E+03    0.14571E-01   -0.98022E-02   688   0.781E-01    0.255E-01
DAV:   4    -0.742962258634E+03   -0.32556E-02   -0.43999E-02   704   0.580E-01    0.165E-01
DAV:   5    -0.742962235309E+03    0.23325E-04   -0.43986E-03   640   0.331E-01    0.116E-01
DAV:   6    -0.742962094351E+03    0.14096E-03   -0.14223E-03   696   0.208E-01    0.517E-02
DAV:   7    -0.742962156164E+03   -0.61814E-04   -0.68453E-04   536   0.876E-02
   1 F= -.74296216E+03 E0= -.74296216E+03  d E =-.425279E-44

  free  energy   TOTEN  =      -742.9621561643 eV
  energy  without entropy=     -742.9621561643  energy(sigma->0) =     -742.96215616
```

At this charge every ion could keep its nominal one. It started from the perfect crystal's positions, slightly shaken. In 12 steps F fell by 0.33 eV, E0 ended at −742.9622 eV, and the largest force ended at 0.023 eV/Å. Its electrons are even in number, and this run had no unpaired spins. The relaxation and the second sampling of k took 22 min of wall time on 16 CPU cores.

Its atoms are Na 1 to 14, Sc 15, Zn 16 to 42, As 43 to 56 and Se 57 to 70. These are the relaxed atoms nearest to the defect, and any others that moved far.

| Atom | From the defect (Å) | Offset x, y, z (Å) | Moved (Å) |
|---|---|---|---|
| Sc15 (the defect's) | 0.00 | 0.00 0.00 0.00 | 0.16 |
| As55 | 2.58 | 0.01 0.01 2.58 | 0.05 |
| Se69 | 2.58 | −2.14 1.22 −0.78 | 0.10 |
| Se67 | 2.59 | 0.03 −2.47 −0.78 | 0.11 |
| Se59 | 2.59 | 2.14 1.23 −0.79 | 0.09 |
| Zn37 | 3.20 | 0.02 −2.38 2.15 | 0.10 |
| Zn40 | 3.21 | −2.06 1.20 2.14 | 0.10 |
| Zn21 | 3.24 | 2.10 1.21 2.15 | 0.10 |
| Na6 | 3.67 | 0.01 2.45 −2.73 | 0.10 |
| Na4 | 3.67 | 2.13 −1.22 −2.73 | 0.11 |
| Na14 | 3.68 | −2.12 −1.21 −2.76 | 0.13 |
| Zn16 | 4.20 | −2.04 3.66 0.21 | 0.12 |
| Zn28 | 4.20 | −2.13 −3.61 0.21 | 0.11 |
| Zn20 | 4.23 | 4.22 −0.05 0.21 | 0.14 |

VASP's levels round the last filled one were these, in eV.

```
 k-point     1 :       0.1880   -0.1470   -0.3330
  band No.  band energies     occupation
    288       1.3162      2.00000
    289       1.3863      2.00000
    290       1.5325      2.00000
    291       1.7209      2.00000
    292       2.0649      2.00000
    293       2.3709      2.00000
    294       3.9084      0.00000
    295       3.9849      0.00000
    296       4.1531      0.00000
    297       4.1996      0.00000
    298       4.2641      0.00000
    299       4.4253      0.00000
```

The mean potential at the atoms differs from the perfect cell's so that −0.073 eV is added to each, and the perfect cell's highest filled level, 2.247 eV, is taken away. The shares are from VASP's projections on the atoms.

| Band | Level (eV) | Filling | Atoms spanned | Largest shares |
|---|---|---|---|---|
| 293 | 0.05 | 1.00 | 16.7 | As44 8%, As46 8%, As50 8% |
| 294 | 1.59 | 0.00 | 2.2 | Sc15 67%, Zn32 4%, Zn24 3% |
| 295 | 1.67 | 0.00 | 2.2 | Sc15 68%, Zn36 3%, Zn16 3% |
| 296 | 1.83 | 0.00 | 3.6 | Sc15 52%, Zn20 3%, Se59 3% |

VASP's potentials at the atoms were these, in eV.

```
       1 -51.7729       2 -52.0209       3 -51.7966       4 -52.0914       5 -51.7970
       6 -52.1009       7 -51.7777       8 -51.9933       9 -51.7823      10 -52.0248
      11 -51.7751      12 -52.0101      13 -51.7967      14 -52.0973      15 -53.4895
      16 -42.5578      17 -42.2978      18 -42.0884      19 -42.3628      20 -42.5621
      21 -42.3527      22 -42.0837      23 -42.3569      24 -42.5645      25 -42.3031
      26 -42.0932      27 -42.3644      28 -42.5507      29 -42.2978      30 -42.0859
      31 -42.3654      32 -42.5576      33 -42.3036      34 -42.0821      35 -42.3699
      36 -42.5638      37 -42.3547      38 -42.0895      39 -42.3518      40 -42.3606
      41 -42.0969      42 -42.3526      43 -55.7496      44 -55.5399      45 -55.7519
      46 -55.5375      47 -55.7592      48 -55.5433      49 -55.7501      50 -55.5401
      51 -55.7528      52 -55.5450      53 -55.7501      54 -55.5366      55 -55.8452
      56 -55.5345      57 -60.1446      58 -59.9505      59 -60.2082      60 -59.9510
      61 -60.1432      62 -59.9665      63 -60.1307      64 -59.9485      65 -60.1556
      66 -59.9533      67 -60.2044      68 -59.9602      69 -60.2183      70 -59.9838
```

The point-charge model gives +0.126 eV for the images. Beyond 5.42 Å the 37 far atoms' potentials differ from the model's by −0.096 V, with a scatter of 0.036 V. So E_corr = 0.126 − (+1)(−0.096) = +0.222 eV.

E_defect − E_perfect = −742.9622 − (−735.6855) = −7.277 eV.

With the second sampling of k the same atoms gave this.

```
   1 F= -.74306474E+03 E0= -.74306474E+03  d E =-.199948E-14
```

There the difference is −743.0647 − (−735.8194) = −7.245 eV. The error bar is √(0.031² + 0.036² + 0.000²), which is rounded to 0.05 eV.

Against the pure elements, with E_F = 0, E_f = −7.277 + (0.222) + (−8.558) − (−11.085) + (+1)(2.231) = −2.30 ± 0.05 eV. It becomes −2.30 + (−0.30) − (−3.10) = 0.50 eV when Se-rich and −2.30 + (0.00) − (−2.68) = 0.38 eV when Se-poor.

##### Charge 0

VASP printed this energy after each step of the relaxation, in eV, and then these last iterations.

```
   1 F= -.73889297E+03 E0= -.73889297E+03  d E =-.360365E-31  mag=     0.9999
   1 F= -.73906329E+03 E0= -.73906329E+03  d E =-.739063E+03  mag=     0.9999
   2 F= -.73910236E+03 E0= -.73910236E+03  d E =-.739102E+03  mag=     0.9999
   3 F= -.73911652E+03 E0= -.73911652E+03  d E =-.739117E+03  mag=     1.0000
   4 F= -.73912565E+03 E0= -.73912565E+03  d E =-.739126E+03  mag=     0.9999
   5 F= -.73912569E+03 E0= -.73912569E+03  d E =-.739126E+03  mag=     0.9999
   6 F= -.73914376E+03 E0= -.73914376E+03  d E =-.739144E+03  mag=     1.0001
   7 F= -.73916929E+03 E0= -.73916929E+03  d E =-.739169E+03  mag=     1.0000
   8 F= -.73918023E+03 E0= -.73918023E+03  d E =-.739180E+03  mag=     1.0000
   9 F= -.73918517E+03 E0= -.73918517E+03  d E =-.739185E+03  mag=     1.0001
  10 F= -.73918748E+03 E0= -.73918748E+03  d E =-.739187E+03  mag=     0.9999
  11 F= -.73918827E+03 E0= -.73918827E+03  d E =-.739188E+03  mag=     0.9999
  12 F= -.73918974E+03 E0= -.73918974E+03  d E =-.739190E+03  mag=     1.0000
   1 F= -.73919032E+03 E0= -.73919032E+03  d E =-.151425E-20  mag=     1.0000

       N       E                     dE             d eps       ncg     rms          rms(c)
DAV:   1    -0.739207081383E+03   -0.73921E+03   -0.28487E+00  1328   0.401E+00    0.965E-01
DAV:   2    -0.739196697725E+03    0.10384E-01   -0.13337E-01  1348   0.187E+00    0.524E-01
DAV:   3    -0.739190788427E+03    0.59093E-02   -0.35492E-02  1400   0.737E-01    0.294E-01
DAV:   4    -0.739189984563E+03    0.80386E-03   -0.22461E-02  1496   0.997E-01    0.145E-01
DAV:   5    -0.739190392653E+03   -0.40809E-03   -0.61870E-03  1272   0.195E-01    0.995E-02
DAV:   6    -0.739190315209E+03    0.77444E-04   -0.73774E-04  1200   0.161E-01
   1 F= -.73919032E+03 E0= -.73919032E+03  d E =-.151425E-20  mag=     1.0000

  free  energy   TOTEN  =      -739.1903152085 eV
  energy  without entropy=     -739.1903152085  energy(sigma->0) =     -739.19031521
```

It has 1 electron more than the nominal charges would give. It started from PET-OMat's structure, with the bonds round one or two ions bent to hold the extra charge, slightly shaken. In 14 steps F fell by 0.30 eV, E0 ended at −739.1903 eV, and the largest force ended at 0.051 eV/Å. The cell's moment is 1.00 μB. The relaxation and the second sampling of k took 30 min of wall time on 16 CPU cores.

Its atoms are Na 1 to 14, Sc 15, Zn 16 to 42, As 43 to 56 and Se 57 to 70. These are the relaxed atoms nearest to the defect, and any others that moved far or hold much spin, with the moments that VASP found in their spheres.

| Atom | From the defect (Å) | Offset x, y, z (Å) | Moved (Å) | Moment (μB) |
|---|---|---|---|---|
| Sc15 (the defect's) | 0.00 | 0.00 0.00 0.00 | 0.19 | 0.49 |
| Se59 | 2.67 | 2.13 1.33 −0.90 | 0.12 | −0.01 |
| Se69 | 2.67 | −2.12 1.34 −0.91 | 0.11 | −0.01 |
| As55 | 2.67 | 0.01 0.31 2.65 | 0.24 | 0.01 |
| Se67 | 2.67 | 0.02 −2.38 −1.20 | 0.29 | 0.01 |
| Zn37 | 2.90 | 0.01 −2.03 2.06 | 0.13 | 0.07 |
| Zn40 | 3.20 | −2.03 1.43 2.01 | 0.07 | 0.00 |
| Zn21 | 3.23 | 2.07 1.43 2.03 | 0.07 | 0.00 |
| Na14 | 3.70 | −2.10 −1.03 −2.87 | 0.07 | 0.00 |
| Na4 | 3.72 | 2.10 −1.04 −2.89 | 0.09 | 0.00 |
| Na6 | 3.79 | 0.01 2.53 −2.82 | 0.04 | 0.00 |
| Zn28 | 3.96 | −2.01 −3.41 −0.04 | 0.05 | 0.01 |
| Zn36 | 3.96 | 2.03 −3.40 −0.03 | 0.03 | 0.01 |
| Zn32 | 4.20 | −4.19 0.13 0.01 | 0.11 | 0.01 |

VASP's levels round the last filled one were these, in eV.

```
 spin component 1
 k-point     1 :       0.1880   -0.1470   -0.3330
  band No.  band energies     occupation
    289       1.3889      1.00000
    290       1.4295      1.00000
    291       1.6844      1.00000
    292       2.1207      1.00000
    293       2.2718      1.00000
    294       3.5021      1.00000
    295       4.1647      0.00000
    296       4.2288      0.00000
    297       4.3228      0.00000
    298       4.4411      0.00000
    299       4.5251      0.00000
    300       4.6045      0.00000
 spin component 2
 k-point     1 :       0.1880   -0.1470   -0.3330
  band No.  band energies     occupation
    288       1.2979      1.00000
    289       1.3970      1.00000
    290       1.4373      1.00000
    291       1.6906      1.00000
    292       2.1331      1.00000
    293       2.2821      1.00000
    294       4.2429      0.00000
    295       4.3317      0.00000
    296       4.3911      0.00000
    297       4.4563      0.00000
    298       4.5272      0.00000
    299       4.6015      0.00000
```

The mean potential at the atoms differs from the perfect cell's so that −0.065 eV is added to each, and the perfect cell's highest filled level, 2.247 eV, is taken away. The shares are from VASP's projections on the atoms.

| Spin | Band | Level (eV) | Filling | Atoms spanned | Largest shares |
|---|---|---|---|---|---|
| up | 294 | 1.19 | 1.00 | 2.3 | Sc15 64%, Zn37 10%, As55 5% |
| up | 295 | 1.85 | 0.00 | 4.8 | Sc15 45%, Zn16 4%, Zn24 4% |
| down | 293 | −0.03 | 1.00 | 29.1 | As54 5%, As56 5%, As48 5% |
| down | 294 | 1.93 | 0.00 | 26.6 | Sc15 12%, Zn16 6%, Zn36 5% |

E_defect − E_perfect = −739.1903 − (−735.6855) = −3.505 eV.

With the second sampling of k the same atoms gave this.

```
   1 F= -.73928214E+03 E0= -.73928214E+03  d E =-.100808E-26  mag=     1.0000
```

There the difference is −739.2821 − (−735.8194) = −3.463 eV. The error bar is √(0.042² + 0.001²), which is rounded to 0.04 eV.

Against the pure elements, with E_F = 0, E_f = −3.505 + (−8.558) − (−11.085) = −0.98 ± 0.04 eV. It becomes −0.98 + (−0.30) − (−3.10) = 1.82 eV when Se-rich and −0.98 + (0.00) − (−2.68) = 1.70 eV when Se-poor.

##### Charge −1, with two parallel spins

VASP printed this energy after each step of the relaxation, in eV, and then these last iterations.

```
   1 F= -.73501482E+03 E0= -.73501453E+03  d E =-.577005E-03  mag=     2.0000
   1 F= -.73507553E+03 E0= -.73507553E+03  d E =-.735076E+03  mag=     2.0000
   2 F= -.73510275E+03 E0= -.73510275E+03  d E =-.735103E+03  mag=     2.0000
   3 F= -.73511753E+03 E0= -.73511753E+03  d E =-.735118E+03  mag=     2.0000
   4 F= -.73512335E+03 E0= -.73512335E+03  d E =-.735123E+03  mag=     2.0000
   5 F= -.73512560E+03 E0= -.73512560E+03  d E =-.735126E+03  mag=     2.0000
   6 F= -.73512739E+03 E0= -.73512739E+03  d E =-.735127E+03  mag=     2.0000
   7 F= -.73512879E+03 E0= -.73512879E+03  d E =-.735129E+03  mag=     2.0000
   8 F= -.73512954E+03 E0= -.73512954E+03  d E =-.735130E+03  mag=     2.0000
   9 F= -.73513060E+03 E0= -.73513060E+03  d E =-.735131E+03  mag=     2.0000
  10 F= -.73513244E+03 E0= -.73513244E+03  d E =-.735132E+03  mag=     2.0000
  11 F= -.73513845E+03 E0= -.73513845E+03  d E =-.735138E+03  mag=     2.0000
  12 F= -.73514311E+03 E0= -.73514311E+03  d E =-.735143E+03  mag=     2.0000
  13 F= -.73515257E+03 E0= -.73515257E+03  d E =-.735153E+03  mag=     2.0000
  14 F= -.73517295E+03 E0= -.73517295E+03  d E =-.735173E+03  mag=     2.0000
  15 F= -.73515029E+03 E0= -.73515029E+03  d E =-.735150E+03  mag=     2.0000
  16 F= -.73519415E+03 E0= -.73519415E+03  d E =-.735194E+03  mag=     2.0000
  17 F= -.73520781E+03 E0= -.73520781E+03  d E =-.735208E+03  mag=     2.0000
  18 F= -.73522256E+03 E0= -.73522256E+03  d E =-.735223E+03  mag=     2.0000
  19 F= -.73525971E+03 E0= -.73525971E+03  d E =-.735260E+03  mag=     2.0000
  20 F= -.73529191E+03 E0= -.73529191E+03  d E =-.735292E+03  mag=     2.0000
  21 F= -.73531939E+03 E0= -.73531939E+03  d E =-.735319E+03  mag=     2.0000
  22 F= -.73533255E+03 E0= -.73533255E+03  d E =-.735333E+03  mag=     2.0000
  23 F= -.73533954E+03 E0= -.73533954E+03  d E =-.735340E+03  mag=     2.0000
  24 F= -.73533451E+03 E0= -.73533451E+03  d E =-.735335E+03  mag=     2.0000
  25 F= -.73534257E+03 E0= -.73534257E+03  d E =-.735343E+03  mag=     2.0000
  26 F= -.73533862E+03 E0= -.73533862E+03  d E =-.735339E+03  mag=     2.0000
  27 F= -.73534541E+03 E0= -.73534541E+03  d E =-.735345E+03  mag=     2.0000
   1 F= -.73534608E+03 E0= -.73534608E+03  d E =-.159432E-12  mag=     2.0000

       N       E                     dE             d eps       ncg     rms          rms(c)
DAV:   1    -0.735357095956E+03   -0.73536E+03   -0.17104E+00  1312   0.313E+00    0.908E-01
DAV:   2    -0.735350705527E+03    0.63904E-02   -0.89727E-02  1296   0.132E+00    0.440E-01
DAV:   3    -0.735346495097E+03    0.42104E-02   -0.19489E-02  1400   0.584E-01    0.217E-01
DAV:   4    -0.735346056646E+03    0.43845E-03   -0.10671E-02  1424   0.624E-01    0.101E-01
DAV:   5    -0.735346160795E+03   -0.10415E-03   -0.28937E-03  1296   0.156E-01    0.734E-02
DAV:   6    -0.735346075257E+03    0.85538E-04   -0.45441E-04   944   0.118E-01
   1 F= -.73534608E+03 E0= -.73534608E+03  d E =-.159432E-12  mag=     2.0000

  free  energy   TOTEN  =      -735.34607526 eV
  energy  without entropy=     -735.34607526  energy(sigma->0) =     -735.34607526
```

It has 2 electrons more than the nominal charges would give. It started from the neutral state's atoms. In 29 steps F fell by 0.33 eV, E0 ended at −735.3461 eV, and the largest force ended at 0.028 eV/Å. The cell's moment was held at 2.00 μB. The relaxation and the second sampling of k took 49 min of wall time on 16 CPU cores.

Its atoms are Na 1 to 14, Sc 15, Zn 16 to 42, As 43 to 56 and Se 57 to 70. These are the relaxed atoms nearest to the defect, and any others that moved far or hold much spin, with the moments that VASP found in their spheres.

| Atom | From the defect (Å) | Offset x, y, z (Å) | Moved (Å) | Moment (μB) |
|---|---|---|---|---|
| Sc15 (the defect's) | 0.00 | 0.00 0.00 0.00 | 0.34 | 0.61 |
| Se67 | 2.65 | −0.18 −2.24 −1.40 | 0.45 | 0.06 |
| As55 | 2.70 | −0.02 0.45 2.66 | 0.27 | 0.02 |
| Se59 | 2.70 | 2.05 1.48 −0.94 | 0.09 | 0.00 |
| Se69 | 2.75 | −2.11 1.49 −0.93 | 0.10 | 0.00 |
| Zn37 | 2.85 | 0.03 −1.91 2.11 | 0.15 | 0.09 |
| Zn36 | 2.90 | 1.87 −2.20 0.23 | 1.07 | 0.14 |
| Zn21 | 3.23 | 2.02 1.58 1.97 | 0.07 | 0.00 |
| Zn40 | 3.24 | −2.06 1.54 1.97 | 0.06 | 0.00 |
| Na4 | 3.64 | 2.04 −0.87 −2.88 | 0.04 | 0.00 |
| Na14 | 3.74 | −2.17 −0.84 −2.93 | 0.11 | 0.00 |
| Na6 | 3.86 | −0.02 2.64 −2.81 | 0.10 | 0.00 |
| Zn28 | 3.86 | −2.05 −3.27 −0.12 | 0.08 | 0.02 |
| Zn20 | 4.16 | 4.15 0.32 −0.04 | 0.08 | 0.01 |
| Zn33 | 6.11 | 2.04 −5.49 1.73 | 0.32 | 0.00 |

These pairs are much closer than any of their kind in the perfect crystal: Zn–Zn at 2.65 Å.

VASP's levels round the last filled one were these, in eV.

```
 spin component 1
 k-point     1 :       0.1880   -0.1470   -0.3330
  band No.  band energies     occupation
    290       1.4746      1.00000
    291       1.7158      1.00000
    292       2.0460      1.00000
    293       2.2978      1.00000
    294       3.0046      1.00000
    295       3.5506      1.00000
    296       4.1951      0.00000
    297       4.4229      0.00000
    298       4.4654      0.00000
    299       4.5338      0.00000
    300       4.6036      0.00000
    301       4.7186      0.00000
 spin component 2
 k-point     1 :       0.1880   -0.1470   -0.3330
  band No.  band energies     occupation
    288       1.3090      1.00000
    289       1.3686      1.00000
    290       1.5020      1.00000
    291       1.7351      1.00000
    292       2.0498      1.00000
    293       2.3255      1.00000
    294       3.9098      0.00000
    295       4.2080      0.00000
    296       4.3915      0.00000
    297       4.4908      0.00000
    298       4.5749      0.00000
    299       4.6279      0.00000
```

The mean potential at the atoms differs from the perfect cell's so that −0.053 eV is added to each, and the perfect cell's highest filled level, 2.247 eV, is taken away. The shares are from VASP's projections on the atoms.

| Spin | Band | Level (eV) | Filling | Atoms spanned | Largest shares |
|---|---|---|---|---|---|
| up | 294 | 0.70 | 1.00 | 6.7 | Sc15 28%, Zn36 20%, Se67 12% |
| up | 295 | 1.25 | 1.00 | 2.8 | Sc15 59%, Zn37 9%, Zn36 4% |
| up | 296 | 1.89 | 0.00 | 21.6 | Zn31 7%, Zn27 7%, Zn19 6% |
| down | 293 | 0.03 | 1.00 | 17.1 | As45 8%, As51 8%, As53 8% |
| down | 294 | 1.61 | 0.00 | 8.7 | Zn36 22%, Sc15 21%, Se67 10% |

VASP's potentials at the atoms were these, in eV.

```
       1 -51.8995       2 -52.1194       3 -51.8435       4 -52.1416       5 -51.8035
       6 -52.1549       7 -51.9844       8 -52.0825       9 -51.8920      10 -52.0277
      11 -51.9049      12 -51.9492      13 -51.9110      14 -52.0260      15 -52.1143
      16 -42.3985      17 -42.1999      18 -42.4038      19 -42.5923      20 -42.3397
      21 -42.1484      22 -42.4046      23 -42.5980      24 -42.3307      25 -42.1656
      26 -42.4084      27 -42.6155      28 -42.2795      29 -42.1733      30 -42.3759
      31 -42.6229      32 -42.3511      33 -41.9909      34 -42.4024      35 -42.6104
      36 -42.1559      37 -41.9857      38 -42.3767      39 -42.5672      40 -42.1393
      41 -42.3604      42 -42.5864      43 -55.6217      44 -55.8218      45 -55.6139
      46 -55.8184      47 -55.5168      48 -55.8294      49 -55.6336      50 -55.8356
      51 -55.5337      52 -55.8298      53 -55.5914      54 -55.7745      55 -55.4599
      56 -55.8060      57 -59.9402      58 -60.1637      59 -59.9371      60 -60.1555
      61 -59.9492      62 -60.1615      63 -59.9221      64 -60.1214      65 -59.6250
      66 -60.1505      67 -59.6768      68 -60.1283      69 -59.9356      70 -60.1388
```

The point-charge model gives +0.126 eV for the images. Beyond 5.42 Å the 37 far atoms' potentials differ from the model's by −0.026 V, with a scatter of 0.099 V. So E_corr = 0.126 − (−1)(−0.026) = +0.100 eV.

E_defect − E_perfect = −735.3461 − (−735.6855) = 0.339 eV.

With the second sampling of k the same atoms gave this.

```
   1 F= -.73532725E+03 E0= -.73532725E+03  d E =-.983653E-46  mag=     1.9999
```

There the difference is −735.3273 − (−735.8194) = 0.492 eV. The error bar is √(0.153² + 0.099² + 0.001²), which is rounded to 0.18 eV.

Against the pure elements, with E_F = 0, E_f = 0.339 + (0.100) + (−8.558) − (−11.085) + (−1)(2.231) = 0.74 ± 0.18 eV. It becomes 0.74 + (−0.30) − (−3.10) = 3.53 eV when Se-rich and 0.74 + (0.00) − (−2.68) = 3.41 eV when Se-poor.

##### Charge −1, another start

VASP printed this energy after each step of the relaxation, in eV, and then these last iterations.

```
   1 F= -.73484634E+03 E0= -.73484352E+03  d E =-.564307E-02
   1 F= -.73491193E+03 E0= -.73491178E+03  d E =-.734912E+03
   2 F= -.73494237E+03 E0= -.73494237E+03  d E =-.734942E+03
   3 F= -.73496599E+03 E0= -.73496599E+03  d E =-.734966E+03
   4 F= -.73498154E+03 E0= -.73498154E+03  d E =-.734982E+03
   5 F= -.73498993E+03 E0= -.73498993E+03  d E =-.734990E+03
   6 F= -.73499599E+03 E0= -.73499599E+03  d E =-.734996E+03
   7 F= -.73499944E+03 E0= -.73499944E+03  d E =-.734999E+03
   8 F= -.73500173E+03 E0= -.73500173E+03  d E =-.735002E+03
   1 F= -.73500277E+03 E0= -.73500277E+03  d E =-.799916E-16

       N       E                     dE             d eps       ncg     rms          rms(c)
DAV:   1    -0.735034226913E+03   -0.73503E+03   -0.63423E+00   664   0.572E+00    0.163E+00
DAV:   2    -0.735010671350E+03    0.23556E-01   -0.33057E-01   680   0.264E+00    0.845E-01
DAV:   3    -0.735003231766E+03    0.74396E-02   -0.80714E-02   752   0.111E+00    0.452E-01
DAV:   4    -0.735002100063E+03    0.11317E-02   -0.25059E-02   720   0.837E-01    0.206E-01
DAV:   5    -0.735002760827E+03   -0.66076E-03   -0.83352E-03   664   0.281E-01    0.126E-01
DAV:   6    -0.735002772995E+03   -0.12168E-04   -0.11845E-03   656   0.196E-01
   1 F= -.73500277E+03 E0= -.73500277E+03  d E =-.799916E-16

  free  energy   TOTEN  =      -735.00277299 eV
  energy  without entropy=     -735.00277299  energy(sigma->0) =     -735.00277299
```

It has 2 electrons more than the nominal charges would give. It started from the neutral state's atoms. In 10 steps F fell by 0.16 eV, E0 ended at −735.0028 eV, and the largest force ended at 0.042 eV/Å. Its electrons are even in number, and this run had no unpaired spins. The relaxation and the second sampling of k took 25 min of wall time on 16 CPU cores.

Its atoms are Na 1 to 14, Sc 15, Zn 16 to 42, As 43 to 56 and Se 57 to 70. These are the relaxed atoms nearest to the defect, and any others that moved far.

| Atom | From the defect (Å) | Offset x, y, z (Å) | Moved (Å) |
|---|---|---|---|
| Sc15 (the defect's) | 0.00 | 0.00 0.00 0.00 | 0.25 |
| Zn37 | 2.63 | −0.01 −1.91 1.80 | 0.29 |
| Se59 | 2.69 | 2.11 1.35 −0.98 | 0.11 |
| Se69 | 2.69 | −2.11 1.37 −0.96 | 0.11 |
| As55 | 2.73 | 0.01 0.41 2.69 | 0.35 |
| Se67 | 2.74 | 0.02 −2.35 −1.41 | 0.42 |
| Zn40 | 3.23 | −2.01 1.50 2.04 | 0.08 |
| Zn21 | 3.26 | 2.03 1.52 2.04 | 0.11 |
| Na14 | 3.73 | −2.10 −0.97 −2.92 | 0.07 |
| Na4 | 3.75 | 2.12 −1.01 −2.93 | 0.10 |
| Na6 | 3.81 | 0.02 2.54 −2.84 | 0.10 |
| Zn28 | 3.83 | −1.92 −3.32 −0.08 | 0.12 |
| Zn36 | 3.84 | 1.95 −3.30 −0.08 | 0.10 |
| Zn32 | 4.19 | −4.19 0.17 −0.06 | 0.10 |

VASP's levels round the last filled one were these, in eV.

```
 k-point     1 :       0.1880   -0.1470   -0.3330
  band No.  band energies     occupation
    289       1.3868      2.00000
    290       1.4891      2.00000
    291       1.7255      2.00000
    292       2.0785      2.00000
    293       2.3308      2.00000
    294       3.9419      2.00000
    295       4.2028      0.00000
    296       4.3243      0.00000
    297       4.4480      0.00000
    298       4.5206      0.00000
    299       4.5693      0.00000
    300       4.6746      0.00000
```

The mean potential at the atoms differs from the perfect cell's so that −0.062 eV is added to each, and the perfect cell's highest filled level, 2.247 eV, is taken away. The shares are from VASP's projections on the atoms.

| Band | Level (eV) | Filling | Atoms spanned | Largest shares |
|---|---|---|---|---|
| 294 | 1.63 | 1.00 | 3.9 | Sc15 46%, Zn37 19%, As55 6% |
| 295 | 1.89 | 0.00 | 28.4 | Zn27 6%, Zn19 6%, Zn39 6% |

VASP's potentials at the atoms were these, in eV.

```
       1 -51.9264       2 -52.1482       3 -51.7885       4 -52.1019       5 -51.6668
       6 -52.1632       7 -51.9182       8 -52.1070       9 -51.9164      10 -52.0979
      11 -51.8643      12 -51.9443      13 -51.8099      14 -52.1140      15 -52.1144
      16 -42.4505      17 -42.1586      18 -42.3821      19 -42.5645      20 -42.4278
      21 -42.1238      22 -42.3738      23 -42.5401      24 -42.4449      25 -42.1767
      26 -42.3616      27 -42.5600      28 -42.3083      29 -42.1767      30 -42.3426
      31 -42.5832      32 -42.4203      33 -42.1527      34 -42.3788      35 -42.5751
      36 -42.3394      37 -41.3796      38 -42.3412      39 -42.5151      40 -42.1299
      41 -42.3268      42 -42.5379      43 -55.6228      44 -55.7990      45 -55.6104
      46 -55.7721      47 -55.6122      48 -55.7818      49 -55.5677      50 -55.8057
      51 -55.6325      52 -55.7919      53 -55.5712      54 -55.7289      55 -55.2602
      56 -55.7833      57 -59.9879      58 -60.1274      59 -59.9976      60 -60.1297
      61 -59.9481      62 -60.1160      63 -59.9898      64 -60.0870      65 -59.9703
      66 -60.1322      67 -59.7840      68 -60.0912      69 -59.9838      70 -60.0921
```

The point-charge model gives +0.126 eV for the images. Beyond 5.42 Å the 38 far atoms' potentials differ from the model's by −0.041 V, with a scatter of 0.047 V. So E_corr = 0.126 − (−1)(−0.041) = +0.085 eV.

E_defect − E_perfect = −735.0028 − (−735.6855) = 0.683 eV.

With the second sampling of k the same atoms gave this.

```
   1 F= -.73508884E+03 E0= -.73508884E+03  d E =-.121704E-11
```

There the difference is −735.0888 − (−735.8194) = 0.731 eV. The error bar is √(0.048² + 0.047² + 0.001²), which is rounded to 0.07 eV.

Against the pure elements, with E_F = 0, E_f = 0.683 + (0.085) + (−8.558) − (−11.085) + (−1)(2.231) = 1.06 ± 0.07 eV. It becomes 1.06 + (−0.30) − (−3.10) = 3.86 eV when Se-rich and 1.06 + (0.00) − (−2.68) = 3.74 eV when Se-poor. The first start shown for this charge has a formation energy lower by 0.328 eV, and that one counts.

##### Its transition levels

Of these states, that at +1 is lowest for every Fermi level in the gap.

#### The Te-on-As substitute, on site As1

##### Charge +1

VASP printed this energy after each step of the relaxation, in eV, and then these last iterations.

```
   1 F= -.74808972E+03 E0= -.74808972E+03  d E =-.126255E-18
   1 F= -.74907875E+03 E0= -.74907875E+03  d E =-.749079E+03
   2 F= -.74913805E+03 E0= -.74913805E+03  d E =-.749138E+03
   3 F= -.74915815E+03 E0= -.74915815E+03  d E =-.749158E+03
   4 F= -.74916755E+03 E0= -.74916755E+03  d E =-.749168E+03
   5 F= -.74917679E+03 E0= -.74917679E+03  d E =-.749177E+03
   6 F= -.74916941E+03 E0= -.74916941E+03  d E =-.749169E+03
   7 F= -.74918544E+03 E0= -.74918544E+03  d E =-.749185E+03
   8 F= -.74918884E+03 E0= -.74918884E+03  d E =-.749189E+03
   9 F= -.74919026E+03 E0= -.74919026E+03  d E =-.749190E+03
   1 F= -.74919065E+03 E0= -.74919065E+03  d E =-.413485E-23

       N       E                     dE             d eps       ncg     rms          rms(c)
DAV:   1    -0.749202511598E+03   -0.74920E+03   -0.24202E+00   656   0.368E+00    0.953E-01
DAV:   2    -0.749193493027E+03    0.90186E-02   -0.11146E-01   636   0.168E+00    0.479E-01
DAV:   3    -0.749189576552E+03    0.39165E-02   -0.31055E-02   648   0.505E-01    0.253E-01
DAV:   4    -0.749190556556E+03   -0.98000E-03   -0.16028E-02   680   0.496E-01    0.134E-01
DAV:   5    -0.749190664321E+03   -0.10777E-03   -0.31456E-03   648   0.247E-01    0.947E-02
DAV:   6    -0.749190647839E+03    0.16482E-04   -0.53814E-04   456   0.192E-01
   1 F= -.74919065E+03 E0= -.74919065E+03  d E =-.413485E-23

  free  energy   TOTEN  =      -749.1906478395 eV
  energy  without entropy=     -749.1906478395  energy(sigma->0) =     -749.19064784
```

At this charge every ion could keep its nominal one. It started from the perfect crystal's positions, slightly shaken. In 11 steps F fell by 1.10 eV, E0 ended at −749.1907 eV, and the largest force ended at 0.026 eV/Å. Its electrons are even in number, and this run had no unpaired spins. The relaxation and the second sampling of k took 17 min of wall time on 16 CPU cores.

Its atoms are Na 1 to 14, Zn 15 to 42, As 43 to 55, Se 56 to 69 and Te 70. These are the relaxed atoms nearest to the defect, and any others that moved far.

| Atom | From the defect (Å) | Offset x, y, z (Å) | Moved (Å) |
|---|---|---|---|
| Te70 (the defect's) | 0.00 | 0.00 0.00 0.00 | 0.01 |
| Zn40 | 2.63 | −2.22 1.29 −0.58 | 0.27 |
| Zn36 | 2.64 | 0.00 −2.57 −0.57 | 0.29 |
| Zn20 | 2.65 | 2.22 1.31 −0.63 | 0.33 |
| Zn39 | 2.71 | −0.01 −0.02 −2.71 | 0.24 |
| Na3 | 3.17 | 2.11 −1.22 2.02 | 0.12 |
| Na5 | 3.17 | −0.01 2.45 2.02 | 0.11 |
| Na13 | 3.19 | −2.13 −1.22 2.03 | 0.12 |
| As45 | 4.11 | 4.11 0.01 0.02 | 0.02 |
| As47 | 4.12 | 2.03 3.58 0.01 | 0.04 |
| As53 | 4.12 | 2.07 −3.56 0.04 | 0.05 |
| As49 | 4.12 | −2.08 −3.56 0.03 | 0.04 |
| As51 | 4.13 | −4.13 −0.02 0.04 | 0.04 |
| As43 | 4.13 | −2.07 3.58 0.01 | 0.03 |

VASP's levels round the last filled one were these, in eV.

```
 k-point     1 :       0.1880   -0.1470   -0.3330
  band No.  band energies     occupation
    289       1.3643      2.00000
    290       1.4307      2.00000
    291       1.5714      2.00000
    292       1.7616      2.00000
    293       2.1034      2.00000
    294       2.4097      2.00000
    295       4.1710      0.00000
    296       4.4581      0.00000
    297       4.5082      0.00000
    298       4.6419      0.00000
    299       4.6977      0.00000
    300       4.7527      0.00000
```

The mean potential at the atoms differs from the perfect cell's so that −0.103 eV is added to each, and the perfect cell's highest filled level, 2.247 eV, is taken away. The shares are from VASP's projections on the atoms.

| Band | Level (eV) | Filling | Atoms spanned | Largest shares |
|---|---|---|---|---|
| 294 | 0.06 | 1.00 | 16.5 | As52 8%, As50 8%, As54 8% |
| 295 | 1.82 | 0.00 | 21.2 | Zn39 12%, Zn19 6%, Zn27 5% |

VASP's potentials at the atoms were these, in eV.

```
       1 -51.7505       2 -51.9749       3 -51.8094       4 -52.0135       5 -51.8154
       6 -52.0167       7 -51.7708       8 -51.9610       9 -51.7558      10 -51.9763
      11 -51.7566      12 -51.9744      13 -51.8109      14 -52.0128      15 -42.5466
      16 -42.2566      17 -42.0497      18 -42.3020      19 -42.5518      20 -42.4048
      21 -42.0477      22 -42.3002      23 -42.5518      24 -42.2618      25 -42.0480
      26 -42.3046      27 -42.5528      28 -42.2605      29 -42.0498      30 -42.2982
      31 -42.5456      32 -42.2222      33 -42.0401      34 -42.3025      35 -42.5477
      36 -42.4187      37 -42.0439      38 -42.3018      39 -42.7950      40 -42.4245
      41 -42.0412      42 -42.3017      43 -55.7113      44 -55.4917      45 -55.7084
      46 -55.5017      47 -55.7055      48 -55.4943      49 -55.7232      50 -55.4921
      51 -55.7161      52 -55.4887      53 -55.7190      54 -55.5004      55 -55.4967
      56 -60.1357      57 -59.8914      58 -60.2236      59 -59.8924      60 -60.1422
      61 -59.8925      62 -60.1299      63 -59.8887      64 -60.1132      65 -59.8894
      66 -60.2138      67 -59.8939      68 -60.2143      69 -59.9081      70 -96.6814
```

The point-charge model gives +0.126 eV for the images. Beyond 5.42 Å the 37 far atoms' potentials differ from the model's by −0.118 V, with a scatter of 0.076 V. So E_corr = 0.126 − (+1)(−0.118) = +0.244 eV.

E_defect − E_perfect = −749.1907 − (−735.6855) = −13.505 eV.

With the second sampling of k the same atoms gave this.

```
   1 F= -.74931997E+03 E0= -.74931997E+03  d E =-.220281E-21
```

There the difference is −749.3200 − (−735.8194) = −13.501 eV. The error bar is √(0.005² + 0.076² + 0.001²), which is rounded to 0.08 eV.

Against the pure elements, with E_F = 0, E_f = −13.505 + (0.244) + (−14.594) − (−25.246) + (+1)(2.231) = −0.38 ± 0.08 eV. It becomes −0.38 + (−0.14) − (−0.76) = 0.24 eV when Se-rich and −0.38 + (−0.56) − (−1.28) = 0.34 eV when Se-poor.

##### Charge 0

VASP printed this energy after each step of the relaxation, in eV, and then these last iterations.

```
   1 F= -.74465268E+03 E0= -.74465268E+03  d E =-.217923E-05  mag=    -1.0011
   1 F= -.74501570E+03 E0= -.74501570E+03  d E =-.745016E+03  mag=    -1.0000
   2 F= -.74505180E+03 E0= -.74505180E+03  d E =-.745052E+03  mag=    -1.0000
   3 F= -.74506356E+03 E0= -.74506356E+03  d E =-.745064E+03  mag=    -1.0000
   4 F= -.74506921E+03 E0= -.74506921E+03  d E =-.745069E+03  mag=    -1.0000
   5 F= -.74507302E+03 E0= -.74507302E+03  d E =-.745073E+03  mag=    -1.0000
   6 F= -.74507585E+03 E0= -.74507585E+03  d E =-.745076E+03  mag=    -1.0000
   7 F= -.74508075E+03 E0= -.74508075E+03  d E =-.745081E+03  mag=    -1.0000
   8 F= -.74508087E+03 E0= -.74508087E+03  d E =-.745081E+03  mag=    -1.0000
   9 F= -.74508447E+03 E0= -.74508447E+03  d E =-.745084E+03  mag=    -1.0000
  10 F= -.74508528E+03 E0= -.74508528E+03  d E =-.745085E+03  mag=    -1.0000
  11 F= -.74508594E+03 E0= -.74508594E+03  d E =-.745086E+03  mag=    -1.0000
   1 F= -.74508616E+03 E0= -.74508616E+03  d E =-.171042E-19  mag=    -1.0000

       N       E                     dE             d eps       ncg     rms          rms(c)
DAV:   1    -0.745092834344E+03   -0.74509E+03   -0.18090E+00  1304   0.283E+00    0.777E-01
DAV:   2    -0.745087735991E+03    0.50984E-02   -0.55742E-02  1272   0.117E+00    0.381E-01
DAV:   3    -0.745085904994E+03    0.18310E-02   -0.11778E-02  1344   0.425E-01    0.199E-01
DAV:   4    -0.745086020973E+03   -0.11598E-03   -0.71580E-03  1384   0.453E-01    0.913E-02
DAV:   5    -0.745086168137E+03   -0.14716E-03   -0.16200E-03  1232   0.138E-01    0.619E-02
DAV:   6    -0.745086155328E+03    0.12808E-04   -0.18964E-04   688   0.677E-02
   1 F= -.74508616E+03 E0= -.74508616E+03  d E =-.171042E-19  mag=    -1.0000

  free  energy   TOTEN  =      -745.0861553284 eV
  energy  without entropy=     -745.0861553284  energy(sigma->0) =     -745.08615533
```

It has 1 electron more than the nominal charges would give. It started from PET-OMat's structure, with the bonds round one or two ions bent to hold the extra charge, slightly shaken. In 13 steps F fell by 0.43 eV, E0 ended at −745.0862 eV, and the largest force ended at 0.027 eV/Å. The cell's moment is −1.00 μB. The relaxation and the second sampling of k took 29 min of wall time on 16 CPU cores.

Its atoms are Na 1 to 14, Zn 15 to 42, As 43 to 55, Se 56 to 69 and Te 70. These are the relaxed atoms nearest to the defect, and any others that moved far or hold much spin, with the moments that VASP found in their spheres.

| Atom | From the defect (Å) | Offset x, y, z (Å) | Moved (Å) | Moment (μB) |
|---|---|---|---|---|
| Te70 (the defect's) | 0.00 | 0.00 0.00 0.00 | 0.09 | 0.00 |
| Zn36 | 2.63 | 0.04 −2.56 −0.61 | 0.38 | −0.01 |
| Zn40 | 2.64 | −2.23 1.27 −0.62 | 0.39 | −0.01 |
| Zn20 | 2.65 | 2.23 1.29 −0.61 | 0.38 | −0.01 |
| Zn39 | 2.80 | 0.01 0.02 −2.80 | 0.43 | −0.17 |
| Na3 | 3.17 | 2.08 −1.21 2.06 | 0.05 | 0.00 |
| Na5 | 3.18 | −0.01 2.42 2.06 | 0.06 | 0.00 |
| Na13 | 3.19 | −2.11 −1.21 2.06 | 0.08 | 0.00 |
| As43 | 4.10 | −2.06 3.55 0.10 | 0.02 | 0.00 |
| As49 | 4.10 | −2.02 −3.57 0.11 | 0.03 | 0.00 |
| As47 | 4.11 | 2.04 3.57 0.10 | 0.02 | 0.00 |
| As45 | 4.12 | 4.12 0.01 0.11 | 0.02 | 0.00 |
| As51 | 4.13 | −4.13 −0.03 0.10 | 0.05 | 0.00 |
| As53 | 4.13 | 2.09 −3.56 0.11 | 0.03 | 0.00 |

VASP's levels round the last filled one were these, in eV.

```
 spin component 1
 k-point     1 :       0.1880   -0.1470   -0.3330
  band No.  band energies     occupation
    289       1.3715      1.00000
    290       1.4507      1.00000
    291       1.5131      1.00000
    292       1.7215      1.00000
    293       2.1830      1.00000
    294       2.3243      1.00000
    295       4.1971      0.00000
    296       4.3955      0.00000
    297       4.5629      0.00000
    298       4.6619      0.00000
    299       4.7163      0.00000
    300       4.7846      0.00000
 spin component 2
 k-point     1 :       0.1880   -0.1470   -0.3330
  band No.  band energies     occupation
    290       1.4465      1.00000
    291       1.5083      1.00000
    292       1.7154      1.00000
    293       2.1806      1.00000
    294       2.3228      1.00000
    295       3.9120      1.00000
    296       4.3617      0.00000
    297       4.5356      0.00000
    298       4.6334      0.00000
    299       4.6857      0.00000
    300       4.7586      0.00000
    301       5.0054      0.00000
```

The mean potential at the atoms differs from the perfect cell's so that −0.103 eV is added to each, and the perfect cell's highest filled level, 2.247 eV, is taken away. The shares are from VASP's projections on the atoms.

| Spin | Band | Level (eV) | Filling | Atoms spanned | Largest shares |
|---|---|---|---|---|---|
| up | 294 | −0.03 | 1.00 | 27.6 | As44 6%, As46 6%, As48 6% |
| up | 295 | 1.85 | 0.00 | 17.6 | Zn39 18%, Se58 6%, Se68 6% |
| down | 295 | 1.56 | 1.00 | 9.6 | Zn39 27%, Se58 8%, Se68 8% |
| down | 296 | 2.01 | 0.00 | 23.7 | Zn34 7%, Zn18 7%, Zn38 6% |

E_defect − E_perfect = −745.0862 − (−735.6855) = −9.401 eV.

With the second sampling of k the same atoms gave this.

```
   1 F= -.74511635E+03 E0= -.74511635E+03  d E =-.108555E-16  mag=    -0.9998
```

There the difference is −745.1164 − (−735.8194) = −9.297 eV. The error bar is √(0.104² + 0.000²), which is rounded to 0.11 eV.

Against the pure elements, with E_F = 0, E_f = −9.401 + (−14.594) − (−25.246) = 1.25 ± 0.11 eV. It becomes 1.25 + (−0.14) − (−0.76) = 1.87 eV when Se-rich and 1.25 + (−0.56) − (−1.28) = 1.97 eV when Se-poor.

##### Charge −1

VASP printed this energy after each step of the relaxation, in eV, and then these last iterations.

```
   1 F= -.74089589E+03 E0= -.74089589E+03  d E =-.567589E-10
   1 F= -.74094316E+03 E0= -.74094316E+03  d E =-.740943E+03
   2 F= -.74101995E+03 E0= -.74101995E+03  d E =-.741020E+03
   3 F= -.74103691E+03 E0= -.74103691E+03  d E =-.741037E+03
   4 F= -.74113295E+03 E0= -.74113295E+03  d E =-.741133E+03
   5 F= -.74116940E+03 E0= -.74116940E+03  d E =-.741169E+03
   6 F= -.74117857E+03 E0= -.74117857E+03  d E =-.741179E+03
   7 F= -.74118422E+03 E0= -.74118422E+03  d E =-.741184E+03
   8 F= -.74118696E+03 E0= -.74118696E+03  d E =-.741187E+03
   9 F= -.74118873E+03 E0= -.74118873E+03  d E =-.741189E+03
  10 F= -.74118894E+03 E0= -.74118894E+03  d E =-.741189E+03
  11 F= -.74119210E+03 E0= -.74119210E+03  d E =-.741192E+03
  12 F= -.74119399E+03 E0= -.74119399E+03  d E =-.741194E+03
  13 F= -.74119435E+03 E0= -.74119435E+03  d E =-.741194E+03
  14 F= -.74119679E+03 E0= -.74119679E+03  d E =-.741197E+03
  15 F= -.74119754E+03 E0= -.74119754E+03  d E =-.741198E+03
  16 F= -.74119844E+03 E0= -.74119844E+03  d E =-.741198E+03
  17 F= -.74119886E+03 E0= -.74119886E+03  d E =-.741199E+03
  18 F= -.74119966E+03 E0= -.74119966E+03  d E =-.741200E+03
   1 F= -.74120004E+03 E0= -.74120004E+03  d E =-.858896E-25

       N       E                     dE             d eps       ncg     rms          rms(c)
DAV:   1    -0.741206767359E+03   -0.74121E+03   -0.10357E+00   656   0.233E+00    0.656E-01
DAV:   2    -0.741201507996E+03    0.52594E-02   -0.48495E-02   636   0.117E+00    0.310E-01
DAV:   3    -0.741199631939E+03    0.18761E-02   -0.14504E-02   656   0.310E-01    0.158E-01
DAV:   4    -0.741200009517E+03   -0.37758E-03   -0.65733E-03   656   0.304E-01    0.872E-02
DAV:   5    -0.741200039271E+03   -0.29755E-04   -0.11399E-03   616   0.142E-01
   1 F= -.74120004E+03 E0= -.74120004E+03  d E =-.858896E-25

  free  energy   TOTEN  =      -741.20003927 eV
  energy  without entropy=     -741.20003927  energy(sigma->0) =     -741.20003927
```

It has 2 electrons more than the nominal charges would give. It started from the neutral state's atoms. In 20 steps F fell by 0.30 eV, E0 ended at −741.2000 eV, and the largest force ended at 0.035 eV/Å. Its electrons are even in number, and this run had no unpaired spins. The relaxation and the second sampling of k took 22 min of wall time on 16 CPU cores.

Its atoms are Na 1 to 14, Zn 15 to 42, As 43 to 55, Se 56 to 69 and Te 70. These are the relaxed atoms nearest to the defect, and any others that moved far.

| Atom | From the defect (Å) | Offset x, y, z (Å) | Moved (Å) |
|---|---|---|---|
| Te70 (the defect's) | 0.00 | 0.00 0.00 0.00 | 0.24 |
| Zn36 | 2.61 | 0.02 −2.55 −0.54 | 0.45 |
| Zn40 | 2.62 | −2.25 1.24 −0.54 | 0.45 |
| Zn20 | 2.64 | 2.25 1.26 −0.55 | 0.45 |
| Zn39 | 3.10 | 0.00 0.11 −3.10 | 0.88 |
| Na5 | 3.17 | −0.03 2.33 2.14 | 0.06 |
| Na13 | 3.19 | −2.04 −1.19 2.14 | 0.05 |
| Na3 | 3.21 | 2.06 −1.21 2.14 | 0.05 |
| As47 | 4.08 | 2.02 3.53 0.30 | 0.05 |
| As43 | 4.10 | −2.08 3.52 0.29 | 0.07 |
| As53 | 4.13 | 2.07 −3.56 0.28 | 0.04 |
| As49 | 4.13 | −2.01 −3.60 0.29 | 0.08 |
| As45 | 4.14 | 4.13 0.00 0.31 | 0.07 |
| As51 | 4.14 | −4.13 −0.05 0.29 | 0.08 |
| Se66 | 4.16 | 0.04 −2.71 −3.16 | 0.34 |
| Se68 | 4.20 | −2.49 1.33 −3.11 | 0.47 |
| Se58 | 4.22 | 2.49 1.39 −3.11 | 0.48 |

VASP's levels round the last filled one were these, in eV.

```
 k-point     1 :       0.1880   -0.1470   -0.3330
  band No.  band energies     occupation
    290       1.4236      2.00000
    291       1.5477      2.00000
    292       1.7228      2.00000
    293       2.1207      2.00000
    294       2.3305      2.00000
    295       3.4765      2.00000
    296       4.2562      0.00000
    297       4.5156      0.00000
    298       4.6530      0.00000
    299       4.6926      0.00000
    300       4.7998      0.00000
    301       4.9576      0.00000
```

The mean potential at the atoms differs from the perfect cell's so that −0.099 eV is added to each, and the perfect cell's highest filled level, 2.247 eV, is taken away. The shares are from VASP's projections on the atoms.

| Band | Level (eV) | Filling | Atoms spanned | Largest shares |
|---|---|---|---|---|
| 295 | 1.13 | 1.00 | 5.5 | Zn39 38%, Se58 12%, Se68 12% |
| 296 | 1.91 | 0.00 | 20.9 | Zn34 7%, Zn26 7%, Zn38 7% |

VASP's potentials at the atoms were these, in eV.

```
       1 -51.8704       2 -51.9646       3 -51.9394       4 -52.0286       5 -51.9341
       6 -51.9808       7 -51.8964       8 -52.1185       9 -51.8425      10 -51.9501
      11 -51.8498      12 -51.9443      13 -51.9655      14 -52.0386      15 -42.3475
      16 -42.1812      17 -42.3338      18 -42.5305      19 -42.3116      20 -42.1419
      21 -42.3235      22 -42.5561      23 -42.3269      24 -42.1778      25 -42.3264
      26 -42.5389      27 -42.3304      28 -42.1847      29 -42.3281      30 -42.5452
      31 -42.2994      32 -42.1790      33 -42.3265      34 -42.5427      35 -42.3273
      36 -42.1931      37 -42.3216      38 -42.5585      39 -41.0460      40 -42.1478
      41 -42.2603      42 -42.5547      43 -55.5698      44 -55.7494      45 -55.5645
      46 -55.7430      47 -55.5587      48 -55.7587      49 -55.5828      50 -55.7507
      51 -55.5750      52 -55.7590      53 -55.5851      54 -55.7302      55 -55.7399
      56 -59.9751      57 -60.1045      58 -59.5545      59 -60.1104      60 -59.9795
      61 -60.0923      62 -59.9307      63 -60.1137      64 -59.9064      65 -60.1149
      66 -59.7026      67 -60.1060      68 -59.6001      69 -60.1098      70 -96.2541
```

The point-charge model gives +0.126 eV for the images. Beyond 5.42 Å the 37 far atoms' potentials differ from the model's by −0.082 V, with a scatter of 0.073 V. So E_corr = 0.126 − (−1)(−0.082) = +0.044 eV.

E_defect − E_perfect = −741.2000 − (−735.6855) = −5.515 eV.

With the second sampling of k the same atoms gave this.

```
   1 F= -.74120091E+03 E0= -.74120091E+03  d E =-.211343E-25
```

There the difference is −741.2009 − (−735.8194) = −5.381 eV. The error bar is √(0.133² + 0.073² + 0.000²), which is rounded to 0.15 eV.

Against the pure elements, with E_F = 0, E_f = −5.515 + (0.044) + (−14.594) − (−25.246) + (−1)(2.231) = 2.95 ± 0.15 eV. It becomes 2.95 + (−0.14) − (−0.76) = 3.57 eV when Se-rich and 2.95 + (−0.56) − (−1.28) = 3.67 eV when Se-poor.

##### Its transition levels

Of these states, that at +1 is lowest for every Fermi level in the gap.

#### The Br-on-Se substitute, on site Se1

##### Charge +1

VASP printed this energy after each step of the relaxation, in eV, and then these last iterations.

```
   1 F= -.73645848E+03 E0= -.73645848E+03  d E =-.247465E-17
   1 F= -.73700372E+03 E0= -.73700372E+03  d E =-.737004E+03
   2 F= -.73707443E+03 E0= -.73707443E+03  d E =-.737074E+03
   3 F= -.73711590E+03 E0= -.73711590E+03  d E =-.737116E+03
   4 F= -.73713066E+03 E0= -.73713066E+03  d E =-.737131E+03
   5 F= -.73714104E+03 E0= -.73714104E+03  d E =-.737141E+03
   6 F= -.73714565E+03 E0= -.73714565E+03  d E =-.737146E+03
   7 F= -.73714873E+03 E0= -.73714873E+03  d E =-.737149E+03
   8 F= -.73714427E+03 E0= -.73714427E+03  d E =-.737144E+03
   9 F= -.73715190E+03 E0= -.73715190E+03  d E =-.737152E+03
  10 F= -.73714964E+03 E0= -.73714964E+03  d E =-.737150E+03
  11 F= -.73715403E+03 E0= -.73715403E+03  d E =-.737154E+03
  12 F= -.73714983E+03 E0= -.73714983E+03  d E =-.737150E+03
  13 F= -.73715628E+03 E0= -.73715628E+03  d E =-.737156E+03
  14 F= -.73715551E+03 E0= -.73715551E+03  d E =-.737156E+03
  15 F= -.73715794E+03 E0= -.73715794E+03  d E =-.737158E+03
  16 F= -.73715569E+03 E0= -.73715569E+03  d E =-.737156E+03
  17 F= -.73715872E+03 E0= -.73715872E+03  d E =-.737159E+03
   1 F= -.73715879E+03 E0= -.73715879E+03  d E =-.522982E-11

       N       E                     dE             d eps       ncg     rms          rms(c)
DAV:   1    -0.737160237649E+03   -0.73716E+03   -0.20687E-01   648   0.956E-01    0.383E-01
DAV:   2    -0.737159197214E+03    0.10404E-02   -0.82832E-03   628   0.443E-01    0.153E-01
DAV:   3    -0.737158766759E+03    0.43046E-03   -0.22339E-03   624   0.155E-01    0.672E-02
DAV:   4    -0.737158792754E+03   -0.25995E-04   -0.95661E-04   528   0.146E-01
   1 F= -.73715879E+03 E0= -.73715879E+03  d E =-.522982E-11

  free  energy   TOTEN  =      -737.1587927539 eV
  energy  without entropy=     -737.1587927539  energy(sigma->0) =     -737.15879275
```

At this charge every ion could keep its nominal one. It started from the perfect crystal's positions, slightly shaken. In 19 steps F fell by 0.70 eV, E0 ended at −737.1588 eV, and the largest force ended at 0.013 eV/Å. Its electrons are even in number, and this run had no unpaired spins. The relaxation and the second sampling of k took 23 min of wall time on 16 CPU cores.

Its atoms are Na 1 to 14, Zn 15 to 42, As 43 to 56, Se 57 to 69 and Br 70. These are the relaxed atoms nearest to the defect, and any others that moved far.

| Atom | From the defect (Å) | Offset x, y, z (Å) | Moved (Å) |
|---|---|---|---|
| Br70 (the defect's) | 0.00 | 0.00 0.00 0.00 | 0.06 |
| Zn15 | 2.97 | 0.01 2.76 1.10 | 0.40 |
| Zn39 | 2.97 | 2.40 −1.37 1.10 | 0.40 |
| Zn31 | 2.98 | −2.40 −1.38 1.09 | 0.40 |
| Na14 | 2.99 | 0.01 −2.37 −1.82 | 0.03 |
| Na2 | 3.00 | −2.05 1.21 −1.82 | 0.04 |
| Na6 | 3.01 | 2.08 1.20 −1.82 | 0.05 |
| Zn40 | 3.12 | 0.01 0.02 3.11 | 0.00 |
| Se63 | 4.12 | −2.04 −3.57 0.03 | 0.04 |
| Se57 | 4.12 | −2.07 3.57 0.02 | 0.04 |
| Se59 | 4.13 | 4.13 0.01 0.02 | 0.05 |
| Se67 | 4.13 | 2.08 −3.57 0.03 | 0.05 |
| Se65 | 4.14 | −4.14 0.00 0.02 | 0.06 |
| Se61 | 4.15 | 2.06 3.60 0.02 | 0.06 |

VASP's levels round the last filled one were these, in eV.

```
 k-point     1 :       0.1880   -0.1470   -0.3330
  band No.  band energies     occupation
    289       1.2556      2.00000
    290       1.2849      2.00000
    291       1.4636      2.00000
    292       1.6448      2.00000
    293       1.9807      2.00000
    294       2.2978      2.00000
    295       4.1689      0.00000
    296       4.3391      0.00000
    297       4.4134      0.00000
    298       4.5542      0.00000
    299       4.6097      0.00000
    300       4.6306      0.00000
```

The mean potential at the atoms differs from the perfect cell's so that −0.002 eV is added to each, and the perfect cell's highest filled level, 2.247 eV, is taken away. The shares are from VASP's projections on the atoms.

| Band | Level (eV) | Filling | Atoms spanned | Largest shares |
|---|---|---|---|---|
| 294 | 0.05 | 1.00 | 16.9 | As46 8%, As52 8%, As54 8% |
| 295 | 1.92 | 0.00 | 29.6 | Zn23 5%, Zn31 5%, Zn27 5% |

VASP's potentials at the atoms were these, in eV.

```
       1 -51.8960       2 -52.1194       3 -51.8752       4 -52.0567       5 -51.8957
       6 -52.1238       7 -51.8786       8 -52.0546       9 -51.8774      10 -52.0639
      11 -51.8552      12 -52.0717      13 -51.8875      14 -52.1151      15 -42.7418
      16 -42.4201      17 -42.1809      18 -42.4263      19 -42.5406      20 -42.4153
      21 -42.1565      22 -42.4314      23 -42.5416      24 -42.4221      25 -42.1654
      26 -42.4286      27 -42.5512      28 -42.4201      29 -42.1597      30 -42.4266
      31 -42.7466      32 -42.4200      33 -42.1653      34 -42.4223      35 -42.5358
      36 -42.4180      37 -42.1584      38 -42.4279      39 -42.7496      40 -42.4440
      41 -42.1661      42 -42.4269      43 -55.9348      44 -55.6135      45 -55.8382
      46 -55.6113      47 -55.8419      48 -55.6204      49 -55.8557      50 -55.6091
      51 -55.9339      52 -55.6072      53 -55.8434      54 -55.6098      55 -55.9289
      56 -55.6271      57 -60.1752      58 -60.0168      59 -60.1735      60 -60.0105
      61 -60.1865      62 -60.0244      63 -60.1828      64 -60.0149      65 -60.1783
      66 -60.0172      67 -60.1792      68 -60.0110      69 -60.0197      70 -68.8793
```

The point-charge model gives +0.126 eV for the images. Beyond 5.42 Å the 37 far atoms' potentials differ from the model's by −0.008 V, with a scatter of 0.062 V. So E_corr = 0.126 − (+1)(−0.008) = +0.134 eV.

E_defect − E_perfect = −737.1588 − (−735.6855) = −1.473 eV.

With the second sampling of k the same atoms gave this.

```
   1 F= -.73728532E+03 E0= -.73728532E+03  d E =-.194253E-17
```

There the difference is −737.2853 − (−735.8194) = −1.466 eV. The error bar is √(0.007² + 0.062² + 0.000²), which is rounded to 0.06 eV.

Against the pure elements, with E_F = 0, E_f = −1.473 + (0.134) + (−14.157) − (−13.062) + (+1)(2.231) = −0.20 ± 0.06 eV. It becomes −0.20 + (−1.34) − (−2.32) = 0.77 eV when Se-rich and −0.20 + (−1.80) − (−2.59) = 0.59 eV when Se-poor.

##### Charge 0

VASP printed this energy after each step of the relaxation, in eV, and then these last iterations.

```
   1 F= -.73279306E+03 E0= -.73279306E+03  d E =-.522812E-06  mag=     1.0000
   1 F= -.73298541E+03 E0= -.73298541E+03  d E =-.732985E+03  mag=     1.0000
   2 F= -.73301714E+03 E0= -.73301714E+03  d E =-.733017E+03  mag=     1.0000
   3 F= -.73302590E+03 E0= -.73302590E+03  d E =-.733026E+03  mag=     1.0000
   4 F= -.73302572E+03 E0= -.73302572E+03  d E =-.733026E+03  mag=     1.0000
   5 F= -.73302973E+03 E0= -.73302973E+03  d E =-.733030E+03  mag=     1.0000
   6 F= -.73303130E+03 E0= -.73303130E+03  d E =-.733031E+03  mag=     1.0000
   1 F= -.73303162E+03 E0= -.73303162E+03  d E =-.122986E-06  mag=     1.0000

       N       E                     dE             d eps       ncg     rms          rms(c)
DAV:   1    -0.733041848853E+03   -0.73304E+03   -0.12896E+00  1304   0.261E+00    0.785E-01
DAV:   2    -0.733035841789E+03    0.60071E-02   -0.67093E-02  1272   0.118E+00    0.356E-01
DAV:   3    -0.733031841275E+03    0.40005E-02   -0.16472E-02  1320   0.389E-01    0.189E-01
DAV:   4    -0.733031512513E+03    0.32876E-03   -0.11600E-02  1312   0.511E-01    0.936E-02
DAV:   5    -0.733031729883E+03   -0.21737E-03   -0.32799E-03  1232   0.164E-01    0.783E-02
DAV:   6    -0.733031616220E+03    0.11366E-03   -0.21854E-04   752   0.150E-01
   1 F= -.73303162E+03 E0= -.73303162E+03  d E =-.122986E-06  mag=     1.0000

  free  energy   TOTEN  =      -733.0316162198 eV
  energy  without entropy=     -733.0316160969  energy(sigma->0) =     -733.03161616
```

It started from PET-OMat's structure, with the bonds round one or two ions bent to hold the extra charge, slightly shaken. In 8 steps F fell by 0.24 eV, E0 ended at −733.0316 eV, and the largest force ended at 0.020 eV/Å. The cell's moment is 1.00 μB. The relaxation and the second sampling of k took 20 min of wall time on 16 CPU cores.

Its atoms are Na 1 to 14, Zn 15 to 42, As 43 to 56, Se 57 to 69 and Br 70. These are the relaxed atoms nearest to the defect, and any others that moved far or hold much spin, with the moments that VASP found in their spheres.

| Atom | From the defect (Å) | Offset x, y, z (Å) | Moved (Å) | Moment (μB) |
|---|---|---|---|---|
| Br70 (the defect's) | 0.00 | 0.00 0.00 0.00 | 0.14 | 0.02 |
| Zn15 | 2.85 | 0.06 2.62 1.12 | 0.31 | 0.02 |
| Zn31 | 2.87 | −2.25 −1.39 1.09 | 0.32 | 0.03 |
| Zn39 | 2.92 | 2.35 −1.35 1.10 | 0.25 | 0.07 |
| Na2 | 2.94 | −2.03 1.15 −1.78 | 0.06 | 0.00 |
| Na14 | 3.01 | 0.10 −2.44 −1.75 | 0.04 | 0.00 |
| Na6 | 3.02 | 2.16 1.14 −1.77 | 0.04 | 0.00 |
| Zn40 | 3.17 | 0.09 −0.03 3.17 | 0.02 | 0.00 |
| Se57 | 4.04 | −1.98 3.52 0.07 | 0.03 | 0.02 |
| Se65 | 4.08 | −4.08 −0.05 0.08 | 0.06 | 0.02 |
| Se61 | 4.11 | 2.12 3.52 0.08 | 0.04 | 0.02 |
| Se63 | 4.11 | −1.92 −3.63 0.08 | 0.06 | 0.02 |
| As51 | 4.21 | −1.96 −1.22 3.51 | 0.02 | 0.00 |
| Se59 | 4.22 | 4.21 −0.03 0.09 | 0.03 | 0.02 |

VASP's levels round the last filled one were these, in eV.

```
 spin component 1
 k-point     1 :       0.1880   -0.1470   -0.3330
  band No.  band energies     occupation
    290       1.3024      1.00000
    291       1.3952      1.00000
    292       1.6062      1.00000
    293       2.0386      1.00000
    294       2.2327      1.00000
    295       4.0622      1.00000
    296       4.3045      0.00000
    297       4.3820      0.00000
    298       4.5267      0.00000
    299       4.5770      0.00000
    300       4.6194      0.00000
    301       4.9336      0.00000
 spin component 2
 k-point     1 :       0.1880   -0.1470   -0.3330
  band No.  band energies     occupation
    289       1.2337      1.00000
    290       1.3081      1.00000
    291       1.3977      1.00000
    292       1.6120      1.00000
    293       2.0428      1.00000
    294       2.2346      1.00000
    295       4.1974      0.00000
    296       4.3742      0.00000
    297       4.4291      0.00000
    298       4.5727      0.00000
    299       4.6235      0.00000
    300       4.6499      0.00000
```

The mean potential at the atoms differs from the perfect cell's so that −0.007 eV is added to each, and the perfect cell's highest filled level, 2.247 eV, is taken away. The shares are from VASP's projections on the atoms.

| Spin | Band | Level (eV) | Filling | Atoms spanned | Largest shares |
|---|---|---|---|---|---|
| up | 295 | 1.81 | 1.00 | 24.1 | Zn39 11%, Zn19 7%, Zn31 6% |
| up | 296 | 2.05 | 0.00 | 30.4 | Zn26 6%, Zn18 6%, Zn34 6% |
| down | 294 | −0.02 | 1.00 | 21.5 | As48 7%, As46 7%, As44 7% |
| down | 295 | 1.94 | 0.00 | 35.7 | Zn39 5%, Zn19 4%, Zn31 4% |

The orbital that holds the electron, or part of it, spans 24.1 atoms and lies near the conduction band's edge, so the electron has gone to the band. From this start the defect doesn't localise that carrier, so this isn't counted as a charge state of its own. The carrier is taken as free, which leaves out any weaker binding.

##### Its transition levels

Only charge +1 counts as a state of its own, so no level is found.

#### The Ca-on-Na substitute, on site Na1

##### Charge +1

VASP printed this energy after each step of the relaxation, in eV, and then these last iterations.

```
   1 F= -.74328006E+03 E0= -.74328006E+03  d E =-.236985E-17
   1 F= -.74340244E+03 E0= -.74340244E+03  d E =-.743402E+03
   2 F= -.74341576E+03 E0= -.74341576E+03  d E =-.743416E+03
   3 F= -.74342497E+03 E0= -.74342497E+03  d E =-.743425E+03
   4 F= -.74343003E+03 E0= -.74343003E+03  d E =-.743430E+03
   5 F= -.74343363E+03 E0= -.74343363E+03  d E =-.743434E+03
   6 F= -.74343754E+03 E0= -.74343754E+03  d E =-.743438E+03
   7 F= -.74343993E+03 E0= -.74343993E+03  d E =-.743440E+03
   8 F= -.74344112E+03 E0= -.74344112E+03  d E =-.743441E+03
   1 F= -.74344169E+03 E0= -.74344169E+03  d E =-.461474E-16

       N       E                     dE             d eps       ncg     rms          rms(c)
...
DAV:   2    -0.743450819213E+03    0.40545E-01   -0.36973E-01   636   0.331E+00    0.720E-01
DAV:   3    -0.743438096012E+03    0.12723E-01   -0.13051E-01   656   0.843E-01    0.374E-01
DAV:   4    -0.743441444247E+03   -0.33482E-02   -0.47344E-02   840   0.647E-01    0.225E-01
DAV:   5    -0.743441713153E+03   -0.26891E-03   -0.85187E-03   664   0.325E-01    0.155E-01
DAV:   6    -0.743441650807E+03    0.62346E-04   -0.17780E-03   680   0.429E-01    0.479E-02
DAV:   7    -0.743441693832E+03   -0.43026E-04   -0.98176E-04   624   0.108E-01
   1 F= -.74344169E+03 E0= -.74344169E+03  d E =-.461474E-16

  free  energy   TOTEN  =      -743.4416938321 eV
  energy  without entropy=     -743.4416938321  energy(sigma->0) =     -743.44169383
```

At this charge every ion could keep its nominal one. It started from the perfect crystal's positions, slightly shaken. In 10 steps F fell by 0.16 eV, E0 ended at −743.4417 eV, and the largest force ended at 0.044 eV/Å. Its electrons are even in number, and this run had no unpaired spins. The relaxation and the second sampling of k took 14 min of wall time on 16 CPU cores.

Its atoms are Na 1 to 13, Ca 14, Zn 15 to 42, As 43 to 56 and Se 57 to 70. These are the relaxed atoms nearest to the defect, and any others that moved far.

| Atom | From the defect (Å) | Offset x, y, z (Å) | Moved (Å) |
|---|---|---|---|
| Ca14 (the defect's) | 0.00 | 0.00 0.00 0.00 | 0.00 |
| As49 | 3.04 | 0.00 −2.35 −1.92 | 0.02 |
| As56 | 3.04 | 0.00 2.35 1.92 | 0.03 |
| As51 | 3.04 | −2.04 1.17 −1.92 | 0.03 |
| As54 | 3.04 | 2.04 −1.17 1.92 | 0.03 |
| As55 | 3.04 | 2.04 1.18 −1.92 | 0.02 |
| As50 | 3.04 | −2.04 −1.18 1.93 | 0.03 |
| Zn28 | 3.39 | −2.06 −1.19 −2.42 | 0.10 |
| Zn36 | 3.40 | 2.08 −1.18 −2.41 | 0.09 |
| Zn41 | 3.40 | 2.06 1.19 2.42 | 0.10 |
| Zn40 | 3.40 | 0.01 2.40 −2.41 | 0.09 |
| Zn29 | 3.40 | −0.01 −2.40 2.42 | 0.09 |
| Zn33 | 3.40 | −2.08 1.19 2.42 | 0.09 |
| Na7 | 4.11 | −2.05 −3.56 0.00 | 0.02 |

VASP's levels round the last filled one were these, in eV.

```
 k-point     1 :       0.1880   -0.1470   -0.3330
  band No.  band energies     occupation
    290       1.3317      2.00000
    291       1.3975      2.00000
    292       1.4580      2.00000
    293       1.6785      2.00000
    294       2.1256      2.00000
    295       2.2927      2.00000
    296       4.2223      0.00000
    297       4.4156      0.00000
    298       4.4296      0.00000
    299       4.5966      0.00000
    300       4.6196      0.00000
    301       4.6650      0.00000
```

The mean potential at the atoms differs from the perfect cell's so that −0.066 eV is added to each, and the perfect cell's highest filled level, 2.247 eV, is taken away. The shares are from VASP's projections on the atoms.

| Band | Level (eV) | Filling | Atoms spanned | Largest shares |
|---|---|---|---|---|
| 295 | −0.02 | 1.00 | 29.3 | As45 5%, As43 5%, As47 5% |
| 296 | 1.91 | 0.00 | 35.9 | Zn30 4%, Zn39 4%, Zn38 4% |

VASP's potentials at the atoms were these, in eV.

```
       1 -51.8024       2 -52.0332       3 -51.7948       4 -52.0439       5 -51.7987
       6 -52.0315       7 -51.8012       8 -52.0330       9 -51.7964      10 -52.0394
      11 -51.8015      12 -52.0360      13 -52.0507      14 -51.2836      15 -42.4309
      16 -42.1598      17 -42.2217      18 -42.4293      19 -42.4297      20 -42.2117
      21 -42.2153      22 -42.4362      23 -42.4268      24 -42.2146      25 -42.1685
      26 -42.4331      27 -42.4965      28 -42.2457      29 -42.2499      30 -42.5065
      31 -42.4907      32 -42.2152      33 -42.2521      34 -42.4330      35 -42.4257
      36 -42.2506      37 -42.2186      38 -42.5015      39 -42.5012      40 -42.2470
      41 -42.2523      42 -42.5032      43 -55.6301      44 -55.6526      45 -55.6218
      46 -55.6305      47 -55.6449      48 -55.6343      49 -55.7324      50 -55.7337
      51 -55.7286      52 -55.6290      53 -55.6213      54 -55.7347      55 -55.7284
      56 -55.7387      57 -60.0078      58 -60.0374      59 -60.0387      60 -60.0462
      61 -60.0325      62 -60.0118      63 -60.0596      64 -60.0688      65 -60.0360
      66 -60.0772      67 -60.0697      68 -60.0452      69 -60.0620      70 -60.0694
```

The point-charge model gives +0.126 eV for the images. Beyond 5.42 Å the 33 far atoms' potentials differ from the model's by −0.020 V, with a scatter of 0.033 V. So E_corr = 0.126 − (+1)(−0.020) = +0.146 eV.

E_defect − E_perfect = −743.4417 − (−735.6855) = −7.756 eV.

With the second sampling of k the same atoms gave this.

```
   1 F= -.74357624E+03 E0= -.74357624E+03  d E =-.133611E-16
```

There the difference is −743.5762 − (−735.8194) = −7.757 eV. The error bar is √(0.001² + 0.033² + 0.001²), which is rounded to 0.03 eV.

Against the pure elements, with E_F = 0, E_f = −7.756 + (0.146) + (−3.274) − (−6.751) + (+1)(2.231) = −1.90 ± 0.03 eV. It becomes −1.90 + (−1.31) − (−3.32) = 0.10 eV when Se-rich and −1.90 + (−1.04) − (−2.86) = −0.08 eV when Se-poor.

##### Charge 0

VASP printed this energy after each step of the relaxation, in eV, and then these last iterations.

```
   1 F= -.73841395E+03 E0= -.73841389E+03  d E =-.129353E-03  mag=     0.9975
   1 F= -.73915744E+03 E0= -.73915739E+03  d E =-.739157E+03  mag=     0.9981
   2 F= -.73923336E+03 E0= -.73923332E+03  d E =-.739233E+03  mag=     0.9982
   3 F= -.73924245E+03 E0= -.73924240E+03  d E =-.739242E+03  mag=     0.9980
   4 F= -.73924534E+03 E0= -.73924530E+03  d E =-.739245E+03  mag=     0.9978
   1 F= -.73924618E+03 E0= -.73924613E+03  d E =-.960850E-04  mag=     0.9980

       N       E                     dE             d eps       ncg     rms          rms(c)
...
DAV:   3    -0.739246440747E+03    0.41614E-01   -0.14581E-01  1332   0.109E+00    0.415E-01
DAV:   4    -0.739245774565E+03    0.66618E-03   -0.12372E-01  1312   0.699E-01    0.257E-01
DAV:   5    -0.739246739056E+03   -0.96449E-03   -0.22240E-02  1272   0.703E-01    0.203E-01
DAV:   6    -0.739246097196E+03    0.64186E-03   -0.37637E-03  1464   0.323E-01    0.101E-01
DAV:   7    -0.739246180189E+03   -0.82993E-04   -0.34916E-03  1256   0.205E-01    0.734E-02
DAV:   8    -0.739246176321E+03    0.38686E-05   -0.44395E-04   960   0.172E-01
   1 F= -.73924618E+03 E0= -.73924613E+03  d E =-.960850E-04  mag=     0.9980

  free  energy   TOTEN  =      -739.2461763208 eV
  energy  without entropy=     -739.2460802359  energy(sigma->0) =     -739.24612828
```

It started from PET-OMat's structure, with the bonds round one or two ions bent to hold the extra charge, slightly shaken. In 6 steps F fell by 0.83 eV, E0 ended at −739.2461 eV, and the largest force ended at 0.025 eV/Å. The cell's moment is 1.00 μB. The relaxation and the second sampling of k took 14 min of wall time on 16 CPU cores.

Its atoms are Na 1 to 13, Ca 14, Zn 15 to 42, As 43 to 56 and Se 57 to 70. These are the relaxed atoms nearest to the defect, and any others that moved far or hold much spin, with the moments that VASP found in their spheres.

| Atom | From the defect (Å) | Offset x, y, z (Å) | Moved (Å) | Moment (μB) |
|---|---|---|---|---|
| Ca14 (the defect's) | 0.00 | 0.00 0.00 0.00 | 0.00 | 0.01 |
| As56 | 3.04 | 0.00 2.35 1.93 | 0.02 | 0.00 |
| As49 | 3.04 | 0.00 −2.35 −1.93 | 0.02 | 0.00 |
| As55 | 3.04 | 2.03 1.18 −1.93 | 0.02 | 0.00 |
| As50 | 3.04 | −2.03 −1.18 1.93 | 0.03 | 0.00 |
| As54 | 3.04 | 2.04 −1.17 1.93 | 0.02 | 0.00 |
| As51 | 3.04 | −2.04 1.17 −1.93 | 0.02 | 0.00 |
| Zn41 | 3.43 | 2.06 1.19 2.47 | 0.15 | 0.00 |
| Zn28 | 3.43 | −2.06 −1.19 −2.47 | 0.15 | 0.00 |
| Zn36 | 3.43 | 2.07 −1.18 −2.47 | 0.15 | 0.00 |
| Zn33 | 3.44 | −2.08 1.18 2.47 | 0.15 | 0.00 |
| Zn40 | 3.44 | 0.00 2.39 −2.47 | 0.15 | 0.00 |
| Zn29 | 3.45 | 0.00 −2.39 2.48 | 0.15 | 0.00 |
| Na3 | 4.10 | 4.10 0.00 0.00 | 0.01 | 0.00 |

VASP's levels round the last filled one were these, in eV.

```
 spin component 1
 k-point     1 :       0.1880   -0.1470   -0.3330
  band No.  band energies     occupation
    291       1.4041      1.00000
    292       1.4674      1.00000
    293       1.6783      1.00000
    294       2.1326      1.00000
    295       2.2963      1.00000
    296       4.1629      0.99899
    297       4.3605      0.00000
    298       4.4152      0.00000
    299       4.5803      0.00000
    300       4.5876      0.00000
    301       4.6481      0.00000
    302       4.9725      0.00000
 spin component 2
 k-point     1 :       0.1880   -0.1470   -0.3330
  band No.  band energies     occupation
    290       1.3470      1.00000
    291       1.4092      1.00000
    292       1.4708      1.00000
    293       1.6852      1.00000
    294       2.1350      1.00000
    295       2.2980      1.00000
    296       4.2503      0.00101
    297       4.4387      0.00000
    298       4.4518      0.00000
    299       4.6215      0.00000
    300       4.6243      0.00000
    301       4.6822      0.00000
```

The mean potential at the atoms differs from the perfect cell's so that −0.072 eV is added to each, and the perfect cell's highest filled level, 2.247 eV, is taken away. The shares are from VASP's projections on the atoms.

| Spin | Band | Level (eV) | Filling | Atoms spanned | Largest shares |
|---|---|---|---|---|---|
| up | 296 | 1.84 | 1.00 | 35 | Zn39 5%, Zn30 4%, Zn27 4% |
| up | 297 | 2.04 | 0.00 | 41.2 | Zn42 4%, Zn27 4%, Zn22 4% |
| down | 295 | −0.02 | 1.00 | 29.2 | As43 5%, As45 5%, As46 4% |
| down | 296 | 1.93 | 0.00 | 36.3 | Zn39 4%, Zn30 4%, Zn27 4% |

The orbital that holds the electron, or part of it, spans 35 atoms and lies near the conduction band's edge, so the electron has gone to the band. From this start the defect doesn't localise that carrier, so this isn't counted as a charge state of its own. The carrier is taken as free, which leaves out any weaker binding.

##### Its transition levels

Only charge +1 counts as a state of its own, so no level is found.

#### The Li-on-Zn substitute, on site Zn1

##### Charge 0

VASP printed this energy after each step of the relaxation, in eV, and then these last iterations.

```
   1 F= -.73006954E+03 E0= -.73006954E+03  d E =-.585675E-08  mag=     1.0000
   1 F= -.73030177E+03 E0= -.73030177E+03  d E =-.730302E+03  mag=     1.0000
   2 F= -.73031081E+03 E0= -.73031081E+03  d E =-.730311E+03  mag=     1.0000
   3 F= -.73033519E+03 E0= -.73033519E+03  d E =-.730335E+03  mag=     1.0000
   4 F= -.73033802E+03 E0= -.73033802E+03  d E =-.730338E+03  mag=     1.0000
   5 F= -.73033937E+03 E0= -.73033937E+03  d E =-.730339E+03  mag=     1.0000
   1 F= -.73033980E+03 E0= -.73033980E+03  d E =-.853325E-09  mag=     1.0000

       N       E                     dE             d eps       ncg     rms          rms(c)
...
DAV:   3    -0.730341281591E+03    0.20163E-01   -0.54671E-02  1288   0.647E-01    0.271E-01
DAV:   4    -0.730339068643E+03    0.22129E-02   -0.59508E-02  1544   0.669E-01    0.170E-01
DAV:   5    -0.730340384764E+03   -0.13161E-02   -0.18433E-02  1192   0.424E-01    0.168E-01
DAV:   6    -0.730339737004E+03    0.64776E-03   -0.22699E-03  1384   0.590E-01    0.566E-02
DAV:   7    -0.730339795409E+03   -0.58405E-04   -0.16979E-03  1200   0.121E-01    0.494E-02
DAV:   8    -0.730339801605E+03   -0.61958E-05   -0.61407E-04   992   0.249E-01
   1 F= -.73033980E+03 E0= -.73033980E+03  d E =-.853325E-09  mag=     1.0000

  free  energy   TOTEN  =      -730.3398016050 eV
  energy  without entropy=     -730.3398016041  energy(sigma->0) =     -730.33980160
```

It started from PET-OMat's structure, with the bonds round one or two ions bent to hold the extra charge, slightly shaken. In 7 steps F fell by 0.27 eV, E0 ended at −730.3398 eV, and the largest force ended at 0.015 eV/Å. The cell's moment is 1.00 μB. The relaxation and the second sampling of k took 15 min of wall time on 16 CPU cores.

Its atoms are Li 1, Na 2 to 15, Zn 16 to 42, As 43 to 56 and Se 57 to 70. These are the relaxed atoms nearest to the defect, and any others that moved far or hold much spin, with the moments that VASP found in their spheres.

| Atom | From the defect (Å) | Offset x, y, z (Å) | Moved (Å) | Moment (μB) |
|---|---|---|---|---|
| Li1 (the defect's) | 0.00 | 0.00 0.00 0.00 | 0.09 | 0.00 |
| Se67 | 2.59 | 0.01 −2.45 −0.85 | 0.08 | 0.00 |
| Se69 | 2.59 | −2.12 1.22 −0.85 | 0.09 | 0.00 |
| Se59 | 2.60 | 2.13 1.23 −0.85 | 0.08 | 0.01 |
| As55 | 2.61 | 0.00 0.00 2.61 | 0.06 | 0.07 |
| Zn21 | 2.99 | 1.99 1.14 1.92 | 0.28 | 0.02 |
| Zn37 | 3.00 | −0.02 −2.31 1.92 | 0.27 | 0.02 |
| Zn40 | 3.00 | −2.01 1.13 1.93 | 0.26 | 0.02 |
| Na15 | 3.55 | −1.99 −1.16 −2.69 | 0.06 | 0.00 |
| Na5 | 3.56 | 2.02 −1.17 −2.69 | 0.05 | 0.00 |
| Na7 | 3.57 | −0.03 2.34 −2.69 | 0.06 | 0.00 |
| Zn36 | 4.13 | 2.06 −3.58 0.08 | 0.03 | 0.00 |
| Zn24 | 4.13 | 2.08 3.57 0.08 | 0.05 | 0.00 |
| Zn32 | 4.13 | −4.13 −0.01 0.08 | 0.04 | 0.00 |

VASP's levels round the last filled one were these, in eV.

```
 spin component 1
 k-point     1 :       0.1880   -0.1470   -0.3330
  band No.  band energies     occupation
    284       1.2715      1.00000
    285       1.3548      1.00000
    286       1.3935      1.00000
    287       1.5965      1.00000
    288       2.0385      1.00000
    289       2.1794      1.00000
    290       4.2200      0.00000
    291       4.4136      0.00000
    292       4.4821      0.00000
    293       4.6048      0.00000
    294       4.6604      0.00000
    295       4.7188      0.00000
 spin component 2
 k-point     1 :       0.1880   -0.1470   -0.3330
  band No.  band energies     occupation
    283       1.2750      1.00000
    284       1.2918      1.00000
    285       1.3832      1.00000
    286       1.4538      1.00000
    287       1.6095      1.00000
    288       2.1294      1.00000
    289       2.3414      0.00000
    290       4.2217      0.00000
    291       4.4161      0.00000
    292       4.4859      0.00000
    293       4.6116      0.00000
    294       4.6669      0.00000
```

The mean potential at the atoms differs from the perfect cell's so that +0.034 eV is added to each, and the perfect cell's highest filled level, 2.247 eV, is taken away. The shares are from VASP's projections on the atoms.

| Spin | Band | Level (eV) | Filling | Atoms spanned | Largest shares |
|---|---|---|---|---|---|
| up | 289 | −0.03 | 1.00 | 27.8 | As44 5%, As46 5%, As48 5% |
| up | 290 | 2.01 | 0.00 | 26.5 | Zn35 6%, Zn31 6%, Zn19 6% |
| down | 288 | −0.08 | 1.00 | 19 | As44 8%, As46 8%, As48 8% |
| down | 289 | 0.13 | 0.00 | 18.5 | As55 9%, As43 8%, As47 8% |

The orbital that holds the hole, or part of it, spans 18.5 atoms and lies near the valence band's edge, so the hole has gone to the band. From this start the defect doesn't localise that carrier, so this isn't counted as a charge state of its own. The carrier is taken as free, which leaves out any weaker binding.

##### Charge −1

VASP printed this energy after each step of the relaxation, in eV, and then these last iterations.

```
   1 F= -.72776366E+03 E0= -.72776366E+03  d E =-.251300E-37
   1 F= -.72796360E+03 E0= -.72796360E+03  d E =-.727964E+03
   2 F= -.72799256E+03 E0= -.72799256E+03  d E =-.727993E+03
   3 F= -.72800006E+03 E0= -.72800006E+03  d E =-.728000E+03
   4 F= -.72800692E+03 E0= -.72800692E+03  d E =-.728007E+03
   5 F= -.72800966E+03 E0= -.72800966E+03  d E =-.728010E+03
   6 F= -.72801423E+03 E0= -.72801423E+03  d E =-.728014E+03
   7 F= -.72801590E+03 E0= -.72801590E+03  d E =-.728016E+03
   8 F= -.72801635E+03 E0= -.72801635E+03  d E =-.728016E+03
   1 F= -.72801711E+03 E0= -.72801711E+03  d E =-.649422E-14

       N       E                     dE             d eps       ncg     rms          rms(c)
DAV:   1    -0.728025837965E+03   -0.72803E+03   -0.14333E+00   648   0.286E+00    0.786E-01
DAV:   2    -0.728019268822E+03    0.65691E-02   -0.63713E-02   632   0.135E+00    0.366E-01
DAV:   3    -0.728016639102E+03    0.26297E-02   -0.17385E-02   640   0.399E-01    0.184E-01
DAV:   4    -0.728017001529E+03   -0.36243E-03   -0.87051E-03   640   0.386E-01    0.935E-02
DAV:   5    -0.728017136995E+03   -0.13547E-03   -0.19593E-03   600   0.188E-01    0.735E-02
DAV:   6    -0.728017111788E+03    0.25207E-04   -0.21696E-04   352   0.144E-01
   1 F= -.72801711E+03 E0= -.72801711E+03  d E =-.649422E-14

  free  energy   TOTEN  =      -728.0171117880 eV
  energy  without entropy=     -728.0171117880  energy(sigma->0) =     -728.01711179
```

At this charge every ion could keep its nominal one. It started from the perfect crystal's positions, slightly shaken. In 10 steps F fell by 0.25 eV, E0 ended at −728.0171 eV, and the largest force ended at 0.035 eV/Å. Its electrons are even in number, and this run had no unpaired spins. The relaxation and the second sampling of k took 14 min of wall time on 16 CPU cores.

Its atoms are Li 1, Na 2 to 15, Zn 16 to 42, As 43 to 56 and Se 57 to 70. These are the relaxed atoms nearest to the defect, and any others that moved far.

| Atom | From the defect (Å) | Offset x, y, z (Å) | Moved (Å) |
|---|---|---|---|
| Li1 (the defect's) | 0.00 | 0.00 0.00 0.00 | 0.04 |
| As55 | 2.60 | 0.01 0.01 2.60 | 0.10 |
| Se67 | 2.61 | 0.02 −2.44 −0.92 | 0.08 |
| Se69 | 2.61 | −2.11 1.23 −0.92 | 0.08 |
| Se59 | 2.62 | 2.13 1.22 −0.92 | 0.07 |
| Zn21 | 3.05 | 2.01 1.17 1.97 | 0.16 |
| Zn37 | 3.06 | 0.02 −2.29 2.02 | 0.11 |
| Zn40 | 3.06 | −1.99 1.17 2.02 | 0.12 |
| Na15 | 3.57 | −2.01 −1.16 −2.71 | 0.08 |
| Na7 | 3.59 | 0.01 2.35 −2.71 | 0.08 |
| Na5 | 3.59 | 2.02 −1.15 −2.74 | 0.06 |
| Zn36 | 4.10 | 2.04 −3.55 0.03 | 0.01 |
| Zn28 | 4.10 | −2.01 −3.57 0.04 | 0.04 |
| Zn32 | 4.10 | −4.10 0.02 0.03 | 0.02 |

VASP's levels round the last filled one were these, in eV.

```
 k-point     1 :       0.1880   -0.1470   -0.3330
  band No.  band energies     occupation
    284       1.2912      2.00000
    285       1.4199      2.00000
    286       1.4876      2.00000
    287       1.6735      2.00000
    288       2.0110      2.00000
    289       2.3171      2.00000
    290       4.1519      0.00000
    291       4.3924      0.00000
    292       4.4734      0.00000
    293       4.5796      0.00000
    294       4.6444      0.00000
    295       4.7121      0.00000
```

The mean potential at the atoms differs from the perfect cell's so that +0.019 eV is added to each, and the perfect cell's highest filled level, 2.247 eV, is taken away. The shares are from VASP's projections on the atoms.

| Band | Level (eV) | Filling | Atoms spanned | Largest shares |
|---|---|---|---|---|
| 289 | 0.09 | 1.00 | 16.4 | As55 9%, As43 9%, As47 8% |
| 290 | 1.92 | 0.00 | 22.1 | Zn35 7%, Zn31 7%, Zn19 6% |

VASP's potentials at the atoms were these, in eV.

```
       1 -29.1687       2 -52.0148       3 -52.1238       4 -51.9130       5 -52.1967
       6 -51.9231       7 -52.2083       8 -52.0275       9 -52.2093      10 -52.0180
      11 -52.1384      12 -52.0139      13 -52.1241      14 -51.9262      15 -52.1969
      16 -42.4689      17 -42.2268      18 -42.4425      19 -42.6538      20 -42.4776
      21 -42.0892      22 -42.4395      23 -42.6438      24 -42.4766      25 -42.2229
      26 -42.4402      27 -42.6596      28 -42.4701      29 -42.2330      30 -42.4390
      31 -42.6619      32 -42.4797      33 -42.2490      34 -42.4416      35 -42.6649
      36 -42.4710      37 -42.0960      38 -42.4360      39 -42.6414      40 -42.0935
      41 -42.4230      42 -42.6409      43 -55.6425      44 -55.8818      45 -55.6414
      46 -55.8593      47 -55.6351      48 -55.8804      49 -55.6463      50 -55.8788
      51 -55.6535      52 -55.8779      53 -55.6483      54 -55.8570      55 -55.2564
      56 -55.8631      57 -60.0718      58 -60.2017      59 -59.8045      60 -60.2067
      61 -60.0570      62 -60.2077      63 -60.0662      64 -60.2071      65 -60.0664
      66 -60.2108      67 -59.7865      68 -60.2041      69 -59.7813      70 -60.2031
```

The point-charge model gives +0.126 eV for the images. Beyond 5.42 Å the 37 far atoms' potentials differ from the model's by +0.052 V, with a scatter of 0.034 V. So E_corr = 0.126 − (−1)(0.052) = +0.178 eV.

E_defect − E_perfect = −728.0171 − (−735.6855) = 7.668 eV.

With the second sampling of k the same atoms gave this.

```
   1 F= -.72814132E+03 E0= -.72814132E+03  d E =-.341003E-27
```

There the difference is −728.1413 − (−735.8194) = 7.678 eV. The error bar is √(0.010² + 0.034² + 0.002²), which is rounded to 0.04 eV.

Against the pure elements, with E_F = 0, E_f = 7.668 + (0.178) + (−8.558) − (−2.315) + (−1)(2.231) = −0.63 ± 0.04 eV. It becomes −0.63 + (−0.30) − (−1.47) = 0.54 eV when Se-rich and −0.63 + (0.00) − (−1.24) = 0.61 eV when Se-poor.

##### Its transition levels

Only charge −1 counts as a state of its own, so no level is found.

#### The P-on-Se substitute, on site Se1

##### Charge 0

VASP printed this energy after each step of the relaxation, in eV, and then these last iterations.

```
   1 F= -.72854804E+03 E0= -.72854804E+03  d E =-.513034E-06  mag=     1.0000
   1 F= -.72882803E+03 E0= -.72882803E+03  d E =-.728828E+03  mag=     1.0000
   2 F= -.72885991E+03 E0= -.72885991E+03  d E =-.728860E+03  mag=     1.0000
   3 F= -.72887903E+03 E0= -.72887903E+03  d E =-.728879E+03  mag=     1.0000
   4 F= -.72888423E+03 E0= -.72888423E+03  d E =-.728884E+03  mag=     1.0000
   5 F= -.72888675E+03 E0= -.72888675E+03  d E =-.728887E+03  mag=     1.0000
   6 F= -.72888613E+03 E0= -.72888613E+03  d E =-.728886E+03  mag=     1.0000
   7 F= -.72888927E+03 E0= -.72888927E+03  d E =-.728889E+03  mag=     1.0000
   8 F= -.72889003E+03 E0= -.72889003E+03  d E =-.728890E+03  mag=     1.0000
   1 F= -.72889023E+03 E0= -.72889023E+03  d E =-.150195E-08  mag=     1.0000

       N       E                     dE             d eps       ncg     rms          rms(c)
DAV:   1    -0.728893207965E+03   -0.72889E+03   -0.11164E+00  1280   0.230E+00    0.620E-01
DAV:   2    -0.728890739496E+03    0.24685E-02   -0.34198E-02  1256   0.109E+00    0.302E-01
DAV:   3    -0.728890013689E+03    0.72581E-03   -0.80928E-03  1312   0.268E-01    0.158E-01
DAV:   4    -0.728890129294E+03   -0.11561E-03   -0.32175E-03  1384   0.354E-01    0.727E-02
DAV:   5    -0.728890227802E+03   -0.98507E-04   -0.98666E-04  1168   0.112E-01
   1 F= -.72889023E+03 E0= -.72889023E+03  d E =-.150195E-08  mag=     1.0000

  free  energy   TOTEN  =      -728.8902278017 eV
  energy  without entropy=     -728.8902278002  energy(sigma->0) =     -728.89022780
```

It started from PET-OMat's structure, with the bonds round one or two ions bent to hold the extra charge, slightly shaken. In 10 steps F fell by 0.34 eV, E0 ended at −728.8902 eV, and the largest force ended at 0.023 eV/Å. The cell's moment is 1.00 μB. The relaxation and the second sampling of k took 20 min of wall time on 16 CPU cores.

Its atoms are Na 1 to 14, P 15, Zn 16 to 43, As 44 to 57 and Se 58 to 70. These are the relaxed atoms nearest to the defect, and any others that moved far or hold much spin, with the moments that VASP found in their spheres.

| Atom | From the defect (Å) | Offset x, y, z (Å) | Moved (Å) | Moment (μB) |
|---|---|---|---|---|
| P15 (the defect's) | 0.00 | 0.00 0.00 0.00 | 0.06 | 0.01 |
| Zn16 | 2.38 | 0.00 2.21 0.87 | 0.16 | 0.00 |
| Zn40 | 2.38 | 1.92 −1.11 0.87 | 0.15 | 0.00 |
| Zn32 | 2.39 | −1.93 −1.11 0.87 | 0.16 | 0.00 |
| Zn41 | 2.60 | −0.02 −0.02 2.60 | 0.40 | 0.02 |
| Na2 | 2.96 | −1.99 1.15 −1.87 | 0.09 | 0.00 |
| Na14 | 2.96 | 0.00 −2.30 −1.88 | 0.08 | 0.00 |
| Na6 | 2.97 | 2.00 1.15 −1.87 | 0.07 | 0.00 |
| Se68 | 4.09 | 2.05 −3.54 −0.03 | 0.03 | 0.01 |
| Se66 | 4.10 | −4.10 0.01 −0.04 | 0.02 | 0.00 |
| Se64 | 4.10 | −2.05 −3.55 −0.04 | 0.02 | 0.00 |
| Se62 | 4.10 | 2.05 3.55 −0.04 | 0.02 | 0.01 |
| Se58 | 4.10 | −2.05 3.55 −0.02 | 0.03 | 0.01 |
| Se60 | 4.11 | 4.11 0.00 −0.03 | 0.02 | 0.01 |

VASP's levels round the last filled one were these, in eV.

```
 spin component 1
 k-point     1 :       0.1880   -0.1470   -0.3330
  band No.  band energies     occupation
    289       1.3622      1.00000
    290       1.4140      1.00000
    291       1.5165      1.00000
    292       1.6860      1.00000
    293       2.0733      1.00000
    294       2.2091      1.00000
    295       4.2288      0.00000
    296       4.3828      0.00000
    297       4.4715      0.00000
    298       4.5714      0.00000
    299       4.6147      0.00000
    300       4.7095      0.00000
 spin component 2
 k-point     1 :       0.1880   -0.1470   -0.3330
  band No.  band energies     occupation
    288       1.3107      1.00000
    289       1.3775      1.00000
    290       1.4586      1.00000
    291       1.5646      1.00000
    292       1.6992      1.00000
    293       2.1582      1.00000
    294       2.3682      0.00000
    295       4.2301      0.00000
    296       4.3844      0.00000
    297       4.4764      0.00000
    298       4.5815      0.00000
    299       4.6189      0.00000
```

The mean potential at the atoms differs from the perfect cell's so that +0.020 eV is added to each, and the perfect cell's highest filled level, 2.247 eV, is taken away. The shares are from VASP's projections on the atoms.

| Spin | Band | Level (eV) | Filling | Atoms spanned | Largest shares |
|---|---|---|---|---|---|
| up | 294 | −0.02 | 1.00 | 28.4 | As45 5%, As47 5%, As49 5% |
| up | 295 | 2.00 | 0.00 | 33.9 | Zn27 4%, Zn39 4%, Zn43 4% |
| down | 293 | −0.07 | 1.00 | 18.8 | As45 8%, As47 8%, As49 8% |
| down | 294 | 0.14 | 0.00 | 18.7 | As44 9%, As56 9%, As46 8% |

The orbital that holds the hole, or part of it, spans 18.7 atoms and lies near the valence band's edge, so the hole has gone to the band. From this start the defect doesn't localise that carrier, so this isn't counted as a charge state of its own. The carrier is taken as free, which leaves out any weaker binding.

##### Charge −1

VASP printed this energy after each step of the relaxation, in eV, and then these last iterations.

```
   1 F= -.72586936E+03 E0= -.72586936E+03  d E =-.694001E-11
   1 F= -.72643598E+03 E0= -.72643598E+03  d E =-.726436E+03
   2 F= -.72649438E+03 E0= -.72649438E+03  d E =-.726494E+03
   3 F= -.72651539E+03 E0= -.72651539E+03  d E =-.726515E+03
   4 F= -.72652676E+03 E0= -.72652676E+03  d E =-.726527E+03
   5 F= -.72653572E+03 E0= -.72653572E+03  d E =-.726536E+03
   6 F= -.72653639E+03 E0= -.72653639E+03  d E =-.726536E+03
   7 F= -.72654197E+03 E0= -.72654197E+03  d E =-.726542E+03
   8 F= -.72654293E+03 E0= -.72654293E+03  d E =-.726543E+03
   1 F= -.72654335E+03 E0= -.72654335E+03  d E =-.187631E-31

       N       E                     dE             d eps       ncg     rms          rms(c)
DAV:   1    -0.726553637513E+03   -0.72655E+03   -0.23079E+00   640   0.329E+00    0.960E-01
DAV:   2    -0.726545174094E+03    0.84634E-02   -0.78092E-02   628   0.157E+00    0.439E-01
DAV:   3    -0.726542648939E+03    0.25252E-02   -0.20835E-02   656   0.408E-01    0.222E-01
DAV:   4    -0.726543175187E+03   -0.52625E-03   -0.90513E-03   672   0.449E-01    0.106E-01
DAV:   5    -0.726543324441E+03   -0.14925E-03   -0.16751E-03   616   0.161E-01    0.755E-02
DAV:   6    -0.726543350523E+03   -0.26083E-04   -0.24827E-04   360   0.836E-02
   1 F= -.72654335E+03 E0= -.72654335E+03  d E =-.187631E-31

  free  energy   TOTEN  =      -726.5433505235 eV
  energy  without entropy=     -726.5433505235  energy(sigma->0) =     -726.54335052
```

At this charge every ion could keep its nominal one. It started from the perfect crystal's positions, slightly shaken. In 10 steps F fell by 0.67 eV, E0 ended at −726.5434 eV, and the largest force ended at 0.019 eV/Å. Its electrons are even in number, and this run had no unpaired spins. The relaxation and the second sampling of k took 13 min of wall time on 16 CPU cores.

Its atoms are Na 1 to 14, P 15, Zn 16 to 43, As 44 to 57 and Se 58 to 70. These are the relaxed atoms nearest to the defect, and any others that moved far.

| Atom | From the defect (Å) | Offset x, y, z (Å) | Moved (Å) |
|---|---|---|---|
| P15 (the defect's) | 0.00 | 0.00 0.00 0.00 | 0.08 |
| Zn16 | 2.38 | −0.01 2.21 0.88 | 0.15 |
| Zn40 | 2.38 | 1.91 −1.11 0.88 | 0.15 |
| Zn32 | 2.38 | −1.92 −1.10 0.88 | 0.17 |
| Zn41 | 2.67 | 0.00 0.01 2.67 | 0.30 |
| Na14 | 2.93 | 0.00 −2.30 −1.82 | 0.13 |
| Na2 | 2.93 | −1.99 1.15 −1.82 | 0.14 |
| Na6 | 2.95 | 1.98 1.15 −1.86 | 0.10 |
| Se62 | 4.09 | 2.04 3.55 −0.06 | 0.02 |
| Se60 | 4.10 | 4.10 0.00 −0.06 | 0.02 |
| Se68 | 4.10 | 2.04 −3.55 −0.06 | 0.02 |
| Se66 | 4.10 | −4.10 0.00 −0.06 | 0.03 |
| Se64 | 4.11 | −2.06 −3.56 −0.05 | 0.03 |
| Se58 | 4.11 | −2.06 3.56 −0.04 | 0.04 |

VASP's levels round the last filled one were these, in eV.

```
 k-point     1 :       0.1880   -0.1470   -0.3330
  band No.  band energies     occupation
    289       1.3404      2.00000
    290       1.5153      2.00000
    291       1.6219      2.00000
    292       1.7615      2.00000
    293       2.0350      2.00000
    294       2.3439      2.00000
    295       4.1790      0.00000
    296       4.4024      0.00000
    297       4.4591      0.00000
    298       4.5721      0.00000
    299       4.6010      0.00000
    300       4.6755      0.00000
```

The mean potential at the atoms differs from the perfect cell's so that +0.006 eV is added to each, and the perfect cell's highest filled level, 2.247 eV, is taken away. The shares are from VASP's projections on the atoms.

| Band | Level (eV) | Filling | Atoms spanned | Largest shares |
|---|---|---|---|---|
| 294 | 0.10 | 1.00 | 17 | As44 10%, As56 9%, As46 8% |
| 295 | 1.94 | 0.00 | 23.6 | Zn43 6%, Zn27 6%, Zn35 6% |

VASP's potentials at the atoms were these, in eV.

```
       1 -51.9341       2 -52.0899       3 -51.9801       4 -52.1780       5 -51.9299
       6 -52.0997       7 -51.9811       8 -52.1801       9 -51.9868      10 -52.1850
      11 -52.0082      12 -52.1673      13 -51.9312      14 -52.0883      15 -88.0564
      16 -42.3109      17 -42.1808      18 -42.4179      19 -42.6227      20 -42.4823
      21 -42.1924      22 -42.4219      23 -42.6247      24 -42.4852      25 -42.1879
      26 -42.4117      27 -42.6250      28 -42.4817      29 -42.1891      30 -42.4179
      31 -42.6223      32 -42.3161      33 -42.1942      34 -42.4110      35 -42.6218
      36 -42.4887      37 -42.1914      38 -42.4242      39 -42.6213      40 -42.3044
      41 -42.0594      42 -42.4077      43 -42.6221      44 -55.5167      45 -55.8696
      46 -55.6572      47 -55.8465      48 -55.6496      49 -55.8479      50 -55.6455
      51 -55.8475      52 -55.5274      53 -55.8479      54 -55.6518      55 -55.8487
      56 -55.5233      57 -55.8320      58 -60.0145      59 -60.1705      60 -60.0158
      61 -60.1743      62 -60.0141      63 -60.1745      64 -60.0101      65 -60.1769
      66 -60.0252      67 -60.1745      68 -60.0191      69 -60.1698      70 -60.1804
```

The point-charge model gives +0.126 eV for the images. Beyond 5.42 Å the 37 far atoms' potentials differ from the model's by +0.015 V, with a scatter of 0.053 V. So E_corr = 0.126 − (−1)(0.015) = +0.141 eV.

E_defect − E_perfect = −726.5434 − (−735.6855) = 9.142 eV.

With the second sampling of k the same atoms gave this.

```
   1 F= -.72667469E+03 E0= -.72667469E+03  d E =-.217791E-25
```

There the difference is −726.6747 − (−735.8194) = 9.145 eV. The error bar is √(0.003² + 0.053² + 0.000²), which is rounded to 0.05 eV.

Against the pure elements, with E_F = 0, E_f = 9.142 + (0.141) + (−14.157) − (−8.893) + (−1)(2.231) = 1.79 ± 0.05 eV. It becomes 1.79 + (−1.34) − (0.00) = 0.44 eV when Se-rich and 1.79 + (−1.80) − (0.00) = −0.02 eV when Se-poor.

##### Its transition levels

Only charge −1 counts as a state of its own, so no level is found.

#### The H interstitial, from void 3

##### Charge +1

VASP printed this energy after each step of the relaxation, in eV, and then these last iterations.

```
   1 F= -.74076804E+03 E0= -.74076804E+03  d E =-.629353E-33
   1 F= -.74083296E+03 E0= -.74083296E+03  d E =-.740833E+03
   2 F= -.74083183E+03 E0= -.74083183E+03  d E =-.740832E+03
   3 F= -.74085074E+03 E0= -.74085074E+03  d E =-.740851E+03
   4 F= -.74085385E+03 E0= -.74085385E+03  d E =-.740854E+03
   5 F= -.74085531E+03 E0= -.74085531E+03  d E =-.740855E+03
   6 F= -.74085730E+03 E0= -.74085730E+03  d E =-.740857E+03
   7 F= -.74085869E+03 E0= -.74085869E+03  d E =-.740859E+03
   1 F= -.74085910E+03 E0= -.74085910E+03  d E =-.358890E-11

       N       E                     dE             d eps       ncg     rms          rms(c)
DAV:   1    -0.740865793682E+03   -0.74087E+03   -0.30982E+00   648   0.362E+00    0.102E+00
DAV:   2    -0.740860754573E+03    0.50391E-02   -0.85671E-02   628   0.148E+00    0.510E-01
DAV:   3    -0.740858603558E+03    0.21510E-02   -0.18468E-02   664   0.475E-01    0.254E-01
DAV:   4    -0.740859014989E+03   -0.41143E-03   -0.92050E-03   720   0.532E-01    0.109E-01
DAV:   5    -0.740859142066E+03   -0.12708E-03   -0.22169E-03   616   0.174E-01    0.765E-02
DAV:   6    -0.740859095242E+03    0.46824E-04   -0.27281E-04   384   0.961E-02
   1 F= -.74085910E+03 E0= -.74085910E+03  d E =-.358890E-11

  free  energy   TOTEN  =      -740.8590952422 eV
  energy  without entropy=     -740.8590952422  energy(sigma->0) =     -740.85909524
```

At this charge every ion could keep its nominal one. It started from PET-OMat's structure, slightly shaken. In 9 steps F fell by 0.09 eV, E0 ended at −740.8591 eV, and the largest force ended at 0.033 eV/Å. Its electrons are even in number, and this run had no unpaired spins. The relaxation and the second sampling of k took 12 min of wall time on 16 CPU cores.

Its atoms are H 1, Na 2 to 15, Zn 16 to 43, As 44 to 57 and Se 58 to 71. These are the relaxed atoms nearest to the defect, and any others that moved far.

| Atom | From the defect (Å) | Offset x, y, z (Å) | Moved (Å) |
|---|---|---|---|
| H1 (the defect's) | 0.00 | 0.00 0.00 0.00 |  |
| As56 | 1.55 | −1.27 −0.74 −0.48 | 0.25 |
| Zn21 | 1.96 | 1.31 0.74 −1.25 | 0.60 |
| Na4 | 2.63 | 1.00 −1.84 1.59 | 0.07 |
| Na6 | 2.64 | −1.10 1.79 1.59 | 0.07 |
| As48 | 3.11 | 0.96 2.93 −0.39 | 0.02 |
| As46 | 3.13 | 3.04 −0.64 −0.38 | 0.03 |
| Zn40 | 3.20 | −1.07 −0.64 −2.95 | 0.09 |
| Zn37 | 3.36 | −1.01 −3.11 −0.78 | 0.14 |
| Zn41 | 3.37 | −3.21 0.66 −0.78 | 0.13 |
| As47 | 3.65 | 0.97 0.55 3.48 | 0.02 |
| Na10 | 3.80 | 3.00 1.71 1.59 | 0.06 |
| Se60 | 3.95 | 0.99 0.56 −3.78 | 0.05 |
| Na14 | 4.00 | −3.16 −1.84 1.63 | 0.10 |

VASP's levels round the last filled one were these, in eV.

```
 k-point     1 :       0.1880   -0.1470   -0.3330
  band No.  band energies     occupation
    289       1.2871      2.00000
    290       1.3047      2.00000
    291       1.4980      2.00000
    292       1.6827      2.00000
    293       1.9709      2.00000
    294       2.3372      2.00000
    295       4.1348      0.00000
    296       4.2998      0.00000
    297       4.4258      0.00000
    298       4.5368      0.00000
    299       4.6158      0.00000
    300       4.6535      0.00000
```

The mean potential at the atoms differs from the perfect cell's so that −0.007 eV is added to each, and the perfect cell's highest filled level, 2.247 eV, is taken away. The shares are from VASP's projections on the atoms.

| Band | Level (eV) | Filling | Atoms spanned | Largest shares |
|---|---|---|---|---|
| 294 | 0.08 | 1.00 | 15.8 | As45 8%, As47 8%, As49 8% |
| 295 | 1.88 | 0.00 | 24.3 | Zn40 8%, Zn20 8%, Zn28 6% |

VASP's potentials at the atoms were these, in eV.

```
       1 -38.1713       2 -51.8318       3 -52.0365       4 -51.9745       5 -52.0799
       6 -51.9756       7 -52.0751       8 -51.8480       9 -52.0483      10 -51.8565
      11 -52.0744      12 -51.8716      13 -52.0311      14 -51.8452      15 -52.0511
      16 -42.6095      17 -42.3900      18 -42.1131      19 -42.3802      20 -42.7090
      21 -42.7266      22 -42.1252      23 -42.3905      24 -42.6923      25 -42.3926
      26 -42.1147      27 -42.3742      28 -42.5758      29 -42.3830      30 -42.1176
      31 -42.3730      32 -42.5611      33 -42.3591      34 -42.1068      35 -42.3736
      36 -42.5936      37 -42.5201      38 -42.1101      39 -42.3810      40 -42.6970
      41 -42.5302      42 -42.1303      43 -42.3801      44 -55.8519      45 -55.5656
      46 -55.8880      47 -55.5939      48 -55.8848      49 -55.5553      50 -55.8142
      51 -55.5638      52 -55.8129      53 -55.5621      54 -55.8514      55 -55.5750
      56 -56.5154      57 -55.5735      58 -60.2182      59 -59.9690      60 -60.3739
      61 -59.9846      62 -60.2137      63 -59.9760      64 -60.1881      65 -59.9663
      66 -60.1721      67 -59.9659      68 -60.1605      69 -59.9681      70 -60.1620
      71 -59.9892
```

The point-charge model gives +0.126 eV for the images. Beyond 5.42 Å the 38 far atoms' potentials differ from the model's by −0.040 V, with a scatter of 0.080 V. So E_corr = 0.126 − (+1)(−0.040) = +0.166 eV.

E_defect − E_perfect = −740.8591 − (−735.6855) = −5.174 eV.

With the second sampling of k the same atoms gave this.

```
   1 F= -.74100811E+03 E0= -.74100811E+03  d E =-.162795E-15
```

There the difference is −741.0081 − (−735.8194) = −5.189 eV. The error bar is √(0.015² + 0.080² + 0.001²), which is rounded to 0.08 eV.

Against the pure elements, with E_F = 0, E_f = −5.174 + (0.166) − (−3.397) + (+1)(2.231) = 0.62 ± 0.08 eV. It becomes 0.62 − (0.00) = 0.62 eV when Se-rich and 0.62 − (0.00) = 0.62 eV when Se-poor.

##### Charge 0

VASP printed this energy after each step of the relaxation, in eV, and then these last iterations.

```
   1 F= -.73655799E+03 E0= -.73655799E+03  d E =-.565989E-05  mag=     1.0000
   1 F= -.73664579E+03 E0= -.73664579E+03  d E =-.736646E+03  mag=     1.0000
   2 F= -.73675004E+03 E0= -.73675004E+03  d E =-.736750E+03  mag=     1.0000
   3 F= -.73679125E+03 E0= -.73679125E+03  d E =-.736791E+03  mag=     1.0000
   4 F= -.73681307E+03 E0= -.73681307E+03  d E =-.736813E+03  mag=     1.0000
   5 F= -.73682525E+03 E0= -.73682525E+03  d E =-.736825E+03  mag=     1.0000
   6 F= -.73683609E+03 E0= -.73683609E+03  d E =-.736836E+03  mag=     1.0000
   7 F= -.73684177E+03 E0= -.73684177E+03  d E =-.736842E+03  mag=     1.0000
   8 F= -.73684500E+03 E0= -.73684500E+03  d E =-.736845E+03  mag=     1.0000
   9 F= -.73684357E+03 E0= -.73684357E+03  d E =-.736844E+03  mag=     1.0000
  10 F= -.73684908E+03 E0= -.73684908E+03  d E =-.736849E+03  mag=     1.0000
   1 F= -.73684983E+03 E0= -.73684983E+03  d E =-.222711E-31  mag=     1.0000

       N       E                     dE             d eps       ncg     rms          rms(c)
...
DAV:   2    -0.736856650765E+03    0.53694E-02   -0.10185E-01  1272   0.150E+00    0.392E-01
DAV:   3    -0.736850450798E+03    0.62000E-02   -0.21869E-02  1304   0.415E-01    0.209E-01
DAV:   4    -0.736849545229E+03    0.90557E-03   -0.19772E-02  1384   0.564E-01    0.108E-01
DAV:   5    -0.736850066953E+03   -0.52172E-03   -0.76571E-03  1216   0.253E-01    0.107E-01
DAV:   6    -0.736849882882E+03    0.18407E-03   -0.62368E-04  1104   0.263E-01    0.496E-02
DAV:   7    -0.736849831597E+03    0.51285E-04   -0.39604E-04   880   0.936E-02
   1 F= -.73684983E+03 E0= -.73684983E+03  d E =-.222711E-31  mag=     1.0000

  free  energy   TOTEN  =      -736.8498315968 eV
  energy  without entropy=     -736.8498315968  energy(sigma->0) =     -736.84983160
```

It has 1 electron more than the nominal charges would give. It started from PET-OMat's structure, with the bonds round one or two ions bent to hold the extra charge, slightly shaken. In 12 steps F fell by 0.29 eV, E0 ended at −736.8498 eV, and the largest force ended at 0.022 eV/Å. The cell's moment is 1.00 μB. The relaxation and the second sampling of k took 35 min of wall time on 16 CPU cores.

Its atoms are H 1, Na 2 to 15, Zn 16 to 43, As 44 to 57 and Se 58 to 71. These are the relaxed atoms nearest to the defect, and any others that moved far or hold much spin, with the moments that VASP found in their spheres.

| Atom | From the defect (Å) | Offset x, y, z (Å) | Moved (Å) | Moment (μB) |
|---|---|---|---|---|
| H1 (the defect's) | 0.00 | 0.00 0.00 0.00 |  | 0.05 |
| Zn21 | 1.67 | 1.17 0.90 −0.79 | 0.60 | 0.08 |
| As56 | 1.74 | −1.63 −0.60 −0.11 | 0.30 | 0.13 |
| Na4 | 2.46 | 0.71 −1.58 1.75 | 0.14 | 0.00 |
| Na6 | 2.88 | −1.32 1.80 1.81 | 0.09 | 0.00 |
| Zn40 | 2.98 | −1.44 −0.54 −2.56 | 0.11 | 0.04 |
| As46 | 2.99 | 2.95 −0.50 −0.06 | 0.19 | 0.02 |
| As48 | 3.19 | 0.70 3.11 −0.03 | 0.06 | 0.01 |
| Zn37 | 3.24 | −1.32 −2.92 −0.49 | 0.08 | 0.01 |
| Se60 | 3.49 | 0.70 0.68 −3.35 | 0.17 | 0.00 |
| Zn41 | 3.67 | −3.55 0.73 −0.56 | 0.19 | 0.03 |
| Na10 | 3.81 | 2.76 1.86 1.86 | 0.01 | 0.00 |
| Zn20 | 3.90 | 2.91 −0.53 −2.54 | 0.15 | 0.01 |
| As47 | 3.93 | 0.71 0.68 3.80 | 0.01 | 0.00 |

VASP's levels round the last filled one were these, in eV.

```
 spin component 1
 k-point     1 :       0.1880   -0.1470   -0.3330
  band No.  band energies     occupation
    290       1.3155      1.00000
    291       1.3994      1.00000
    292       1.6021      1.00000
    293       2.0795      1.00000
    294       2.2334      1.00000
    295       3.6962      1.00000
    296       4.1868      0.00000
    297       4.3782      0.00000
    298       4.4546      0.00000
    299       4.5914      0.00000
    300       4.6668      0.00000
    301       4.7155      0.00000
 spin component 2
 k-point     1 :       0.1880   -0.1470   -0.3330
  band No.  band energies     occupation
    289       1.2703      1.00000
    290       1.3434      1.00000
    291       1.4206      1.00000
    292       1.6232      1.00000
    293       2.1016      1.00000
    294       2.2441      1.00000
    295       4.0877      0.00000
    296       4.2352      0.00000
    297       4.3961      0.00000
    298       4.4880      0.00000
    299       4.6052      0.00000
    300       4.6787      0.00000
```

The mean potential at the atoms differs from the perfect cell's so that −0.003 eV is added to each, and the perfect cell's highest filled level, 2.247 eV, is taken away. The shares are from VASP's projections on the atoms.

| Spin | Band | Level (eV) | Filling | Atoms spanned | Largest shares |
|---|---|---|---|---|---|
| up | 295 | 1.45 | 1.00 | 10.6 | As56 22%, Zn21 15%, H1 8% |
| up | 296 | 1.94 | 0.00 | 37.5 | Zn16 4%, Zn32 4%, Zn36 4% |
| down | 294 | −0.01 | 1.00 | 27.8 | As47 6%, As45 5%, As49 5% |
| down | 295 | 1.84 | 0.00 | 22.7 | Zn40 10%, As56 10%, Zn21 8% |

E_defect − E_perfect = −736.8498 − (−735.6855) = −1.164 eV.

With the second sampling of k the same atoms gave this.

```
   1 F= -.73684924E+03 E0= -.73684924E+03  d E =-.161113E-26  mag=     0.9998
```

There the difference is −736.8492 − (−735.8194) = −1.030 eV. The error bar is √(0.135² + 0.001²), which is rounded to 0.14 eV.

Against the pure elements, with E_F = 0, E_f = −1.164 − (−3.397) = 2.23 ± 0.14 eV. It becomes 2.23 − (0.00) = 2.23 eV when Se-rich and 2.23 − (0.00) = 2.23 eV when Se-poor.

##### Charge −1

VASP printed this energy after each step of the relaxation, in eV, and then these last iterations.

```
   1 F= -.73238782E+03 E0= -.73238777E+03  d E =-.115160E-03
   1 F= -.73257314E+03 E0= -.73257314E+03  d E =-.732573E+03
   2 F= -.73264370E+03 E0= -.73264370E+03  d E =-.732644E+03
   3 F= -.73270042E+03 E0= -.73270042E+03  d E =-.732700E+03
   4 F= -.73274206E+03 E0= -.73274206E+03  d E =-.732742E+03
   5 F= -.73278238E+03 E0= -.73278238E+03  d E =-.732782E+03
   6 F= -.73283641E+03 E0= -.73283641E+03  d E =-.732836E+03
   7 F= -.73288975E+03 E0= -.73288975E+03  d E =-.732890E+03
   8 F= -.73298764E+03 E0= -.73298764E+03  d E =-.732988E+03
   9 F= -.73307237E+03 E0= -.73307237E+03  d E =-.733072E+03
  10 F= -.73311767E+03 E0= -.73311767E+03  d E =-.733118E+03
  11 F= -.73317703E+03 E0= -.73317703E+03  d E =-.733177E+03
  12 F= -.73332749E+03 E0= -.73332749E+03  d E =-.733327E+03
  13 F= -.73343481E+03 E0= -.73343481E+03  d E =-.733435E+03
  14 F= -.73359653E+03 E0= -.73359653E+03  d E =-.733597E+03
  15 F= -.73377045E+03 E0= -.73377045E+03  d E =-.733770E+03
  16 F= -.73392200E+03 E0= -.73392200E+03  d E =-.733922E+03
  17 F= -.73411008E+03 E0= -.73411008E+03  d E =-.734110E+03
  18 F= -.73431275E+03 E0= -.73431275E+03  d E =-.734313E+03
  19 F= -.73432672E+03 E0= -.73432672E+03  d E =-.734327E+03
  20 F= -.73442553E+03 E0= -.73442553E+03  d E =-.734426E+03
  21 F= -.73447850E+03 E0= -.73447850E+03  d E =-.734479E+03
  22 F= -.73453022E+03 E0= -.73453022E+03  d E =-.734530E+03
  23 F= -.73460500E+03 E0= -.73460500E+03  d E =-.734605E+03
  24 F= -.73468214E+03 E0= -.73468214E+03  d E =-.734682E+03
  25 F= -.73476923E+03 E0= -.73476923E+03  d E =-.734769E+03
  26 F= -.73486854E+03 E0= -.73486854E+03  d E =-.734869E+03
   1 F= -.73496059E+03 E0= -.73496059E+03  d E =-.539036E-13
   1 F= -.73496079E+03 E0= -.73496079E+03  d E =-.231046E-14
   1 F= -.73503390E+03 E0= -.73503390E+03  d E =-.735034E+03
   2 F= -.73508520E+03 E0= -.73508520E+03  d E =-.735085E+03
   3 F= -.73511368E+03 E0= -.73511368E+03  d E =-.735114E+03
   4 F= -.73513073E+03 E0= -.73513073E+03  d E =-.735131E+03
   5 F= -.73514411E+03 E0= -.73514411E+03  d E =-.735144E+03
   6 F= -.73513649E+03 E0= -.73513649E+03  d E =-.735136E+03
   7 F= -.73515345E+03 E0= -.73515345E+03  d E =-.735153E+03
   8 F= -.73515299E+03 E0= -.73515299E+03  d E =-.735153E+03
   9 F= -.73515884E+03 E0= -.73515884E+03  d E =-.735159E+03
  10 F= -.73515995E+03 E0= -.73515995E+03  d E =-.735160E+03
  11 F= -.73516357E+03 E0= -.73516357E+03  d E =-.735164E+03
  12 F= -.73516466E+03 E0= -.73516466E+03  d E =-.735165E+03
   1 F= -.73516492E+03 E0= -.73516492E+03  d E =-.637604E-12

       N       E                     dE             d eps       ncg     rms          rms(c)
DAV:   1    -0.735188199689E+03   -0.73519E+03   -0.57448E+00   640   0.502E+00    0.138E+00
DAV:   2    -0.735169463792E+03    0.18736E-01   -0.18262E-01   628   0.252E+00    0.698E-01
DAV:   3    -0.735163193611E+03    0.62702E-02   -0.46854E-02   656   0.873E-01    0.349E-01
DAV:   4    -0.735164661434E+03   -0.14678E-02   -0.25856E-02   712   0.643E-01    0.172E-01
DAV:   5    -0.735164941340E+03   -0.27991E-03   -0.49176E-03   632   0.248E-01    0.120E-01
DAV:   6    -0.735164924898E+03    0.16442E-04   -0.97390E-04   608   0.177E-01
   1 F= -.73516492E+03 E0= -.73516492E+03  d E =-.637604E-12

  free  energy   TOTEN  =      -735.16492490 eV
  energy  without entropy=     -735.16492490  energy(sigma->0) =     -735.16492490
```

It has 2 electrons more than the nominal charges would give. It started from PET-OMat's structure, slightly shaken. In 42 steps F fell by 2.78 eV, E0 ended at −735.1649 eV, and the largest force ended at 0.032 eV/Å. Its electrons are even in number, and this run had no unpaired spins. The last 14 of those steps, a run of their own, and the second sampling of k took 15 min of wall time on 16 CPU cores.

Its atoms are H 1, Na 2 to 15, Zn 16 to 43, As 44 to 57 and Se 58 to 71. These are the relaxed atoms nearest to the defect, and any others that moved far.

| Atom | From the defect (Å) | Offset x, y, z (Å) | Moved (Å) |
|---|---|---|---|
| H1 (the defect's) | 0.00 | 0.00 0.00 0.00 |  |
| Zn40 | 1.68 | −1.40 0.87 −0.37 | 0.82 |
| Zn20 | 1.70 | 1.39 0.89 −0.40 | 0.77 |
| Zn36 | 2.35 | −0.01 −2.27 −0.63 | 0.04 |
| Zn37 | 2.85 | −2.07 −1.11 1.62 | 0.15 |
| Zn17 | 2.86 | 2.05 −1.09 1.67 | 0.20 |
| Se58 | 2.90 | 2.06 −1.15 −1.69 | 0.12 |
| Se68 | 2.92 | −2.08 −1.19 −1.67 | 0.12 |
| As54 | 2.97 | −0.02 −2.32 1.85 | 0.03 |
| Zn21 | 3.02 | −0.02 2.46 1.75 | 0.28 |
| Se60 | 3.06 | −0.04 2.55 −1.69 | 0.15 |
| As46 | 3.11 | 2.07 1.29 1.92 | 0.09 |
| As56 | 3.15 | −2.13 1.29 1.92 | 0.09 |
| Na5 | 3.43 | −0.03 0.08 −3.43 | 0.02 |
| Zn41 | 4.93 | −4.11 2.46 1.16 | 0.31 |

VASP's levels round the last filled one were these, in eV.

```
 k-point     1 :       0.1880   -0.1470   -0.3330
  band No.  band energies     occupation
    290       1.3124      2.00000
    291       1.4586      2.00000
    292       1.5809      2.00000
    293       1.7117      2.00000
    294       2.0041      2.00000
    295       2.2869      2.00000
    296       4.1672      0.00000
    297       4.3972      0.00000
    298       4.5478      0.00000
    299       4.6134      0.00000
    300       4.6251      0.00000
    301       4.7433      0.00000
```

The mean potential at the atoms differs from the perfect cell's so that −0.001 eV is added to each, and the perfect cell's highest filled level, 2.247 eV, is taken away. The shares are from VASP's projections on the atoms.

| Band | Level (eV) | Filling | Atoms spanned | Largest shares |
|---|---|---|---|---|
| 295 | 0.04 | 1.00 | 17 | As52 9%, As50 9%, As44 9% |
| 296 | 1.92 | 0.00 | 21.4 | Zn31 7%, Zn19 7%, Zn43 7% |

VASP's potentials at the atoms were these, in eV.

```
       1 -35.4258       2 -51.9811       3 -52.0386       4 -52.0096       5 -52.1986
       6 -52.0013       7 -52.0876       8 -52.0016       9 -52.1233      10 -52.0037
      11 -52.0972      12 -52.0055      13 -52.1309      14 -51.9478      15 -52.0338
      16 -42.3721      17 -42.2911      18 -42.4488      19 -42.6504      20 -42.2689
      21 -42.3381      22 -42.4405      23 -42.6308      24 -42.4126      25 -42.2219
      26 -42.4396      27 -42.6446      28 -42.3617      29 -42.0765      30 -42.4485
      31 -42.6508      32 -42.3540      33 -42.2156      34 -42.4545      35 -42.6505
      36 -42.3479      37 -42.2833      38 -42.4333      39 -42.6398      40 -42.2874
      41 -42.0819      42 -42.4416      43 -42.6485      44 -55.6105      45 -55.8751
      46 -55.6959      47 -55.8728      48 -55.7148      49 -55.8752      50 -55.5988
      51 -55.8721      52 -55.5196      53 -55.8662      54 -55.6956      55 -55.8660
      56 -55.6811      57 -55.8705      58 -59.9211      59 -60.1982      60 -59.8781
      61 -60.1953      62 -59.9839      63 -60.1876      64 -59.6686      65 -60.1943
      66 -59.9551      67 -60.2079      68 -59.9143      69 -60.1951      70 -59.6546
      71 -60.1890
```

The point-charge model gives +0.126 eV for the images. Beyond 5.42 Å the 38 far atoms' potentials differ from the model's by +0.037 V, with a scatter of 0.069 V. So E_corr = 0.126 − (−1)(0.037) = +0.163 eV.

E_defect − E_perfect = −735.1649 − (−735.6855) = 0.521 eV.

With the second sampling of k the same atoms gave this.

```
   1 F= -.73533845E+03 E0= -.73533845E+03  d E =-.457548E-33
```

There the difference is −735.3384 − (−735.8194) = 0.481 eV. The error bar is √(0.040² + 0.069² + 0.001²), which is rounded to 0.08 eV.

Against the pure elements, with E_F = 0, E_f = 0.521 + (0.163) − (−3.397) + (−1)(2.231) = 1.85 ± 0.08 eV. It becomes 1.85 − (0.00) = 1.85 eV when Se-rich and 1.85 − (0.00) = 1.85 eV when Se-poor.

##### Its transition levels

Its lowest states cross where E_F = (1.85 − (0.62))/2 = 0.61 eV, from +1 to −1.

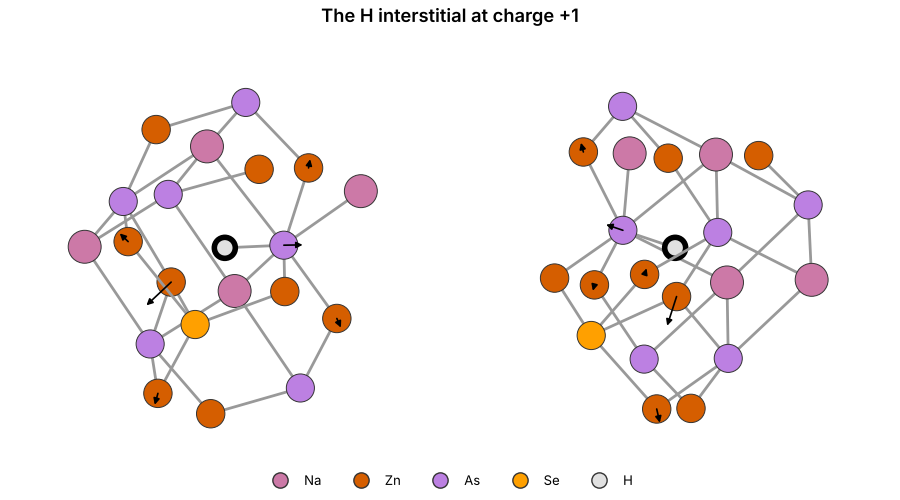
The relaxed atoms within 4.4 Å of the H interstitial at charge +1, in two views. The defect's own atom has a thick black ring. An arrow starts at an atom's new place and shows the move that brought it there, 2 times enlarged, where that is over 0.1 Å.

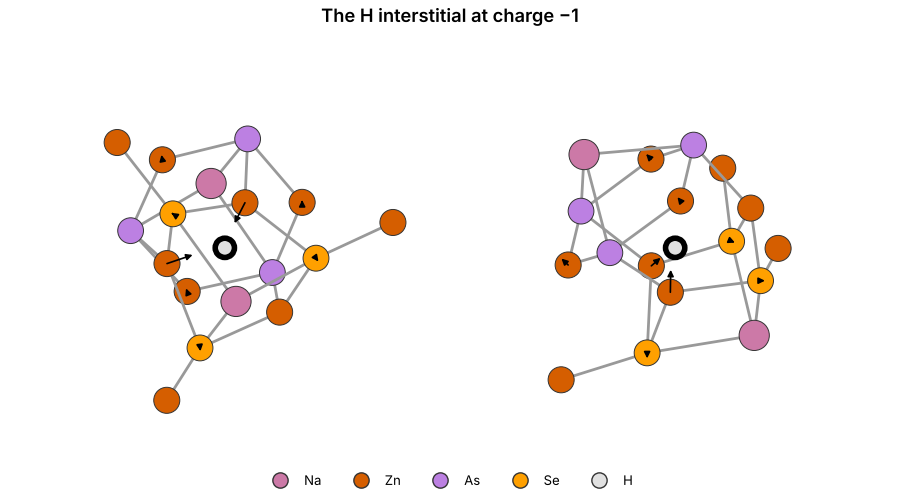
The relaxed atoms within 4.9 Å of the H interstitial at charge −1, in two views. The defect's own atom has a thick black ring. An arrow starts at an atom's new place and shows the move that brought it there, at true scale, where that is over 0.1 Å.

### All the dopants' energies

| Dopant | Charge | Se-rich (eV) | Se-poor (eV) | Error bar (eV) |
|---|---|---|---|---|
| Sc-on-Zn substitute | +1 | 0.50 | 0.38 | 0.05 |
| Sc-on-Zn substitute | 0 | 1.82 | 1.70 | 0.04 |
| Sc-on-Zn substitute | −1 | 3.53 | 3.41 | 0.18 |
| Te-on-As substitute | +1 | 0.24 | 0.34 | 0.08 |
| Te-on-As substitute | 0 | 1.87 | 1.97 | 0.11 |
| Te-on-As substitute | −1 | 3.57 | 3.67 | 0.15 |
| Br-on-Se substitute | +1 | 0.77 | 0.59 | 0.06 |
| Ca-on-Na substitute | +1 | 0.10 | −0.08 | 0.03 |
| Li-on-Zn substitute | −1 | 0.54 | 0.61 | 0.04 |
| P-on-Se substitute | −1 | 0.44 | −0.02 | 0.05 |
| H interstitial | +1 | 0.62 | 0.62 | 0.08 |
| H interstitial | 0 | 2.23 | 2.23 | 0.14 |
| H interstitial | −1 | 1.85 | 1.85 | 0.08 |

These are for a Fermi level at the valence band's top. A value that stays negative at the crystal's own Fermi level means that the dopant would alloy with it, or form a compound that wasn't counted.

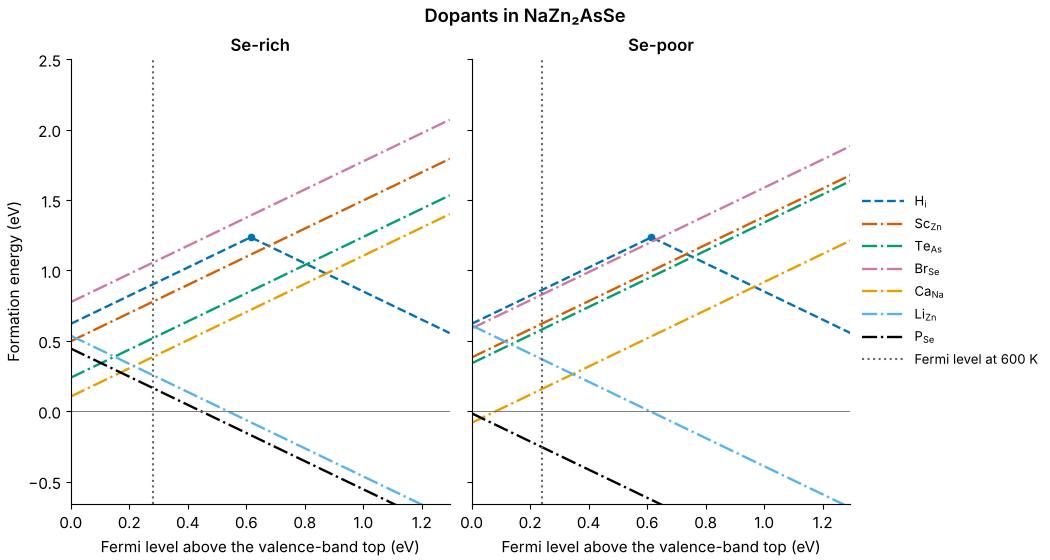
Each dopant's formation energy against the Fermi level, in the lowest of the charge states that gave an energy, under Se-rich and Se-poor conditions. A line's slope is the charge, and a dot is a transition level. Each dopant is as rich as its element and the binaries that were calculated allow, and its subscript is the site that it takes, or i between the sites. The dotted line is the Fermi level at which the undoped crystal is neutral at 600 K. Lines above 2.5 eV or below −0.7 eV are cut off.

| Dopant | Transition levels (eV above the valence band's top) |
|---|---|
| Sc-on-Zn substitute | +1 throughout, of the charges tried |
| Te-on-As substitute | +1 throughout, of the charges tried |
| Br-on-Se substitute | +1 throughout, of the charges tried |
| Ca-on-Na substitute | +1 throughout, of the charges tried |
| Li-on-Zn substitute | −1 throughout, of the charges tried |
| P-on-Se substitute | −1 throughout, of the charges tried |
| H interstitial | (+1/−1) at 0.61 ± 0.05 |

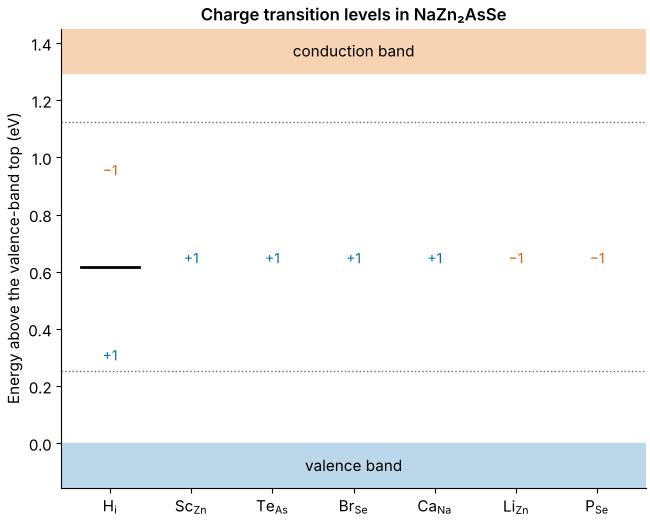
Each dopant's transition levels in the gap, as black bars, with the charge that it takes for a Fermi level between them. Only some charges were tried, so a level can be missing, most of all for a dear defect. One without a bar keeps one of those charges across the gap, and a range too narrow for a label has none. The band edges are HSE06's, and the dotted lines are those of r²SCAN+rVV10.

### What doping would give

For each dopant the neutrality of the crystal was solved again, with 1.0×10¹⁸ of its atoms per cm³ put in whether or not they would dissolve. The native defects reach equilibrium with them at 600 K, and all are then frozen and cooled to 300 K. Where native defects are cheap they take up a dopant's charge, and the carriers stay near the undoped crystal's, which has 3.1×10¹⁷ holes and under 1 electrons per cm³ when Se-rich and 6.9×10¹⁷ holes and under 1 electrons per cm³ when Se-poor.

| Dopant | Condition | Fermi level at 600 K (eV) | Commonest native defect (cm⁻³) | Fermi level at 300 K (eV) | Free holes (cm⁻³) | Free electrons (cm⁻³) | Self-trapped carriers (cm⁻³) | The sought free carrier, middle 68% of 150 draws from the error bars |
|---|---|---|---|---|---|---|---|---|
| Sc-on-Zn substitute | Se-rich | 0.28 | As-on-Se antisite, 2.5×10¹⁹ | 0.11 | 3.1×10¹⁷ | under 1 | not calculated | electrons, under 1 |
| Sc-on-Zn substitute | Se-poor | 0.24 | As-on-Se antisite, 2.6×10¹⁹ | 0.09 | 6.8×10¹⁷ | under 1 | not calculated | electrons, under 1 |
| Te-on-As substitute | Se-rich | 0.28 | As-on-Se antisite, 2.5×10¹⁹ | 0.11 | 3.1×10¹⁷ | under 1 | not calculated | electrons, under 1 |
| Te-on-As substitute | Se-poor | 0.24 | As-on-Se antisite, 2.6×10¹⁹ | 0.09 | 6.8×10¹⁷ | under 1 | not calculated | electrons, under 1 |
| Br-on-Se substitute | Se-rich | 0.28 | As-on-Se antisite, 2.5×10¹⁹ | 0.11 | 3.1×10¹⁷ | under 1 | not calculated | electrons, under 1 |
| Br-on-Se substitute | Se-poor | 0.24 | As-on-Se antisite, 2.6×10¹⁹ | 0.09 | 6.8×10¹⁷ | under 1 | not calculated | electrons, under 1 |
| Ca-on-Na substitute | Se-rich | 0.28 | As-on-Se antisite, 2.5×10¹⁹ | 0.11 | 3.1×10¹⁷ | under 1 | not calculated | electrons, under 1 |
| Ca-on-Na substitute | Se-poor | 0.24 | As-on-Se antisite, 2.6×10¹⁹ | 0.09 | 6.8×10¹⁷ | under 1 | not calculated | electrons, under 1 |
| Li-on-Zn substitute | Se-rich | 0.28 | Se-on-As antisite, 2.5×10¹⁹ | 0.11 | 3.2×10¹⁷ | under 1 | not calculated | holes, 1.3×10¹⁷ to 7.6×10¹⁷ |
| Li-on-Zn substitute | Se-poor | 0.24 | Se-on-As antisite, 2.5×10¹⁹ | 0.09 | 7.1×10¹⁷ | under 1 | not calculated | holes, 2.8×10¹⁷ to 1.6×10¹⁸ |
| P-on-Se substitute | Se-rich | 0.28 | Se-on-As antisite, 2.5×10¹⁹ | 0.11 | 3.2×10¹⁷ | under 1 | not calculated | holes, 1.3×10¹⁷ to 7.6×10¹⁷ |
| P-on-Se substitute | Se-poor | 0.24 | Se-on-As antisite, 2.5×10¹⁹ | 0.09 | 7.1×10¹⁷ | under 1 | not calculated | holes, 2.8×10¹⁷ to 1.6×10¹⁸ |
| H interstitial | Se-rich | 0.28 | As-on-Se antisite, 2.5×10¹⁹ | 0.11 | 3.1×10¹⁷ | under 1 | not calculated | electrons, under 1 |
| H interstitial | Se-poor | 0.24 | As-on-Se antisite, 2.6×10¹⁹ | 0.09 | 6.8×10¹⁷ | under 1 | not calculated | electrons, under 1 |

### Limits

Each dopant was tried on one site, from one start for each charge, or from two spin states for a second carrier on an anion or in a d shell, and all of hydrogen's charges started from its neutral structure. One that would rather sit elsewhere, or pair with a native defect, could compensate itself, and that wasn't tested. The error bars leave out the cell's size and the functional.

## Bound pairs of defects in polymorph F1 of NaZn₂AsSe

Defects of opposite charge attract, and two antisites that undo each other can sit side by side. So the cheapest neutral exchanges or pairs of vacancies were put in one cell and relaxed, the first on its chosen site and the second on the nearest site of its kind. A vacancy near its own interstitial wasn't tried. Such a pair may heal, but where it doesn't it can be much cheaper than the two apart. Such a cell is neutral, but its dipole still meets its images. That is taken away as for two point charges, of the size that the two have when apart, in the static permittivity, and half of it joins the error bar, taken at their nominal charges if those are larger.

The supercell of 70 atoms, the settings of VASP's r²SCAN+rVV10, the formation energy and the crystal's chemical potentials are those of the native point defects. There the perfect cell's energy was −735.6855 eV, and HSE06's band edges gave E_v = 2.231 eV and a gap of 1.30 eV.

### The As-on-Se antisite with the Se-on-As antisite

The two sites are 4.17 Å apart in the perfect crystal. VASP printed this energy after each step of the relaxation, in eV, and then these last iterations.

```
   1 F= -.73486320E+03 E0= -.73486320E+03  d E =-.123985E-14
   1 F= -.73540846E+03 E0= -.73540846E+03  d E =-.735408E+03
   2 F= -.73550136E+03 E0= -.73550136E+03  d E =-.735501E+03
   3 F= -.73554552E+03 E0= -.73554552E+03  d E =-.735546E+03
   4 F= -.73556452E+03 E0= -.73556452E+03  d E =-.735565E+03
   5 F= -.73556969E+03 E0= -.73556969E+03  d E =-.735570E+03
   6 F= -.73557371E+03 E0= -.73557371E+03  d E =-.735574E+03
   1 F= -.73557517E+03 E0= -.73557517E+03  d E =-.111517E-25

       N       E                     dE             d eps       ncg     rms          rms(c)
...
DAV:   3    -0.735561265908E+03    0.47401E-01   -0.57583E-01   864   0.223E+00    0.535E-01
DAV:   4    -0.735576650247E+03   -0.15384E-01   -0.16332E-01   656   0.129E+00    0.401E-01
DAV:   5    -0.735575800968E+03    0.84928E-03   -0.20821E-02   720   0.152E+00    0.182E-01
DAV:   6    -0.735575313719E+03    0.48725E-03   -0.63056E-03   864   0.431E-01    0.144E-01
DAV:   7    -0.735575234145E+03    0.79575E-04   -0.26886E-03   688   0.464E-01    0.754E-02
DAV:   8    -0.735575172391E+03    0.61754E-04   -0.24081E-04   360   0.914E-02
   1 F= -.73557517E+03 E0= -.73557517E+03  d E =-.111517E-25

  free  energy   TOTEN  =      -735.5751723911 eV
  energy  without entropy=     -735.5751723911  energy(sigma->0) =     -735.57517239
```

With the other k-point the same atoms gave this.

```
   1 F= -.73570049E+03 E0= -.73570049E+03  d E =-.141730E-29
```

Among the native defects, the two relaxed states gave these values.

| State | E_defect − E_perfect (eV) | Far atoms' constant (V) | E_corr (eV) | E_f against the pure elements, at E_F = 0 (eV) |
|---|---|---|---|---|
| As-on-Se antisite at −1 | 3.434 | 0.026 | 0.152 | 1.79 |
| Se-on-As antisite at +1 | −3.129 | −0.032 | 0.158 | −1.18 |

The pair's cell lies −735.5752 − (−735.6855) = 0.110 eV from the perfect one, and its largest force ended at 0.040 eV/Å. The relaxation and the second sampling of k took 14 min of wall time on 16 CPU cores. Far apart the two are cheapest at charges −1 and +1, where they cost (3.434) + (0.152) + (−3.129) + (0.158) = 0.614 eV, counting each one's difference and its correction. Two such point charges attract by 0.264 eV among their images and by 0.252 eV alone, so +0.012 eV is added to the pair's cell. Their binding energy is 0.614 − (0.122) = 0.49 ± 0.10 eV, where a positive value means that they attract. The error bar covers the k-points, the corrections and the three relaxations, and leaves out strain between images and the functional. An exchange adds and removes nothing, so the pair costs 0.12 eV under any conditions.

### The Na-on-Zn antisite with the Zn-on-Na antisite

The two sites are 3.68 Å apart in the perfect crystal. VASP printed this energy after each step of the relaxation, in eV, and then these last iterations.

```
   1 F= -.73267520E+03 E0= -.73267520E+03  d E =-.345322E-14
   1 F= -.73360005E+03 E0= -.73360005E+03  d E =-.733600E+03
   2 F= -.73367837E+03 E0= -.73367837E+03  d E =-.733678E+03
   3 F= -.73371445E+03 E0= -.73371445E+03  d E =-.733714E+03
   4 F= -.73374898E+03 E0= -.73374898E+03  d E =-.733749E+03
   5 F= -.73378178E+03 E0= -.73378178E+03  d E =-.733782E+03
   6 F= -.73381303E+03 E0= -.73381303E+03  d E =-.733813E+03
   7 F= -.73383361E+03 E0= -.73383361E+03  d E =-.733834E+03
   8 F= -.73384638E+03 E0= -.73384638E+03  d E =-.733846E+03
   9 F= -.73386432E+03 E0= -.73386432E+03  d E =-.733864E+03
  10 F= -.73387312E+03 E0= -.73387312E+03  d E =-.733873E+03
  11 F= -.73388232E+03 E0= -.73388232E+03  d E =-.733882E+03
  12 F= -.73388966E+03 E0= -.73388966E+03  d E =-.733890E+03
  13 F= -.73389846E+03 E0= -.73389846E+03  d E =-.733898E+03
  14 F= -.73390692E+03 E0= -.73390692E+03  d E =-.733907E+03
  15 F= -.73391435E+03 E0= -.73391435E+03  d E =-.733914E+03
  16 F= -.73393045E+03 E0= -.73393045E+03  d E =-.733930E+03
  17 F= -.73392889E+03 E0= -.73392889E+03  d E =-.733929E+03
  18 F= -.73396866E+03 E0= -.73396866E+03  d E =-.733969E+03
  19 F= -.73398848E+03 E0= -.73398848E+03  d E =-.733988E+03
  20 F= -.73399702E+03 E0= -.73399702E+03  d E =-.733997E+03
  21 F= -.73400459E+03 E0= -.73400459E+03  d E =-.734005E+03
  22 F= -.73400991E+03 E0= -.73400991E+03  d E =-.734010E+03
  23 F= -.73401127E+03 E0= -.73401127E+03  d E =-.734011E+03
  24 F= -.73401506E+03 E0= -.73401506E+03  d E =-.734015E+03
   1 F= -.73401582E+03 E0= -.73401582E+03  d E =-.232255E-17

       N       E                     dE             d eps       ncg     rms          rms(c)
DAV:   1    -0.734027141765E+03   -0.73403E+03   -0.17778E+00   640   0.301E+00    0.951E-01
DAV:   2    -0.734018717712E+03    0.84241E-02   -0.75315E-02   628   0.147E+00    0.421E-01
DAV:   3    -0.734015486568E+03    0.32311E-02   -0.20847E-02   672   0.405E-01    0.203E-01
DAV:   4    -0.734015702914E+03   -0.21635E-03   -0.84451E-03   728   0.501E-01    0.103E-01
DAV:   5    -0.734015833427E+03   -0.13051E-03   -0.15230E-03   616   0.140E-01    0.709E-02
DAV:   6    -0.734015818329E+03    0.15098E-04   -0.16108E-04   344   0.527E-02
   1 F= -.73401582E+03 E0= -.73401582E+03  d E =-.232255E-17

  free  energy   TOTEN  =      -734.0158183293 eV
  energy  without entropy=     -734.0158183293  energy(sigma->0) =     -734.01581833
```

With the other k-point the same atoms gave this.

```
   1 F= -.73405572E+03 E0= -.73405572E+03  d E =-.341249E-25
```

Among the native defects, the two relaxed states gave these values.

| State | E_defect − E_perfect (eV) | Far atoms' constant (V) | E_corr (eV) | E_f against the pure elements, at E_F = 0 (eV) |
|---|---|---|---|---|
| Na-on-Zn antisite at −1 | 7.174 | 0.027 | 0.153 | −0.19 |
| Zn-on-Na antisite at +1 | −5.474 | 0.052 | 0.074 | 2.11 |

The pair's cell lies −734.0158 − (−735.6855) = 1.670 eV from the perfect one, and its largest force ended at 0.022 eV/Å. The relaxation and the second sampling of k took 28 min of wall time on 16 CPU cores. Far apart the two are cheapest at charges −1 and +1, where they cost (7.174) + (0.153) + (−5.474) + (0.074) = 1.927 eV, counting each one's difference and its correction. Two such point charges attract by 0.297 eV among their images and by 0.285 eV alone, so +0.012 eV is added to the pair's cell. Their binding energy is 1.927 − (1.681) = 0.25 ± 0.10 eV, where a positive value means that they attract. The error bar covers the k-points, the corrections and the three relaxations, and leaves out strain between images and the functional. An exchange adds and removes nothing, so the pair costs 1.68 eV under any conditions.

### The Se vacancy with the Zn vacancy

The two sites are 2.55 Å apart in the perfect crystal. VASP printed this energy after each step of the relaxation, in eV, and then these last iterations.

```
   1 F= -.70791693E+03 E0= -.70791693E+03  d E =-.706699E-22
   1 F= -.70875040E+03 E0= -.70875040E+03  d E =-.708750E+03
   2 F= -.70906545E+03 E0= -.70906545E+03  d E =-.709065E+03
   3 F= -.70914444E+03 E0= -.70914444E+03  d E =-.709144E+03
   4 F= -.70917659E+03 E0= -.70917659E+03  d E =-.709177E+03
   5 F= -.70919848E+03 E0= -.70919848E+03  d E =-.709198E+03
   6 F= -.70921492E+03 E0= -.70921492E+03  d E =-.709215E+03
   7 F= -.70921948E+03 E0= -.70921948E+03  d E =-.709219E+03
   8 F= -.70922160E+03 E0= -.70922160E+03  d E =-.709222E+03
   9 F= -.70922325E+03 E0= -.70922325E+03  d E =-.709223E+03
  10 F= -.70922375E+03 E0= -.70922375E+03  d E =-.709224E+03
   1 F= -.70922406E+03 E0= -.70922406E+03  d E =-.435611E-11

       N       E                     dE             d eps       ncg     rms          rms(c)
DAV:   1    -0.709232965835E+03   -0.70923E+03   -0.17765E+00   632   0.293E+00    0.872E-01
DAV:   2    -0.709226061285E+03    0.69046E-02   -0.63361E-02   620   0.129E+00    0.398E-01
DAV:   3    -0.709223597121E+03    0.24642E-02   -0.15294E-02   632   0.408E-01    0.195E-01
DAV:   4    -0.709223881485E+03   -0.28436E-03   -0.74393E-03   656   0.423E-01    0.936E-02
DAV:   5    -0.709224060493E+03   -0.17901E-03   -0.16325E-03   600   0.163E-01    0.702E-02
DAV:   6    -0.709224063646E+03   -0.31536E-05   -0.18130E-04   344   0.771E-02
   1 F= -.70922406E+03 E0= -.70922406E+03  d E =-.435611E-11

  free  energy   TOTEN  =      -709.2240636462 eV
  energy  without entropy=     -709.2240636462  energy(sigma->0) =     -709.22406365
```

With the other k-point the same atoms gave this.

```
   1 F= -.70934864E+03 E0= -.70934864E+03  d E =-.414612E-32
```

Among the native defects, the two relaxed states gave these values.

| State | E_defect − E_perfect (eV) | Far atoms' constant (V) | E_corr (eV) | E_f against the pure elements, at E_F = 0 (eV) |
|---|---|---|---|---|
| Se vacancy at +2 | 12.444 | 0.107 | 0.291 | 3.04 |
| Zn vacancy at −2 | 14.619 | 0.126 | 0.756 | 2.36 |

The pair's cell lies −709.2241 − (−735.6855) = 26.461 eV from the perfect one, and its largest force ended at 0.025 eV/Å. The relaxation and the second sampling of k took 16 min of wall time on 16 CPU cores. Far apart the two are cheapest at charges +2 and −2, where they cost (12.444) + (0.291) + (14.619) + (0.756) = 28.110 eV, counting each one's difference and its correction. Two such point charges attract by 1.685 eV among their images and by 1.635 eV alone, so +0.050 eV is added to the pair's cell. Their binding energy is 28.110 − (26.511) = 1.60 ± 0.23 eV, where a positive value means that they attract. The error bar covers the k-points, the corrections and the three relaxations, and leaves out strain between images and the functional. With the removed atoms returned to their reservoirs, the pair costs 2.15 eV when Se-rich and 1.99 eV when Se-poor.

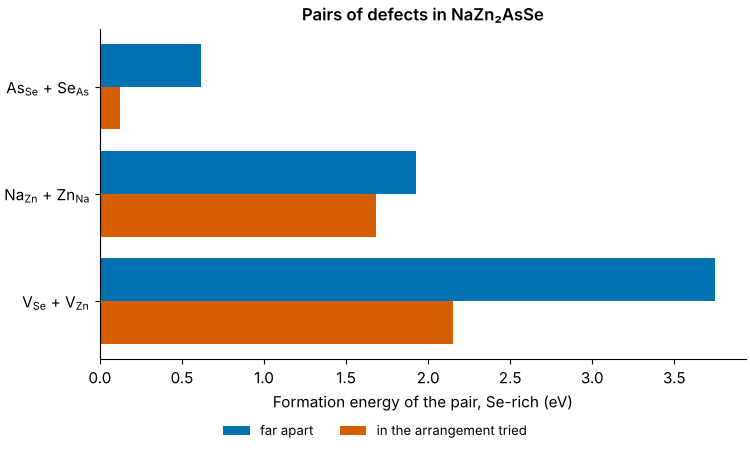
Each neutral pair's formation energy with its two defects far apart, and with the second on the nearest site of its kind to the first one's chosen site, which needn't be the closest pair in the crystal. The difference is their binding energy. A subscript is the site. The condition matters only to a pair of vacancies.

One arrangement of each pair was tried: the first defect on its chosen site, and the second on the nearest to that, which needn't be its own best. Another may bind more strongly.

## Optical transitions of the defects in polymorph F1 of NaZn₂AsSe

Light moves an electron faster than the atoms can follow. So a defect absorbs at its level's distance from a band plus the energy by which its new charge then relaxes, and emits at that distance less the relaxation of its old one. Each of those relaxation energies needs one charge calculated with the atoms where the other charge had left them.

The supercell of 70 atoms, the settings of VASP's r²SCAN+rVV10, the formation energy and the crystal's chemical potentials are those of the native point defects. There the perfect cell's energy was −735.6855 eV, and HSE06's band edges gave E_v = 2.231 eV and a gap of 1.30 eV.

In such a cell the atoms screen the old charge q′, and only the electrons screen the new one, q. A unit charge's images cost 0.2238 eV with the electronic permittivity (as DFT gave it for the dielectric response, with principal values of 5.87, 8.08 and 8.08) and 0.1260 eV with the static one, so the relaxed atoms hold a charge p = −q′(1 − 0.1260/0.2238). After Gake, Kumagai, Freysoldt and Oba, the correction is then the old charge's own, less 0.2238(q′ + p)², plus 0.2238(q + p)², less (q + p)C + (q − q′)C′. C is the constant by which the sudden change of potential at the far atoms differs from a point charge's, and C′ is the old charge's such constant, from its table. That point charge is put on the atom with the largest share of the orbital, if that is over a quarter, and otherwise on the defect. A transition's error bar has those two constants' scatter and the two states' change with k. Levels in the gap were taken with common defects first. The list needn't be complete, and some of its defects may be rare.

### The Zn interstitial (+2/+1)

Among the native defects, the two relaxed states gave these values.

| State | E_defect − E_perfect (eV) | Far atoms' constant (V) | E_corr (eV) | E_f against the pure elements, at E_F = 0 (eV) |
|---|---|---|---|---|
| Zn interstitial at +2 | −13.010 | −0.007 | 0.519 | 0.53 |
| Zn interstitial at +1 | −9.268 | −0.049 | 0.175 | 1.70 |

At charge +2, with the atoms of charge +1, VASP ended with these iterations and levels, in eV.

```
       N       E                     dE             d eps       ncg     rms          rms(c)
...
DAV:   3    -0.748510363330E+03   -0.20046E-01   -0.32448E-01   680   0.313E+00    0.152E+00
DAV:   4    -0.748505683247E+03    0.46801E-02   -0.11461E-01   720   0.192E+00    0.576E-01
DAV:   5    -0.748507371698E+03   -0.16885E-02   -0.24549E-02   616   0.707E-01    0.218E-01
DAV:   6    -0.748506673833E+03    0.69786E-03   -0.51745E-03   720   0.352E-01    0.125E-01
DAV:   7    -0.748506530665E+03    0.14317E-03   -0.15828E-03   648   0.231E-01    0.428E-02
DAV:   8    -0.748506494831E+03    0.35834E-04   -0.33683E-04   400   0.981E-02
   1 F= -.74850649E+03 E0= -.74850649E+03  d E =-.176625E-32

  free  energy   TOTEN  =      -748.5064948314 eV
  energy  without entropy=     -748.5064948314  energy(sigma->0) =     -748.50649483

 k-point     1 :       0.1880   -0.1470   -0.3330
  band No.  band energies     occupation
    294       1.3473      2.00000
    295       1.3845      2.00000
    296       1.5537      2.00000
    297       1.7324      2.00000
    298       2.0655      2.00000
    299       2.3761      2.00000
    300       3.5399      0.00000
    301       4.2824      0.00000
    302       4.4181      0.00000
    303       4.4482      0.00000
    304       4.5463      0.00000
    305       4.6701      0.00000
```

This single point took 3 min of wall time on 16 CPU cores. Its potentials at the atoms were these, and are compared with those of the old charge's relaxed cell. Its atoms are Na 1 to 14, Zn 15 to 43, As 44 to 57 and Se 58 to 71.

```
       1 -51.7838       2 -51.9346       3 -51.8971       4 -51.9163       5 -51.8838
       6 -51.9264       7 -51.7001       8 -51.9262       9 -51.7650      10 -51.9372
      11 -51.7709      12 -51.9367      13 -51.8879      14 -51.9282      15 -42.3370
      16 -42.0304      17 -42.3086      18 -42.4149      19 -42.3444      20 -42.1474
      21 -42.3002      22 -42.7170      23 -42.3194      24 -42.0163      25 -42.2910
      26 -42.4129      27 -42.3492      28 -42.0275      29 -42.3032      30 -42.4101
      31 -42.3313      32 -42.0409      33 -42.2819      34 -42.4080      35 -42.3249
      36 -42.1535      37 -42.2889      38 -42.7231      39 -42.7472      40 -42.1600
      41 -42.8489      42 -42.7223      43 -43.0989      44 -55.4862      45 -55.6810
      46 -55.4917      47 -56.1374      48 -55.4864      49 -55.6835      50 -55.4776
      51 -55.6780      52 -55.4962      53 -55.7044      54 -55.5012      55 -56.1522
      56 -56.1698      57 -56.1561      58 -59.9237      59 -60.0906      60 -60.0758
      61 -60.0984      62 -59.9235      63 -60.0963      64 -59.9333      65 -60.0970
      66 -59.9143      67 -60.0816      68 -60.0831      69 -60.0876      70 -60.0805
      71 -60.3093
```

Here p = −0.437, and C = 0.083 V with a scatter of 0.095 V, so the correction is 0.175 − 0.2238 × (0.563)² + 0.2238 × (1.563)² − (1.563)(0.083) − (+1)(−0.049) = +0.570 eV. Charge +2 then relaxes by (−748.5065 + (0.570)) − (−748.6951 + (0.519)) = 0.24 eV.

At charge +1, with the atoms of charge +2, VASP ended with these iterations and levels, in eV.

```
       N       E                     dE             d eps       ncg     rms          rms(c)
...
DAV:  11    -0.744795943480E+03    0.19832E-01   -0.30641E-01  1392   0.397E+00    0.879E-01
DAV:  12    -0.744798285296E+03   -0.23418E-02   -0.15726E-01  1504   0.134E+00    0.520E-01
DAV:  13    -0.744795472116E+03    0.28132E-02   -0.43772E-02  1472   0.979E-01    0.177E-01
DAV:  14    -0.744796755124E+03   -0.12830E-02   -0.97386E-03  1232   0.370E-01    0.144E-01
DAV:  15    -0.744796875326E+03   -0.12020E-03   -0.15836E-03  1176   0.250E-01    0.101E-01
DAV:  16    -0.744796783932E+03    0.91394E-04   -0.38187E-04   856   0.136E-01
   1 F= -.74479678E+03 E0= -.74479678E+03  d E =-.119743E-15  mag=     1.0000

  free  energy   TOTEN  =      -744.7967839324 eV
  energy  without entropy=     -744.7967839324  energy(sigma->0) =     -744.79678393

 spin component 1
 k-point     1 :       0.1880   -0.1470   -0.3330
  band No.  band energies     occupation
    295       1.3640      1.00000
    296       1.5228      1.00000
    297       1.7045      1.00000
    298       2.0770      1.00000
    299       2.3395      1.00000
    300       3.9083      1.00000
    301       4.2567      0.00000
    302       4.3926      0.00000
    303       4.4641      0.00000
    304       4.5744      0.00000
    305       4.6335      0.00000
    306       4.7601      0.00000
 spin component 2
 k-point     1 :       0.1880   -0.1470   -0.3330
  band No.  band energies     occupation
    294       1.3186      1.00000
    295       1.3718      1.00000
    296       1.5291      1.00000
    297       1.7150      1.00000
    298       2.0858      1.00000
    299       2.3465      1.00000
    300       4.1464      0.00000
    301       4.3049      0.00000
    302       4.4208      0.00000
    303       4.5097      0.00000
    304       4.6076      0.00000
    305       4.6535      0.00000
```

This single point took 4 min of wall time on 16 CPU cores. Its potentials at the atoms were these, and are compared with those of the old charge's relaxed cell. Its atoms are Na 1 to 14, Zn 15 to 43, As 44 to 57 and Se 58 to 71.

```
       1 -51.8603       2 -52.0132       3 -51.8060       4 -52.0207       5 -51.7988
       6 -52.0209       7 -51.7846       8 -52.0085       9 -51.8473      10 -51.9951
      11 -51.8523      12 -52.0173      13 -51.8054      14 -52.0140      15 -42.4232
      16 -42.1676      17 -42.2909      18 -42.4456      19 -42.4172      20 -42.0973
      21 -42.2849      22 -42.5757      23 -42.4134      24 -42.1626      25 -42.2696
      26 -42.4373      27 -42.4203      28 -42.1638      29 -42.2864      30 -42.4335
      31 -42.4106      32 -42.1597      33 -42.2726      34 -42.4420      35 -42.3985
      36 -42.0963      37 -42.2800      38 -42.5727      39 -42.2005      40 -42.0986
      41 -42.7185      42 -42.5734      43 -42.3815      44 -55.5792      45 -55.7193
      46 -55.5746      47 -55.9754      48 -55.5887      49 -55.7142      50 -55.5749
      51 -55.7140      52 -55.5906      53 -55.7197      54 -55.5894      55 -55.9872
      56 -55.7206      57 -55.9922      58 -60.0459      59 -60.0613      60 -59.9601
      61 -60.0517      62 -60.0527      63 -60.0538      64 -60.0465      65 -60.0520
      66 -60.0208      67 -60.0656      68 -59.9554      69 -60.0731      70 -59.9505
      71 -60.3901
```

Here p = −0.874, and C = −0.097 V with a scatter of 0.098 V, so the correction is 0.519 − 0.2238 × (1.126)² + 0.2238 × (0.126)² − (0.126)(−0.097) − (−1)(−0.007) = +0.243 eV. Charge +1 then relaxes by (−744.7968 + (0.243)) − (−744.9534 + (0.175)) = 0.22 eV.

The level is the difference of the two formation energies, 1.70 − (0.53) = 1.17 eV above the valence band. Between the two relaxed structures the atoms move by ΔQ = √(Σ m Δr²) = 2.91 amu^½ Å, and the furthest by 0.15 Å. ΔQ counts only the supercell's atoms, so the frequency takes the relaxation energies E′ before any correction, 0.189 eV at charge +2 and 0.157 eV at +1. Taking that one coordinate as harmonic, ħω = ħ√(2E′)/ΔQ is then 13.6 and 12.4 meV. The Huang–Rhys factors, the corrected energies over those, are 17.6 and 18.1. An emission band's width is √(8 ln 2) S_g ħω_g √(coth(ħω_e/2kT)/S_e), where g is the state that it ends in and e the one that it starts from.

| The carrier comes from or goes to the | Zero-phonon line (eV) | Absorption (eV) | Emission (eV) | Width at 300 K (eV) |
|---|---|---|---|---|
| conduction band | 1.30 − 1.17 = 0.13 | 0.13 + 0.24 = 0.37 ± 0.16 | 0.13 − 0.22 = −0.10 ± 0.09 (so no light) |  |
| valence band | 1.17 | 1.17 + 0.22 = 1.39 ± 0.09 | 1.17 − 0.24 = 0.93 ± 0.16 | 0.27 |

### The Zn interstitial (+1/0)

Among the native defects, the two relaxed states gave these values.

| State | E_defect − E_perfect (eV) | Far atoms' constant (V) | E_corr (eV) | E_f against the pure elements, at E_F = 0 (eV) |
|---|---|---|---|---|
| Zn interstitial at +1 | −9.268 | −0.049 | 0.175 | 1.70 |
| Zn interstitial at 0 | −5.590 | 0.000 | 0.000 | 2.97 |

At charge +1, with the atoms of charge 0, VASP ended with these iterations and levels, in eV.

```
       N       E                     dE             d eps       ncg     rms          rms(c)
...
DAV:  12    -0.744625945014E+03   -0.41202E-02   -0.13753E-01  1480   0.115E+00    0.561E-01
DAV:  13    -0.744621616804E+03    0.43282E-02   -0.34780E-02  1432   0.938E-01    0.265E-01
DAV:  14    -0.744622807547E+03   -0.11907E-02   -0.97044E-03  1520   0.484E-01    0.151E-01
DAV:  15    -0.744623045906E+03   -0.23836E-03   -0.52637E-03  1280   0.299E-01    0.109E-01
DAV:  16    -0.744622824846E+03    0.22106E-03   -0.96940E-04  1144   0.165E-01    0.569E-02
DAV:  17    -0.744622691157E+03    0.13369E-03   -0.57301E-04  1000   0.123E-01
   1 F= -.74462269E+03 E0= -.74462269E+03  d E =-.935428E-21  mag=     1.0000

  free  energy   TOTEN  =      -744.6226911570 eV
  energy  without entropy=     -744.6226911570  energy(sigma->0) =     -744.62269116

 spin component 1
 k-point     1 :       0.1880   -0.1470   -0.3330
  band No.  band energies     occupation
    295       1.3833      1.00000
    296       1.4952      1.00000
    297       1.7004      1.00000
    298       2.1020      1.00000
    299       2.3166      1.00000
    300       2.8974      1.00000
    301       4.2680      0.00000
    302       4.3385      0.00000
    303       4.4169      0.00000
    304       4.4633      0.00000
    305       4.6432      0.00000
    306       4.6958      0.00000
 spin component 2
 k-point     1 :       0.1880   -0.1470   -0.3330
  band No.  band energies     occupation
    294       1.3138      1.00000
    295       1.3946      1.00000
    296       1.5028      1.00000
    297       1.7112      1.00000
    298       2.1139      1.00000
    299       2.3242      1.00000
    300       3.3346      0.00000
    301       4.2932      0.00000
    302       4.4025      0.00000
    303       4.4348      0.00000
    304       4.5410      0.00000
    305       4.6555      0.00000
```

This single point took 4 min of wall time on 16 CPU cores. Its potentials at the atoms were these, and are compared with those of the old charge's relaxed cell. Its atoms are Na 1 to 14, Zn 15 to 43, As 44 to 57 and Se 58 to 71.

```
       1 -51.8741       2 -51.8914       3 -51.9208       4 -51.9650       5 -51.9249
       6 -51.9661       7 -51.8287       8 -51.9508       9 -51.8750      10 -51.9066
      11 -51.8641      12 -51.8868      13 -51.9308      14 -51.9672      15 -42.3970
      16 -42.1148      17 -42.3028      18 -42.4651      19 -42.3961      20 -42.1669
      21 -42.2968      22 -42.6247      23 -42.3642      24 -42.0998      25 -42.2777
      26 -42.4591      27 -42.4028      28 -42.1071      29 -42.2999      30 -42.4699
      31 -42.3780      32 -42.1284      33 -42.2730      34 -42.4637      35 -42.3772
      36 -42.1615      37 -42.2765      38 -42.6323      39 -42.3950      40 -42.1658
      41 -42.5716      42 -42.6261      43 -42.4564      44 -55.5691      45 -55.7058
      46 -55.5770      47 -55.9803      48 -55.5754      49 -55.7053      50 -55.5625
      51 -55.7018      52 -55.5737      53 -55.7088      54 -55.5847      55 -55.9988
      56 -55.8151      57 -56.0050      58 -59.9591      59 -60.0934      60 -59.9735
      61 -60.1093      62 -59.9503      63 -60.0951      64 -59.9630      65 -60.1012
      66 -59.9215      67 -60.0982      68 -59.9838      69 -60.0996      70 -59.9874
      71 -60.1647
```

Here p = 0.000, and C = 0.077 V with a scatter of 0.093 V, so the correction is 0.000 − 0.2238 × (0.000)² + 0.2238 × (1.000)² − (1.000)(0.077) − (+1)(0.000) = +0.147 eV. Charge +1 then relaxes by (−744.6227 + (0.147)) − (−744.9534 + (0.175)) = 0.30 eV.

At charge 0, with the atoms of charge +1, VASP ended with these iterations and levels, in eV.

```
       N       E                     dE             d eps       ncg     rms          rms(c)
...
DAV:   3    -0.741051581766E+03   -0.29289E-01   -0.67383E-01   688   0.531E+00    0.157E+00
DAV:   4    -0.741047626172E+03    0.39556E-02   -0.10723E-01   688   0.309E+00    0.876E-01
DAV:   5    -0.741049301368E+03   -0.16752E-02   -0.51023E-02   784   0.120E+00    0.269E-01
DAV:   6    -0.741048969478E+03    0.33189E-03   -0.27089E-02   736   0.133E+00    0.161E-01
DAV:   7    -0.741048998971E+03   -0.29493E-04   -0.33527E-03   656   0.280E-01    0.528E-02
DAV:   8    -0.741048920599E+03    0.78373E-04   -0.52769E-04   496   0.118E-01
   1 F= -.74104892E+03 E0= -.74104892E+03  d E =-.310730E-26

  free  energy   TOTEN  =      -741.0489205986 eV
  energy  without entropy=     -741.0489205986  energy(sigma->0) =     -741.04892060

 k-point     1 :       0.1880   -0.1470   -0.3330
  band No.  band energies     occupation
    295       1.3533      2.00000
    296       1.4825      2.00000
    297       1.6776      2.00000
    298       2.0934      2.00000
    299       2.3049      2.00000
    300       3.8959      2.00000
    301       4.2911      0.00000
    302       4.4154      0.00000
    303       4.4699      0.00000
    304       4.5837      0.00000
    305       4.6317      0.00000
    306       4.7728      0.00000
```

This single point took 2 min of wall time on 16 CPU cores. Its potentials at the atoms were these, and are compared with those of the old charge's relaxed cell. Its atoms are Na 1 to 14, Zn 15 to 43, As 44 to 57 and Se 58 to 71.

```
       1 -51.9719       2 -51.9691       3 -51.8279       4 -52.0294       5 -51.8245
       6 -52.0386       7 -51.9174       8 -51.9691       9 -51.9543      10 -51.9457
      11 -51.9539      12 -51.9753      13 -51.8396      14 -52.0260      15 -42.4699
      16 -42.2314      17 -42.3082      18 -42.4539      19 -42.4699      20 -42.1458
      21 -42.3061      22 -42.4520      23 -42.4582      24 -42.2195      25 -42.2950
      26 -42.4503      27 -42.4629      28 -42.2347      29 -42.3080      30 -42.4526
      31 -42.4621      32 -42.2381      33 -42.3010      34 -42.4720      35 -42.4401
      36 -42.1400      37 -42.3025      38 -42.4378      39 -41.8919      40 -42.1488
      41 -42.5204      42 -42.4341      43 -41.8348      44 -55.6455      45 -55.7454
      46 -55.6505      47 -55.8882      48 -55.6494      49 -55.7447      50 -55.6369
      51 -55.7507      52 -55.6618      53 -55.7633      54 -55.6555      55 -55.9005
      56 -55.5742      57 -55.9048      58 -60.0654      59 -60.0093      60 -59.9095
      61 -60.0120      62 -60.0681      63 -60.0231      64 -60.0643      65 -60.0055
      66 -60.0360      67 -60.0214      68 -59.8980      69 -60.0251      70 -59.8749
      71 -60.2420
```

Here p = −0.437, and C = −0.102 V with a scatter of 0.098 V, so the correction is 0.175 − 0.2238 × (0.563)² + 0.2238 × (−0.437)² − (−0.437)(−0.102) − (−1)(−0.049) = +0.053 eV. Charge 0 then relaxes by (−741.0489 + (0.053)) − (−741.2753 + (0.000)) = 0.28 eV.

The level is the difference of the two formation energies, 2.97 − (1.70) = 1.27 eV above the valence band. Between the two relaxed structures the atoms move by ΔQ = √(Σ m Δr²) = 5.88 amu^½ Å, and the furthest by 0.44 Å. ΔQ counts only the supercell's atoms, so the frequency takes the relaxation energies E′ before any correction, 0.331 eV at charge +1 and 0.226 eV at 0. Taking that one coordinate as harmonic, ħω = ħ√(2E′)/ΔQ is then 8.9 and 7.4 meV. The Huang–Rhys factors, the corrected energies over those, are 33.9 and 37.8. An emission band's width is √(8 ln 2) S_g ħω_g √(coth(ħω_e/2kT)/S_e), where g is the state that it ends in and e the one that it starts from.

| The carrier comes from or goes to the | Zero-phonon line (eV) | Absorption (eV) | Emission (eV) | Width at 300 K (eV) |
|---|---|---|---|---|
| conduction band | 1.30 − 1.27 = 0.02 | 0.02 + 0.30 = 0.33 ± 0.10 | 0.02 − 0.28 = −0.26 ± 0.07 (so no light) |  |
| valence band | 1.27 | 1.27 + 0.28 = 1.55 ± 0.07 | 1.27 − 0.30 = 0.97 ± 0.10 | 0.31 |

### The Zn-on-Na antisite (+1/0)

Among the native defects, the two relaxed states gave these values.

| State | E_defect − E_perfect (eV) | Far atoms' constant (V) | E_corr (eV) | E_f against the pure elements, at E_F = 0 (eV) |
|---|---|---|---|---|
| Zn-on-Na antisite at +1 | −5.474 | 0.052 | 0.074 | 2.11 |
| Zn-on-Na antisite at 0 | −2.463 | 0.000 | 0.000 | 2.82 |

At charge +1, with the atoms of charge 0, VASP ended with these iterations and levels, in eV.

```
       N       E                     dE             d eps       ncg     rms          rms(c)
...
DAV:   3    -0.740989380701E+03   -0.29659E-01   -0.10793E+00   688   0.759E+00    0.172E+00
DAV:   4    -0.741004572567E+03   -0.15192E-01   -0.29324E-01   664   0.346E+00    0.978E-01
DAV:   5    -0.741008005393E+03   -0.34328E-02   -0.12049E-01   808   0.187E+00    0.486E-01
DAV:   6    -0.741005071564E+03    0.29338E-02   -0.54251E-02   656   0.133E+00    0.207E-01
DAV:   7    -0.741005030427E+03    0.41138E-04   -0.69725E-03   672   0.477E-01    0.131E-01
DAV:   8    -0.741005081613E+03   -0.51187E-04   -0.11509E-03   592   0.196E-01
   1 F= -.74100508E+03 E0= -.74100508E+03  d E =-.485891E-11

  free  energy   TOTEN  =      -741.0050816134 eV
  energy  without entropy=     -741.0050816134  energy(sigma->0) =     -741.00508161

 k-point     1 :       0.1880   -0.1470   -0.3330
  band No.  band energies     occupation
    291       1.2318      2.00000
    292       1.2838      2.00000
    293       1.3632      2.00000
    294       1.5951      2.00000
    295       2.0338      2.00000
    296       2.1887      2.00000
    297       2.8467      0.00000
    298       4.2530      0.00000
    299       4.4024      0.00000
    300       4.4916      0.00000
    301       4.6028      0.00000
    302       4.6235      0.00000
```

This single point took 5 min of wall time on 16 CPU cores. Its potentials at the atoms were these, and are compared with those of the old charge's relaxed cell. Its atoms are Na 1 to 13, Zn 14 to 42, As 43 to 56 and Se 57 to 70.

```
       1 -51.9030       2 -52.0610       3 -51.8902       4 -52.0564       5 -51.8889
       6 -52.0563       7 -51.8896       8 -52.0612       9 -51.8865      10 -52.0529
      11 -51.8962      12 -52.0600      13 -52.0314      14 -42.4414      15 -42.2454
      16 -42.3582      17 -42.4513      18 -42.4389      19 -42.3429      20 -42.3443
      21 -42.4405      22 -42.4516      23 -42.3579      24 -42.2459      25 -42.4464
      26 -42.5730      27 -42.3423      28 -42.3545      29 -42.5756      30 -42.5744
      31 -42.3579      32 -42.3554      33 -42.4484      34 -42.4464      35 -42.3543
      36 -42.3595      37 -42.5822      38 -43.0469      39 -42.5686      40 -42.3579
      41 -42.3423      42 -42.5795      43 -55.7352      44 -55.7358      45 -55.7207
      46 -55.7215      47 -55.7378      48 -55.7347      49 -55.9606      50 -55.9547
      51 -55.9694      52 -55.7401      53 -55.7388      54 -55.9688      55 -55.9571
      56 -55.9645      57 -60.0050      58 -60.0997      59 -60.0947      60 -60.1069
      61 -60.0945      62 -60.0032      63 -60.0540      64 -60.0711      65 -60.0938
      66 -60.0582      67 -60.0557      68 -60.1007      69 -60.0665      70 -60.0567
```

Here p = 0.000, and C = 0.072 V with a scatter of 0.053 V, so the correction is 0.000 − 0.2238 × (0.000)² + 0.2238 × (1.000)² − (1.000)(0.072) − (+1)(0.000) = +0.152 eV. Charge +1 then relaxes by (−741.0051 + (0.152)) − (−741.1599 + (0.074)) = 0.23 eV.

At charge 0, with the atoms of charge +1, VASP ended with these iterations and levels, in eV.

```
       N       E                     dE             d eps       ncg     rms          rms(c)
...
DAV:  11    -0.738006363704E+03    0.19574E-01   -0.26099E-01  1360   0.355E+00    0.810E-01
DAV:  12    -0.738008471704E+03   -0.21080E-02   -0.12822E-01  1464   0.118E+00    0.475E-01
DAV:  13    -0.738006035521E+03    0.24362E-02   -0.35038E-02  1464   0.849E-01    0.171E-01
DAV:  14    -0.738006870030E+03   -0.83451E-03   -0.65608E-03  1272   0.295E-01    0.129E-01
DAV:  15    -0.738007064053E+03   -0.19402E-03   -0.17108E-03  1208   0.236E-01    0.905E-02
DAV:  16    -0.738007002470E+03    0.61584E-04   -0.35712E-04   792   0.168E-01
   1 F= -.73800700E+03 E0= -.73800700E+03  d E =-.113918E-26  mag=     1.0000

  free  energy   TOTEN  =      -738.0070024696 eV
  energy  without entropy=     -738.0070024696  energy(sigma->0) =     -738.00700247

 spin component 1
 k-point     1 :       0.1880   -0.1470   -0.3330
  band No.  band energies     occupation
    292       1.3649      1.00000
    293       1.4690      1.00000
    294       1.6438      1.00000
    295       2.1104      1.00000
    296       2.2738      1.00000
    297       3.1899      1.00000
    298       4.1645      0.00000
    299       4.3193      0.00000
    300       4.4358      0.00000
    301       4.5636      0.00000
    302       4.5898      0.00000
    303       4.6858      0.00000
 spin component 2
 k-point     1 :       0.1880   -0.1470   -0.3330
  band No.  band energies     occupation
    291       1.2892      1.00000
    292       1.3795      1.00000
    293       1.4836      1.00000
    294       1.6580      1.00000
    295       2.1247      1.00000
    296       2.2875      1.00000
    297       3.5715      0.00000
    298       4.1790      0.00000
    299       4.3281      0.00000
    300       4.4457      0.00000
    301       4.5742      0.00000
    302       4.6049      0.00000
```

This single point took 4 min of wall time on 16 CPU cores. Its potentials at the atoms were these, and are compared with those of the old charge's relaxed cell. Its atoms are Na 1 to 13, Zn 14 to 42, As 43 to 56 and Se 57 to 70.

```
       1 -51.8533       2 -52.2337       3 -51.8591       4 -52.2272       5 -51.8530
       6 -52.2365       7 -51.8543       8 -52.2323       9 -51.8585      10 -52.2229
      11 -51.8475      12 -52.2350      13 -52.2600      14 -42.5593      15 -42.3032
      16 -42.2401      17 -42.5113      18 -42.5600      19 -42.2372      20 -42.2386
      21 -42.5635      22 -42.5076      23 -42.2382      24 -42.3055      25 -42.5623
      26 -42.5311      27 -42.2409      28 -42.2608      29 -42.5425      30 -42.5291
      31 -42.2415      32 -42.2523      33 -42.5583      34 -42.5548      35 -42.2503
      36 -42.2443      37 -42.5397      38 -41.8175      39 -42.5398      40 -42.2606
      41 -42.2399      42 -42.5354      43 -55.7338      44 -55.7164      45 -55.7338
      46 -55.7298      47 -55.7124      48 -55.7339      49 -55.7267      50 -55.7309
      51 -55.7269      52 -55.7381      53 -55.7315      54 -55.7292      55 -55.7298
      56 -55.7279      57 -60.1704      58 -60.0983      59 -60.1070      60 -60.1161
      61 -60.0966      62 -60.1734      63 -60.1752      64 -60.1897      65 -60.0940
      66 -60.1864      67 -60.1841      68 -60.0970      69 -60.1833      70 -60.1855
```

Here p = −0.437, and C = −0.073 V with a scatter of 0.053 V, so the correction is 0.074 − 0.2238 × (0.563)² + 0.2238 × (−0.437)² − (−0.437)(−0.073) − (−1)(0.052) = +0.066 eV. Charge 0 then relaxes by (−738.0070 + (0.066)) − (−738.1484 + (0.000)) = 0.21 eV.

The level is the difference of the two formation energies, 2.82 − (2.11) = 0.71 eV above the valence band. Between the two relaxed structures the atoms move by ΔQ = √(Σ m Δr²) = 3.35 amu^½ Å, and the furthest by 0.09 Å. ΔQ counts only the supercell's atoms, so the frequency takes the relaxation energies E′ before any correction, 0.155 eV at charge +1 and 0.141 eV at 0. Taking that one coordinate as harmonic, ħω = ħ√(2E′)/ΔQ is then 10.7 and 10.3 meV. The Huang–Rhys factors, the corrected energies over those, are 21.6 and 20.2. An emission band's width is √(8 ln 2) S_g ħω_g √(coth(ħω_e/2kT)/S_e), where g is the state that it ends in and e the one that it starts from.

| The carrier comes from or goes to the | Zero-phonon line (eV) | Absorption (eV) | Emission (eV) | Width at 300 K (eV) |
|---|---|---|---|---|
| conduction band | 1.30 − 0.71 = 0.59 | 0.59 + 0.23 = 0.82 ± 0.06 | 0.59 − 0.21 = 0.38 ± 0.06 | 0.23 |
| valence band | 0.71 | 0.71 + 0.21 = 0.91 ± 0.06 | 0.71 − 0.23 = 0.47 ± 0.06 | 0.27 |

### The Zn-on-Na antisite (0/−1)

Among the native defects, the two relaxed states gave these values.

| State | E_defect − E_perfect (eV) | Far atoms' constant (V) | E_corr (eV) | E_f against the pure elements, at E_F = 0 (eV) |
|---|---|---|---|---|
| Zn-on-Na antisite at 0 | −2.463 | 0.000 | 0.000 | 2.82 |
| Zn-on-Na antisite at −1 | 0.702 | −0.034 | 0.092 | 3.85 |

At charge 0, with the atoms of charge −1, VASP ended with these iterations and levels, in eV.

```
       N       E                     dE             d eps       ncg     rms          rms(c)
...
DAV:  13    -0.738014233050E+03    0.86957E-03   -0.42304E-02  1448   0.847E-01    0.289E-01
DAV:  14    -0.738014131429E+03    0.10162E-03   -0.98369E-03  1424   0.839E-01    0.119E-01
DAV:  15    -0.738014564181E+03   -0.43275E-03   -0.57225E-03  1320   0.268E-01    0.119E-01
DAV:  16    -0.738014317759E+03    0.24642E-03   -0.67805E-04  1168   0.146E-01    0.701E-02
DAV:  17    -0.738014166630E+03    0.15113E-03   -0.53088E-04   920   0.130E-01    0.287E-02
DAV:  18    -0.738014240214E+03   -0.73583E-04   -0.17517E-04   688   0.924E-02
   1 F= -.73801424E+03 E0= -.73801424E+03  d E =-.279587E-16  mag=     1.0000

  free  energy   TOTEN  =      -738.01424021 eV
  energy  without entropy=     -738.01424021  energy(sigma->0) =     -738.01424021

 spin component 1
 k-point     1 :       0.1880   -0.1470   -0.3330
  band No.  band energies     occupation
    292       1.2752      1.00000
    293       1.3496      1.00000
    294       1.5956      1.00000
    295       2.0387      1.00000
    296       2.1816      1.00000
    297       2.5799      1.00000
    298       4.2296      0.00000
    299       4.3850      0.00000
    300       4.4578      0.00000
    301       4.5461      0.00000
    302       4.6009      0.00000
    303       4.6142      0.00000
 spin component 2
 k-point     1 :       0.1880   -0.1470   -0.3330
  band No.  band energies     occupation
    291       1.2215      1.00000
    292       1.2884      1.00000
    293       1.3597      1.00000
    294       1.6072      1.00000
    295       2.0519      1.00000
    296       2.1940      1.00000
    297       3.0237      0.00000
    298       4.2425      0.00000
    299       4.3951      0.00000
    300       4.4690      0.00000
    301       4.6069      0.00000
    302       4.6115      0.00000
```

This single point took 5 min of wall time on 16 CPU cores. Its potentials at the atoms were these, and are compared with those of the old charge's relaxed cell. Its atoms are Na 1 to 13, Zn 14 to 42, As 43 to 56 and Se 57 to 70.

```
       1 -51.9796       2 -52.0721       3 -51.9760       4 -52.0656       5 -51.9702
       6 -52.0675       7 -51.9668       8 -52.0699       9 -51.9757      10 -52.0629
      11 -51.9781      12 -52.0698      13 -52.0567      14 -42.4885      15 -42.2833
      16 -42.3478      17 -42.5186      18 -42.4858      19 -42.3425      20 -42.3459
      21 -42.4882      22 -42.5150      23 -42.3476      24 -42.2839      25 -42.4906
      26 -42.5362      27 -42.3305      28 -42.3408      29 -42.5527      30 -42.5302
      31 -42.3509      32 -42.3396      33 -42.4967      34 -42.4926      35 -42.3384
      36 -42.3553      37 -42.5398      38 -42.2169      39 -42.5466      40 -42.3407
      41 -42.3364      42 -42.5428      43 -55.7447      44 -55.7641      45 -55.7364
      46 -55.7405      47 -55.7640      48 -55.7424      49 -55.8729      50 -55.8863
      51 -55.8604      52 -55.7541      53 -55.7514      54 -55.8666      55 -55.8838
      56 -55.8758      57 -60.0346      58 -60.1049      59 -60.1046      60 -60.1085
      61 -60.0998      62 -60.0376      63 -60.0381      64 -60.0406      65 -60.0896
      66 -60.0390      67 -60.0375      68 -60.1000      69 -60.0391      70 -60.0453
```

Here p = 0.437, and C = 0.073 V with a scatter of 0.058 V, so the correction is 0.092 − 0.2238 × (−0.563)² + 0.2238 × (0.437)² − (0.437)(0.073) − (+1)(−0.034) = +0.066 eV. Charge 0 then relaxes by (−738.0142 + (0.066)) − (−738.1484 + (0.000)) = 0.20 eV.

At charge −1, with the atoms of charge 0, VASP ended with these iterations and levels, in eV.

```
       N       E                     dE             d eps       ncg     rms          rms(c)
...
DAV:   3    -0.734822489114E+03   -0.34731E-01   -0.60472E-01   688   0.647E+00    0.162E+00
DAV:   4    -0.734826754784E+03   -0.42657E-02   -0.16070E-01   672   0.265E+00    0.882E-01
DAV:   5    -0.734829086734E+03   -0.23319E-02   -0.56833E-02   824   0.134E+00    0.308E-01
DAV:   6    -0.734828561521E+03    0.52521E-03   -0.24629E-02   664   0.116E+00    0.118E-01
DAV:   7    -0.734828482688E+03    0.78833E-04   -0.39767E-03   704   0.225E-01    0.720E-02
DAV:   8    -0.734828506484E+03   -0.23796E-04   -0.75135E-04   592   0.200E-01
   1 F= -.73482851E+03 E0= -.73482851E+03  d E =-.386544E-12

  free  energy   TOTEN  =      -734.82850648 eV
  energy  without entropy=     -734.82850648  energy(sigma->0) =     -734.82850648

 k-point     1 :       0.1880   -0.1470   -0.3330
  band No.  band energies     occupation
    292       1.3417      2.00000
    293       1.4292      2.00000
    294       1.6336      2.00000
    295       2.1061      2.00000
    296       2.2572      2.00000
    297       3.3401      2.00000
    298       4.1691      0.00000
    299       4.3267      0.00000
    300       4.4325      0.00000
    301       4.5594      0.00000
    302       4.5839      0.00000
    303       4.6884      0.00000
```

This single point took 4 min of wall time on 16 CPU cores. Its potentials at the atoms were these, and are compared with those of the old charge's relaxed cell. Its atoms are Na 1 to 13, Zn 14 to 42, As 43 to 56 and Se 57 to 70.

```
       1 -51.9488       2 -52.2271       3 -51.9710       4 -52.2164       5 -51.9573
       6 -52.2258       7 -51.9588       8 -52.2304       9 -51.9677      10 -52.2130
      11 -51.9414      12 -52.2272      13 -52.2808      14 -42.5940      15 -42.3374
      16 -42.2586      17 -42.5565      18 -42.5934      19 -42.2580      20 -42.2574
      21 -42.5936      22 -42.5582      23 -42.2614      24 -42.3359      25 -42.5964
      26 -42.4804      27 -42.2310      28 -42.2600      29 -42.4991      30 -42.4875
      31 -42.2731      32 -42.2391      33 -42.5963      34 -42.5963      35 -42.2418
      36 -42.2718      37 -42.4919      38 -40.8784      39 -42.4955      40 -42.2623
      41 -42.2300      42 -42.4807      43 -55.7636      44 -55.7599      45 -55.7566
      46 -55.7558      47 -55.7641      48 -55.7616      49 -55.6888      50 -55.6978
      51 -55.6866      52 -55.7633      53 -55.7640      54 -55.6854      55 -55.6971
      56 -55.6901      57 -60.1761      58 -60.0936      59 -60.0972      60 -60.1082
      61 -60.0909      62 -60.1737      63 -60.1405      64 -60.1654      65 -60.0873
      66 -60.1593      67 -60.1582      68 -60.0915      69 -60.1626      70 -60.1410
```

Here p = 0.000, and C = −0.076 V with a scatter of 0.058 V, so the correction is 0.000 − 0.2238 × (0.000)² + 0.2238 × (−1.000)² − (−1.000)(−0.076) − (−1)(0.000) = +0.148 eV. Charge −1 then relaxes by (−734.8285 + (0.148)) − (−734.9838 + (0.092)) = 0.21 eV.

The level is the difference of the two formation energies, 3.85 − (2.82) = 1.03 eV above the valence band. Between the two relaxed structures the atoms move by ΔQ = √(Σ m Δr²) = 3.91 amu^½ Å, and the furthest by 0.12 Å. ΔQ counts only the supercell's atoms, so the frequency takes the relaxation energies E′ before any correction, 0.134 eV at charge 0 and 0.155 eV at −1. Taking that one coordinate as harmonic, ħω = ħ√(2E′)/ΔQ is then 8.6 and 9.2 meV. The Huang–Rhys factors, the corrected energies over those, are 23.4 and 22.9. An emission band's width is √(8 ln 2) S_g ħω_g √(coth(ħω_e/2kT)/S_e), where g is the state that it ends in and e the one that it starts from.

| The carrier comes from or goes to the | Zero-phonon line (eV) | Absorption (eV) | Emission (eV) | Width at 300 K (eV) |
|---|---|---|---|---|
| conduction band | 1.30 − 1.03 = 0.27 | 0.27 + 0.20 = 0.47 ± 0.05 | 0.27 − 0.21 = 0.06 ± 0.06 | 0.25 |
| valence band | 1.03 | 1.03 + 0.21 = 1.24 ± 0.06 | 1.03 − 0.20 = 0.83 ± 0.05 | 0.23 |

### The As vacancy (+1/0)

Among the native defects, the two relaxed states gave these values.

| State | E_defect − E_perfect (eV) | Far atoms' constant (V) | E_corr (eV) | E_f against the pure elements, at E_F = 0 (eV) |
|---|---|---|---|---|
| As vacancy at +1 | 14.218 | 0.100 | 0.026 | 1.88 |
| As vacancy at 0 | 17.448 | 0.000 | 0.000 | 2.85 |

At charge +1, with the atoms of charge 0, VASP ended with these iterations and levels, in eV.

```
       N       E                     dE             d eps       ncg     rms          rms(c)
...
DAV:   3    -0.721011958440E+03   -0.23257E-01   -0.79335E-01   672   0.755E+00    0.161E+00
DAV:   4    -0.721023109094E+03   -0.11151E-01   -0.23798E-01   640   0.298E+00    0.924E-01
DAV:   5    -0.721025126112E+03   -0.20170E-02   -0.80090E-02   824   0.153E+00    0.376E-01
DAV:   6    -0.721024079629E+03    0.10465E-02   -0.33880E-02   656   0.116E+00    0.162E-01
DAV:   7    -0.721023913765E+03    0.16586E-03   -0.54064E-03   672   0.340E-01    0.904E-02
DAV:   8    -0.721023909705E+03    0.40605E-05   -0.98667E-04   592   0.221E-01
   1 F= -.72102391E+03 E0= -.72102391E+03  d E =-.712801E-27

  free  energy   TOTEN  =      -721.0239097048 eV
  energy  without entropy=     -721.0239097048  energy(sigma->0) =     -721.02390970

 k-point     1 :       0.1880   -0.1470   -0.3330
  band No.  band energies     occupation
    286       1.1977      2.00000
    287       1.2785      2.00000
    288       1.3679      2.00000
    289       1.4444      2.00000
    290       1.5815      2.00000
    291       2.2547      2.00000
    292       2.7016      0.00000
    293       3.6798      0.00000
    294       3.7775      0.00000
    295       4.1575      0.00000
    296       4.3618      0.00000
    297       4.4781      0.00000
```

This single point took 2 min of wall time on 16 CPU cores. Its potentials at the atoms were these, and are compared with those of the old charge's relaxed cell. Its atoms are Na 1 to 14, Zn 15 to 42, As 43 to 55 and Se 56 to 69.

```
       1 -51.9786       2 -52.1661       3 -52.1495       4 -52.1599       5 -52.1548
       6 -52.1707       7 -52.0598       8 -52.1069       9 -52.0071      10 -52.1530
      11 -51.9987      12 -52.1860      13 -52.1991      14 -52.1134      15 -42.6789
      16 -42.6167      17 -42.1937      18 -42.4020      19 -42.7209      20 -42.9971
      21 -42.1777      22 -42.4427      23 -42.7436      24 -42.6902      25 -42.1786
      26 -42.4092      27 -42.7212      28 -42.6266      29 -42.1857      30 -42.4128
      31 -42.7328      32 -42.7615      33 -42.1920      34 -42.4078      35 -42.6761
      36 -42.9251      37 -42.1887      38 -42.4299      39 -43.2643      40 -42.9680
      41 -42.2280      42 -42.4388      43 -56.1809      44 -55.6393      45 -56.1589
      46 -55.6758      47 -56.1766      48 -55.6342      49 -56.2060      50 -55.6386
      51 -56.2079      52 -55.6532      53 -56.1560      54 -55.6791      55 -55.6904
      56 -60.2307      57 -60.0098      58 -60.5503      59 -60.0099      60 -60.2522
      61 -60.0093      62 -60.2455      63 -60.0098      64 -60.2904      65 -60.0194
      66 -60.3893      67 -59.9972      68 -60.3938      69 -60.0316
```

Here p = 0.000, and C = −0.023 V with a scatter of 0.104 V, so the correction is 0.000 − 0.2238 × (0.000)² + 0.2238 × (1.000)² − (1.000)(−0.023) − (+1)(0.000) = +0.247 eV. Charge +1 then relaxes by (−721.0239 + (0.247)) − (−721.4670 + (0.026)) = 0.66 eV.

At charge 0, with the atoms of charge +1, VASP ended with these iterations and levels, in eV.

```
       N       E                     dE             d eps       ncg     rms          rms(c)
...
DAV:  11    -0.717837553410E+03    0.13816E-01   -0.30426E-01  1352   0.373E+00    0.814E-01
DAV:  12    -0.717838743418E+03   -0.11900E-02   -0.11147E-01  1432   0.114E+00    0.471E-01
DAV:  13    -0.717837504791E+03    0.12386E-02   -0.36816E-02  1360   0.704E-01    0.221E-01
DAV:  14    -0.717838325842E+03   -0.82105E-03   -0.66519E-03  1320   0.394E-01    0.130E-01
DAV:  15    -0.717838226630E+03    0.99212E-04   -0.16189E-03  1216   0.193E-01    0.898E-02
DAV:  16    -0.717838275057E+03   -0.48427E-04   -0.59094E-04  1000   0.190E-01
   1 F= -.71783828E+03 E0= -.71783828E+03  d E =-.648564E-17  mag=     1.0000

  free  energy   TOTEN  =      -717.8382750569 eV
  energy  without entropy=     -717.8382750569  energy(sigma->0) =     -717.83827506

 spin component 1
 k-point     1 :       0.1880   -0.1470   -0.3330
  band No.  band energies     occupation
    287       1.2175      1.00000
    288       1.3760      1.00000
    289       1.7709      1.00000
    290       1.8573      1.00000
    291       1.9646      1.00000
    292       3.6987      1.00000
    293       3.9881      0.00000
    294       4.1558      0.00000
    295       4.2163      0.00000
    296       4.3246      0.00000
    297       4.3748      0.00000
    298       4.5342      0.00000
 spin component 2
 k-point     1 :       0.1880   -0.1470   -0.3330
  band No.  band energies     occupation
    286       1.1360      1.00000
    287       1.2469      1.00000
    288       1.4083      1.00000
    289       1.7958      1.00000
    290       1.8929      1.00000
    291       1.9676      1.00000
    292       3.9848      0.00000
    293       4.1015      0.00000
    294       4.1982      0.00000
    295       4.3193      0.00000
    296       4.3637      0.00000
    297       4.4015      0.00000
```

This single point took 3 min of wall time on 16 CPU cores. Its potentials at the atoms were these, and are compared with those of the old charge's relaxed cell. Its atoms are Na 1 to 14, Zn 15 to 42, As 43 to 55 and Se 56 to 69.

```
       1 -52.0562       2 -52.2619       3 -52.0962       4 -52.2780       5 -52.1189
       6 -52.2770       7 -52.0643       8 -52.2909       9 -52.0351      10 -52.2849
      11 -52.0013      12 -52.2750      13 -52.1884      14 -52.2618      15 -42.6060
      16 -42.2820      17 -42.4983      18 -42.7331      19 -42.5646      20 -41.9854
      21 -42.4941      22 -42.7334      23 -42.5868      24 -42.2865      25 -42.4833
      26 -42.7345      27 -42.5814      28 -42.1726      29 -42.5011      30 -42.7362
      31 -42.5640      32 -42.2349      33 -42.4915      34 -42.7376      35 -42.5935
      36 -42.2436      37 -42.4947      38 -42.7511      39 -42.2622      40 -42.2049
      41 -42.5199      42 -42.7570      43 -55.8511      44 -55.9272      45 -55.6878
      46 -55.9487      47 -55.7143      48 -55.9264      49 -55.7493      50 -55.9306
      51 -55.7604      52 -55.9252      53 -55.7985      54 -55.9571      55 -55.9621
      56 -60.2236      57 -60.3139      58 -60.1148      59 -60.3142      60 -60.2446
      61 -60.3100      62 -60.2076      63 -60.3242      64 -60.2359      65 -60.3215
      66 -60.1479      67 -60.3177      68 -60.1205      69 -60.3334
```

Here p = −0.437, and C = 0.015 V with a scatter of 0.092 V, so the correction is 0.026 − 0.2238 × (0.563)² + 0.2238 × (−0.437)² − (−0.437)(0.015) − (−1)(0.100) = +0.104 eV. Charge 0 then relaxes by (−717.8383 + (0.104)) − (−718.2376 + (0.000)) = 0.50 eV.

The level is the difference of the two formation energies, 2.85 − (1.88) = 0.97 eV above the valence band. Between the two relaxed structures the atoms move by ΔQ = √(Σ m Δr²) = 5.52 amu^½ Å, and the furthest by 0.30 Å. ΔQ counts only the supercell's atoms, so the frequency takes the relaxation energies E′ before any correction, 0.443 eV at charge +1 and 0.399 eV at 0. Taking that one coordinate as harmonic, ħω = ħ√(2E′)/ΔQ is then 11.0 and 10.5 meV. The Huang–Rhys factors, the corrected energies over those, are 60.2 and 48.1. An emission band's width is √(8 ln 2) S_g ħω_g √(coth(ħω_e/2kT)/S_e), where g is the state that it ends in and e the one that it starts from.

| The carrier comes from or goes to the | Zero-phonon line (eV) | Absorption (eV) | Emission (eV) | Width at 300 K (eV) |
|---|---|---|---|---|
| conduction band | 1.30 − 0.97 = 0.32 | 0.32 + 0.66 = 0.99 ± 0.23 | 0.32 − 0.50 = −0.18 ± 0.22 (so no light) |  |
| valence band | 0.97 | 0.97 + 0.50 = 1.48 ± 0.22 | 0.97 − 0.66 = 0.31 ± 0.23 | 0.50 |

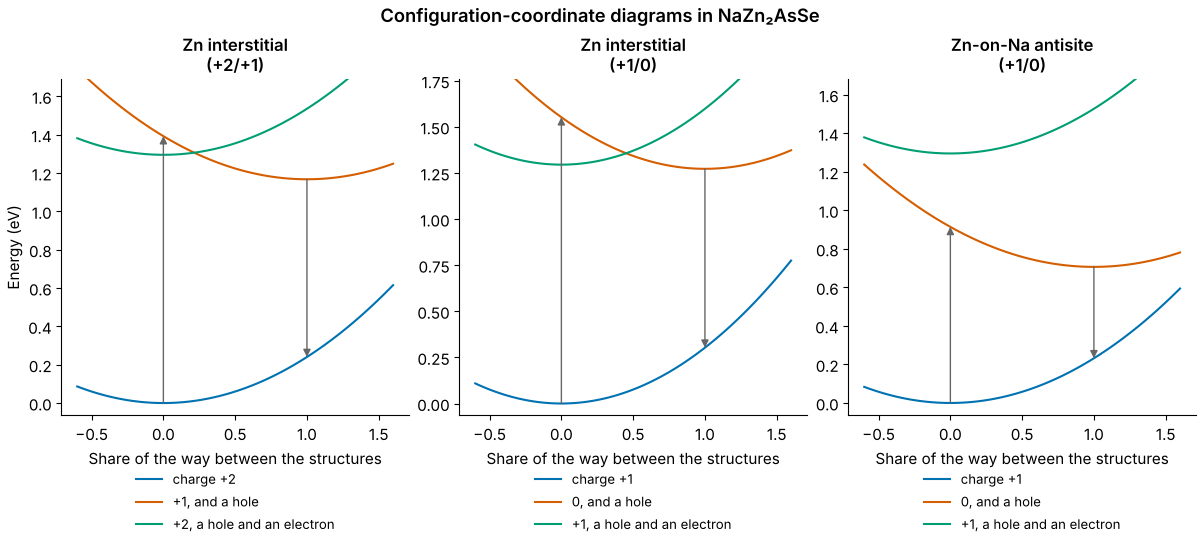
For three transitions that have a band shape, each charge state's energy along the straight line between the two relaxed structures, drawn as a parabola through its two calculated points. The arrow up is absorption of an electron from the valence band into the defect, and any arrow down is emission as a hole is caught. The green curve is the blue one raised by the gap.

### Limits

Only two points fix each parabola, so a large change of structure is described roughly. No transition's strength was calculated, nor the rate at which it would pass without light, so these are where bands would lie and not how bright they would be. An absorption above the gap would be hidden by the crystal's own. The error bars leave out the cell's size and the functional.
